# Simulated properties of K2Na5Li19Cu4Ag2Cl32, polymorph F2 (part 7 of 7)

The nominal charges in K2Na5Li19Cu4Ag2Cl32 are K +1, Na +1, Li +1, Cu +1, Ag +1 and Cl -1. A structure search gave the polymorphs and their orderings their names. “The learned potential” is the interatomic potential of that search. PET-MAD and PET-OMat are open learned potentials, and are named wherever they're used. These logs supplement a report on the compound, whose other calculations supply the inputs that aren't derived here.

F2-210, an ordering of polymorph F2, as relaxed in r²SCAN+rVV10 with no U, in fractional coordinates:
P1; a 9.771, b 10.372, c 13.228, α 67.9, β 78.3, γ 74.7
K 0.579 0.049 0.467
K 0.907 0.454 0.526
Na 0.196 0.700 0.394
Na 0.313 0.807 0.594
Na 0.165 0.192 0.400
Na 0.057 0.558 0.724
Na 0.185 0.682 0.914
Li 0.067 0.083 0.195
Li 0.692 0.200 0.148
Li 0.320 0.316 0.088
Li 0.434 0.453 0.263
Li 0.937 0.435 0.032
Li 0.068 0.560 0.204
Li 0.687 0.690 0.148
Li 0.316 0.817 0.089
Li 0.944 0.939 0.028
Li 0.558 0.064 0.969
Li 0.436 0.420 0.797
Li 0.559 0.562 0.970
Li 0.185 0.187 0.903
Li 0.802 0.807 0.859
Li 0.807 0.302 0.857
Li 0.667 0.659 0.689
Li 0.686 0.174 0.686
Li 0.431 0.932 0.798
Li 0.056 0.057 0.731
Cu 0.436 0.987 0.244
Cu 0.770 0.337 0.319
Cu 0.530 0.581 0.444
Cu 0.915 0.924 0.582
Ag 0.817 0.817 0.336
Ag 0.312 0.308 0.589
Cl 0.439 0.680 0.792
Cl 0.187 0.943 0.910
Cl 0.054 0.812 0.736
Cl 0.317 0.569 0.093
Cl 0.676 0.918 0.689
Cl 0.438 0.175 0.794
Cl 0.296 0.056 0.612
Cl 0.557 0.812 0.975
Cl 0.926 0.148 0.556
Cl 0.672 0.408 0.700
Cl 0.585 0.342 0.467
Cl 0.807 0.050 0.861
Cl 0.197 0.447 0.386
Cl 0.943 0.740 0.525
Cl 0.830 0.553 0.304
Cl 0.049 0.294 0.738
Cl 0.453 0.679 0.268
Cl 0.251 0.942 0.379
Cl 0.066 0.826 0.201
Cl 0.314 0.551 0.598
Cl 0.669 0.944 0.161
Cl 0.447 0.216 0.259
Cl 0.312 0.065 0.083
Cl 0.599 0.739 0.494
Cl 0.934 0.189 0.027
Cl 0.688 0.448 0.137
Cl 0.558 0.307 0.976
Cl 0.838 0.107 0.312
Cl 0.193 0.423 0.908
Cl 0.927 0.693 0.031
Cl 0.804 0.559 0.853
Cl 0.084 0.323 0.190
K has 6 Cl at 2.90–3.07 Å; Na has 6 Cl at 2.62–3.01 Å; Li has 5 or 6 Cl at 2.37–2.90 Å (uncounted ones from 2.98); Cu has 4 Cl at 2.24–2.62 Å; Ag has 6 Cl at 2.56–2.96 Å.
By those neighbours, no two K share an anion; the Na polyhedra share corners and edges with one another and form chains; the Li polyhedra share corners and edges with one another and form sheets; the Cu polyhedra share corners with one another and form isolated groups; no two Ag share an anion. All the bonds between cations and anions together form a three-dimensional network.

A calculation below may use another cell or other axes, or relax the structure again.

## Native point defects in polymorph F2 of K₂Na₅Li₁₉Cu₄Ag₂Cl₃₂

### The set-up

The host is state F2-210, which belongs to polymorph F2. Its space group is P1, with 64 atoms in its smallest cell. Only one of the polymorph's orderings was used, and it stands for orderings with 75% of the weight at 300 K.

Each defect is put in a supercell of 64 atoms, whose edges are 9.77, 10.37 and 13.23 Å and whose angles are 67.9°, 78.3° and 74.7°. A defect lies 9.77 Å from its nearest image. The supercell's vectors are the rows (1, 0, 0), (0, 1, 0) and (0, 0, 1) in the small cell's. The cell is held at the perfect crystal's size and shape, as suits a dilute defect, and all the atoms move, with no symmetry imposed.

The energies are from VASP in r²SCAN+rVV10, with plane waves to 330 eV and lighter PAW datasets than the crystal's own relaxation had, as is usual for supercells. The supercell has one k-point, (0.230, 0.270, −0.375), chosen so that the waves of the shortest lattice vectors are small there, which is meant to average a defect level's dispersion. A second point, (0.230, 0.353, 0.167), is used to measure the error of that choice. VASP's output for the small cell, with these settings, ended as follows.

```
       N       E                     dE             d eps       ncg     rms          rms(c)
...
DAV:   3    -0.455822351269E+03    0.11327E-01   -0.25185E-01  7131   0.422E+00    0.162E+00
DAV:   4    -0.455816932922E+03    0.54183E-02   -0.91676E-02  7194   0.200E+00    0.450E-01
DAV:   5    -0.455816825213E+03    0.10771E-03   -0.23615E-02  7365   0.734E-01    0.310E-01
DAV:   6    -0.455816350724E+03    0.47449E-03   -0.19868E-03  7383   0.197E-01    0.223E-01
DAV:   7    -0.455815656871E+03    0.69385E-03   -0.18607E-03  6852   0.160E-01    0.680E-02
DAV:   8    -0.455815465826E+03    0.19105E-03   -0.16213E-04  4827   0.127E-01    0.613E-02
DAV:   9    -0.455815408370E+03    0.57456E-04   -0.14381E-04  5565   0.465E-02    0.442E-02
DAV:  10    -0.455815381922E+03    0.26448E-04   -0.17710E-04  5862   0.462E-02
   1 F= -.45581538E+03 E0= -.45581538E+03  d E =-.463326E-12

  free  energy   TOTEN  =      -455.81538192 eV
  energy  without entropy=     -455.81538192  energy(sigma->0) =     -455.81538192
```

The perfect supercell's runs took 3 min of wall time on 16 CPU cores. VASP's last iterations for it, and its energy in eV, were these.

```
       N       E                     dE             d eps       ncg     rms          rms(c)
...
DAV:   4    -0.455835084123E+03    0.59265E-02   -0.10809E-01   560   0.200E+00    0.463E-01
DAV:   5    -0.455835465203E+03   -0.38108E-03   -0.31919E-02   544   0.977E-01    0.434E-01
DAV:   6    -0.455834838822E+03    0.62638E-03   -0.23280E-03   520   0.246E-01    0.348E-01
DAV:   7    -0.455833676366E+03    0.11625E-02   -0.37859E-03   528   0.184E-01    0.835E-02
DAV:   8    -0.455833274049E+03    0.40232E-03   -0.63754E-04   336   0.155E-01    0.126E-01
DAV:   9    -0.455833210172E+03    0.63877E-04   -0.26216E-04   248   0.794E-02
   1 F= -.45583321E+03 E0= -.45583321E+03  d E =-.182934E-38

  free  energy   TOTEN  =      -455.83321017 eV
  energy  without entropy=     -455.83321017  energy(sigma->0) =     -455.83321017
```

With the second sampling of k, which measures the error of the first, it gave this.

```
   1 F= -.45583189E+03 E0= -.45583189E+03  d E =-.250644E-11
```

Its levels round the gap, in eV, were these.

```
 k-point     1 :       0.2300    0.2700   -0.3750
  band No.  band energies     occupation
    174       2.2717      2.00000
    175       2.3136      2.00000
    176       2.4240      2.00000
    177       2.5465      2.00000
    178       2.6421      2.00000
    179       2.6633      2.00000
    180       5.4680      0.00000
    181       6.0750      0.00000
    182       6.6320      0.00000
    183       6.8756      0.00000
    184       6.9334      0.00000
    185       7.0664      0.00000
```

It printed this electrostatic potential at each atom, as an electron's energy in eV. Its atoms are Li 1 to 19, Na 20 to 24, Cl 25 to 56, K 57 to 58, Cu 59 to 62 and Ag 63 to 64.

```
       1 -29.2677       2 -29.2007       3 -29.0542       4 -29.1302       5 -29.3905
       6 -29.2402       7 -29.0985       8 -29.3225       9 -29.4332      10 -29.3187
      11 -29.2168      12 -29.2929      13 -29.1542      14 -29.2104      15 -29.0538
      16 -29.4218      17 -29.4928      18 -29.3537      19 -29.2332      20 -51.0745
      21 -51.2706      22 -51.2443      23 -51.1613      24 -50.9061      25 -96.2642
      26 -96.2155      27 -96.3404      28 -96.2105      29 -96.3237      30 -96.1957
      31 -96.3784      32 -96.1842      33 -96.3837      34 -95.9283      35 -96.5534
      36 -96.2129      37 -96.2065      38 -96.6564      39 -96.2128      40 -96.1118
      41 -96.2613      42 -96.2562      43 -96.3227      44 -96.4020      45 -96.6133
      46 -96.1775      47 -96.3340      48 -96.5412      49 -96.2041      50 -96.2897
      51 -96.1192      52 -96.2268      53 -96.1743      54 -96.1668      55 -96.2175
      56 -95.9841      57 -14.0233      58 -13.9933      59 -72.0143      60 -72.0125
      61 -72.0431      62 -72.2310      63 -80.1266      64 -80.0089
```

With these settings the largest force in the small cell was 0.086 eV/Å, so its atoms were relaxed again, which left 0.013 eV/Å on a 3×3×2 mesh. All the work on the small cell took 32 min of wall time on 60 CPU cores. The perfect supercell's energy is −455.8332 eV, or −7.1224 eV per atom, against −455.8154/64 = −7.1221 from the small cell on that mesh. Defects are compared with the perfect supercell, and the second sampling shows how much of that difference cancels.

A defect's formation energy is

E_f = E_defect − E_perfect + E_corr − Σ n_i μ_i + q (E_v + E_F),

where n_i atoms of element i are added from a reservoir at the chemical potential μ_i, q is the defect's charge, E_v is the top of the valence band, E_F is the Fermi level above it, and E_corr removes what the charge owes to the cell's finite size. The sections that follow find each term.

### The band edges and the screening

These are the small cell's levels, in eV, at the k-points that hold the valence band's top and the conduction band's bottom.

```
 k-point     1 :       0.0000    0.0000    0.0000
  band No.  band energies     occupation
    176       2.4133      2.00000
    177       2.5490      2.00000
    178       2.6476      2.00000
    179       2.6754      2.00000
    180       5.1497      0.00000
    181       6.0626      0.00000
    182       6.6004      0.00000
    183       6.9426      0.00000
```

In the small cell the valence band's top is at 2.675 eV and the conduction band's bottom at 5.150 eV, from the cell's mean electrostatic potential. That is a gap of 2.47 eV, against 2.50 eV with the fuller PAW datasets and cutoff of the crystal's own relaxation.

A semilocal gap is too narrow, and it's mostly the edges that are wrong, while a localised level stays nearly put against the mean potential. So the edges were also calculated in HSE06, at the same geometry, and both functionals were given the same 1×1×1 mesh. Together the two took 30 min of wall time on 60 CPU cores.

r²SCAN+rVV10 gave these levels at the two edges.

```
 k-point     1 :       0.0000    0.0000    0.0000
  band No.  band energies     occupation
    176       2.4110      2.00000
    177       2.5610      2.00000
    178       2.6515      2.00000
    179       2.6868      2.00000
    180       5.1487      0.00000
    181       6.0600      0.00000
    182       6.5999      0.00000
    183       6.9416      0.00000
```

HSE06 gave these levels at the two edges.

```
 k-point     1 :       0.0000    0.0000    0.0000
  band No.  band energies     occupation
    176       1.2983      2.00000
    177       1.3525      2.00000
    178       1.4881      2.00000
    179       1.5418      2.00000
    180       5.4320      0.00000
    181       6.4012      0.00000
    182       6.9700      0.00000
    183       7.2863      0.00000
```

| Edge on that mesh | r²SCAN+rVV10 (eV) | HSE06 (eV) | Shift (eV) |
|---|---|---|---|
| Valence top | 2.687 | 1.542 | −1.145 |
| Conduction bottom | 5.149 | 5.432 | +0.283 |

With those shifts E_v = 2.675 + (−1.145) = 1.530 eV, and the gap is 5.150 + (0.283) − (1.530) = 3.90 eV. All Fermi levels and transition levels below are measured from this E_v. The defects' own energies stay those of r²SCAN+rVV10. Spin–orbit coupling is left out.

In the supercell the valence top is a level on one or two Cu ions. So the holes that are called free below sit on such ions and would hop between them, and a band's count of states is only a rough guide to their number.

A charged defect is screened by both the electrons and the relaxed ions, so its correction needs the static permittivity.

The tensor is the one that DFT gave for this polymorph's dielectric response, and its principal values are 11.9, 12.5 and 18.3.

| Static permittivity | x | y | z |
|---|---|---|---|
| x | 14.32 | −0.11 | 3.04 |
| y | −0.11 | 12.42 | −0.46 |
| z | 3.04 | −0.46 | 15.90 |

### The chemical potentials

The potentials must add up to the crystal's energy, and mustn't be so high that another phase would grow instead. From the competing phases that the structure search had relaxed in its learned potential, those that bound this region were picked, with the pure elements, and calculated with the supercells' settings. Each takes the form that that potential puts lowest at 0 K, or a nearly equal one, so molecular elements are solids or lone molecules with no thermal energy. A phase whose cell had already been relaxed in DFT, for the crystal's stability, keeps that cell, and only its atoms move. CuCl₂ was first run without spin, and ended lower in a second run in that cell, which started with parallel moments. LiCu₂Cl₄ was first run without spin, and ended lower in a second run in that cell, which started with parallel moments.

VASP's last line for each phase is this, with the cell that it's for.

```
Cl4             1 F= -.23795499E+02 E0= -.23795499E+02  d E =-.137388E-20
Ag1Cl1          1 F= -.28095902E+02 E0= -.28095902E+02  d E =-.227834E-31
Cu1Cl2          1 F= -.24359351E+02 E0= -.24359351E+02  d E =-.375104E-06  mag=     1.0000
Cl1K1           1 F= -.15970722E+02 E0= -.15970722E+02  d E =-.330118E-23
Li1Cl1          1 F= -.12297065E+02 E0= -.12297065E+02  d E =-.566791E-35
Na1Cl1          1 F= -.13319451E+02 E0= -.13319451E+02  d E =-.543993E-24
K4Cu4Cl12       1 F= -.16098374E+03 E0= -.16098358E+03  d E =-.328361E-03
Cl12K8Cu4       1 F= -.19801895E+03 E0= -.19801895E+03  d E =-.523029E-23
Na8             1 F= -.26206601E+02 E0= -.26192075E+02  d E =-.290524E-01
Li4             1 F= -.92857318E+01 E0= -.92817744E+01  d E =-.791478E-02
K1              1 F= -.57113424E+01 E0= -.57087223E+01  d E =-.524014E-02
Cu1             1 F= -.10538473E+02 E0= -.10537720E+02  d E =-.150611E-02
Ag1             1 F= -.21045678E+02 E0= -.21044910E+02  d E =-.153641E-02
Cu4Li2Cl8       1 F= -.10867523E+03 E0= -.10867231E+03  d E =-.585702E-02  mag=     2.0001
Cl1Cu1          1 F= -.17426933E+02 E0= -.17426933E+02  d E =-.472497E-12
```

A phase's energy is its E0 over its atoms, and its formation energy is that less the pure elements' in the same proportions. For the crystal that is −7.1221 − (0.0312 × (−5.7087) + 0.0781 × (−3.2740) + 0.2969 × (−2.3204) + 0.0625 × (−10.5377) + 0.0312 × (−21.0449) + 0.5000 × (−5.9489)) = −1.708 eV per atom.

| Phase | Space group | Energy (eV/atom) | Formation energy (eV/atom) | In the learned potential | Source | Wall time |
|---|---|---|---|---|---|---|
| Cl | Cmce | −5.9489 | 0.000 | 0.000 | DFT | 3 min on 16 CPU cores, with the cell's relaxation |
| AgCl | Fm-3m | −14.0480 | −0.551 | −0.553 | DFT | 1 min on 16 CPU cores, with the cell's relaxation |
| CuCl₂ | C2/m | −8.1198 | −0.641 | −0.626 | DFT | 7 min on 16 CPU cores, with the cell's relaxation |
| KCl | Fm-3m | −7.9854 | −2.157 | −2.177 | DFT | 18 s on 16 CPU cores, with the cell held |
| LiCl | Fm-3m | −6.1485 | −2.014 | −2.053 | DFT | 13 s on 16 CPU cores, with the cell held |
| NaCl | Fm-3m | −6.6597 | −2.048 | −2.053 | DFT | 14 s on 16 CPU cores, with the cell held |
| KCuCl₃ | P2_1/c | −8.0492 | −1.231 | −1.273 | DFT | 8 min on 60 CPU cores, with the cell's relaxation |
| K₂CuCl₃ | Pnma | −8.2508 | −1.617 | −1.663 | DFT | 10 min on 60 CPU cores, with the cell held |
| Na | I-43d | −3.2740 | 0.000 | 0.000 | DFT | 20 min on 16 CPU cores, with the cell's relaxation |
| Li | P6_3/mmc | −2.3204 | 0.000 | 0.000 | DFT | 3 min on 16 CPU cores, with the cell's relaxation |
| K | Fm-3m | −5.7087 | 0.000 | 0.000 | DFT | 1 min on 16 CPU cores, with the cell's relaxation |
| Cu | Fm-3m | −10.5377 | 0.000 | 0.000 | DFT | 1 min on 16 CPU cores, with the cell's relaxation |
| Ag | Fm-3m | −21.0449 | 0.000 | 0.000 | DFT | 2 min on 16 CPU cores, with the cell's relaxation |
| LiCu₂Cl₄ | C2/c | −7.7623 | −1.021 | −1.028 | DFT | 42 min on 16 CPU cores, with the cell's relaxation |
| CuCl | F-43m | −8.7135 | −0.470 | −0.595 | DFT | 28 s on 16 CPU cores, with the cell held |
| K₂Na₅Li₁₉Cu₄Ag₂Cl₃₂ | P1 | −7.1221 | −1.708 |  | DFT |  |

With these settings the crystal lies 42 meV per atom above a mixture of AgCl, LiCl, NaCl, K₂CuCl₃, Cu and LiCu₂Cl₄, so no chemical potentials make it stable. A choice has to be made, and the one made here is to raise every other phase by those 42 meV per atom. The crystal then just touches that mixture, and the potentials can move only as far as the mixture's own can. This describes a metastable crystal that is kept from splitting, and a potential can exceed its pure element's by that much.

Writing Δμ for a potential less the pure element's, the crystal requires 0.0312 Δμ(K) + 0.0781 Δμ(Na) + 0.2969 Δμ(Li) + 0.0625 Δμ(Cu) + 0.0312 Δμ(Ag) + 0.5000 Δμ(Cl) = −1.708 eV. The region's corners are these, in eV.

| Δμ(K) | Δμ(Na) | Δμ(Li) | Δμ(Cu) | Δμ(Ag) | Δμ(Cl) | Phases that it touches |
|---|---|---|---|---|---|---|
| −3.25 | −3.02 | −2.95 | 0.04 | −0.02 | −1.00 | AgCl, LiCl, NaCl, K₂CuCl₃, Cu, LiCu₂Cl₄ |

So the neighbouring phases leave the potentials no room, and there is only one condition, fixed by those rival phases.

### Choosing each defect's site

The small cell has 64 distinct sites, and the widest corners of the atoms' Voronoi cells give 8 distinct voids. Its vectors are (9.771, 0.007, 0.021), (2.735, 10.005, 0.001) and (2.644, 4.442, 12.176) Å.

| Site | Fractional coordinates | In the small cell | Nearest atom (Å) |
|---|---|---|---|
| K1 | 0.579 0.049 0.467 | 1 |  |
| K2 | 0.907 0.454 0.526 | 1 |  |
| Na1 | 0.196 0.700 0.394 | 1 |  |
| Na2 | 0.313 0.807 0.594 | 1 |  |
| Na3 | 0.165 0.192 0.400 | 1 |  |
| Na4 | 0.057 0.558 0.724 | 1 |  |
| Na5 | 0.185 0.682 0.914 | 1 |  |
| Li1 | 0.067 0.083 0.195 | 1 |  |
| Li2 | 0.692 0.200 0.148 | 1 |  |
| Li3 | 0.320 0.316 0.088 | 1 |  |
| Li4 | 0.434 0.453 0.263 | 1 |  |
| Li5 | 0.937 0.435 0.032 | 1 |  |
| Li6 | 0.068 0.560 0.204 | 1 |  |
| Li7 | 0.687 0.690 0.148 | 1 |  |
| Li8 | 0.316 0.817 0.089 | 1 |  |
| Li9 | 0.944 0.939 0.028 | 1 |  |
| Li10 | 0.558 0.064 0.969 | 1 |  |
| Li11 | 0.436 0.420 0.797 | 1 |  |
| Li12 | 0.559 0.562 0.970 | 1 |  |
| Li13 | 0.185 0.187 0.903 | 1 |  |
| Li14 | 0.802 0.807 0.859 | 1 |  |
| Li15 | 0.807 0.302 0.857 | 1 |  |
| Li16 | 0.667 0.659 0.689 | 1 |  |
| Li17 | 0.686 0.174 0.686 | 1 |  |
| Li18 | 0.431 0.932 0.798 | 1 |  |
| Li19 | 0.056 0.057 0.731 | 1 |  |
| Cu1 | 0.436 0.987 0.244 | 1 |  |
| Cu2 | 0.770 0.337 0.319 | 1 |  |
| Cu3 | 0.530 0.581 0.444 | 1 |  |
| Cu4 | 0.915 0.924 0.582 | 1 |  |
| Ag1 | 0.817 0.817 0.336 | 1 |  |
| Ag2 | 0.312 0.308 0.589 | 1 |  |
| Cl1 | 0.439 0.680 0.792 | 1 |  |
| Cl2 | 0.187 0.943 0.910 | 1 |  |
| Cl3 | 0.054 0.812 0.736 | 1 |  |
| Cl4 | 0.317 0.569 0.093 | 1 |  |
| Cl5 | 0.676 0.918 0.689 | 1 |  |
| Cl6 | 0.438 0.175 0.794 | 1 |  |
| Cl7 | 0.296 0.056 0.612 | 1 |  |
| Cl8 | 0.557 0.812 0.975 | 1 |  |
| Cl9 | 0.926 0.148 0.556 | 1 |  |
| Cl10 | 0.672 0.408 0.700 | 1 |  |
| Cl11 | 0.585 0.342 0.467 | 1 |  |
| Cl12 | 0.807 0.050 0.861 | 1 |  |
| Cl13 | 0.197 0.447 0.386 | 1 |  |
| Cl14 | 0.943 0.740 0.525 | 1 |  |
| Cl15 | 0.830 0.553 0.304 | 1 |  |
| Cl16 | 0.049 0.294 0.738 | 1 |  |
| Cl17 | 0.453 0.679 0.268 | 1 |  |
| Cl18 | 0.251 0.942 0.379 | 1 |  |
| Cl19 | 0.066 0.826 0.201 | 1 |  |
| Cl20 | 0.314 0.551 0.598 | 1 |  |
| Cl21 | 0.669 0.944 0.161 | 1 |  |
| Cl22 | 0.447 0.216 0.259 | 1 |  |
| Cl23 | 0.312 0.065 0.083 | 1 |  |
| Cl24 | 0.599 0.739 0.494 | 1 |  |
| Cl25 | 0.934 0.189 0.027 | 1 |  |
| Cl26 | 0.688 0.448 0.137 | 1 |  |
| Cl27 | 0.558 0.307 0.976 | 1 |  |
| Cl28 | 0.838 0.107 0.312 | 1 |  |
| Cl29 | 0.193 0.423 0.908 | 1 |  |
| Cl30 | 0.927 0.693 0.031 | 1 |  |
| Cl31 | 0.804 0.559 0.853 | 1 |  |
| Cl32 | 0.084 0.323 0.190 | 1 |  |
| void 1 | 0.117 0.513 0.544 | 1 | 2.36 |
| void 2 | 0.105 0.262 0.557 | 1 | 2.36 |
| void 3 | 0.374 0.233 0.436 | 1 | 2.36 |
| void 4 | 0.026 0.912 0.368 | 1 | 2.33 |
| void 5 | 0.514 0.126 0.616 | 1 | 2.31 |
| void 6 | 0.250 0.365 0.747 | 1 | 2.3 |
| void 7 | 0.249 0.627 0.749 | 1 | 2.29 |
| void 8 | 0.510 0.868 0.617 | 1 | 2.29 |

Every vacancy, interstitial and antisite was first relaxed, shaken and neutral, in the potential PET-MAD, with the far atoms held, and the lowest site of each kind went on to DFT. Cations and anions were put on one another's sites only where their electronegativities are close. Such a potential knows no charge states, so a charged defect may prefer another site. The table gives the energy that it returned for each, in eV, with a star where the relaxation hadn't ended. The perfect supercell's was −245.326.

| Defect | Sites | Chosen |
|---|---|---|
| K vacancy | K1 −241.316; K2 −241.325 | K2 |
| K interstitial | void 1 −246.561*; void 2 −246.974*; void 3 −246.541*; void 4 −246.700; void 5 −246.911; void 6 −246.347*; void 7 −246.672*; void 8 −246.503* | void 2 |
| K-on-Na antisite | Na1 −244.843; Na2 −244.878; Na3 −245.046; Na4 −244.815; Na5 −244.531 | Na3 |
| K-on-Li antisite | Li1 −244.135; Li2 −243.986; Li3 −243.858; Li4 −244.267; Li5 −244.131; Li6 −244.002; Li7 −243.861; Li8 −244.011; Li9 −244.140; Li10 −244.030; Li11 −243.999; Li12 −243.933; Li13 −243.712; Li14 −243.870; Li15 −243.809; Li16 −244.151; Li17 −244.337; Li18 −244.024; Li19 −243.851 | Li17 |
| K-on-Cu antisite | Cu1 −245.012; Cu2 −245.085; Cu3 −244.626; Cu4 −244.409 | Cu2 |
| K-on-Ag antisite | Ag1 −246.075; Ag2 −245.851 | Ag1 |
| Na vacancy | Na1 −241.172; Na2 −241.221; Na3 −241.136; Na4 −241.173; Na5 −241.102 | Na2 |
| Na interstitial | void 1 −247.520*; void 2 −247.512*; void 3 −246.935; void 4 −247.392; void 5 −247.045*; void 6 −246.985*; void 7 −246.747*; void 8 −246.883* | void 1 |
| Na-on-K antisite | K1 −245.384; K2 −245.406 | K2 |
| Na-on-Li antisite | Li1 −244.736; Li2 −244.687; Li3 −244.632; Li4 −244.668; Li5 −244.760; Li6 −244.707; Li7 −244.638; Li8 −244.718; Li9 −244.754; Li10 −244.709; Li11 −244.692; Li12 −244.694; Li13 −244.634; Li14 −244.665; Li15 −244.635; Li16 −244.733; Li17 −244.801; Li18 −244.721; Li19 −244.667 | Li17 |
| Na-on-Cu antisite | Cu1 −245.536; Cu2 −245.605; Cu3 −245.320; Cu4 −245.158 | Cu2 |
| Na-on-Ag antisite | Ag1 −246.388; Ag2 −246.410 | Ag2 |
| Li vacancy | Li1 −240.483; Li2 −240.432; Li3 −240.398; Li4 −240.560; Li5 −240.530; Li6 −240.490; Li7 −240.392; Li8 −240.499; Li9 −240.522; Li10 −240.505; Li11 −240.422; Li12 −240.475; Li13 −240.360; Li14 −240.412; Li15 −240.330; Li16 −240.651; Li17 −240.584; Li18 −240.513; Li19 −240.416 | Li16 |
| Li interstitial | void 1 −247.834; void 2 −248.006; void 3 −248.141; void 4 −248.326; void 5 −248.031; void 6 −248.133; void 7 −247.818; void 8 −247.754 | void 4 |
| Li-on-K antisite | K1 −245.699; K2 −245.713 | K2 |
| Li-on-Na antisite | Na1 −245.866; Na2 −245.807; Na3 −245.775; Na4 −245.874; Na5 −245.974 | Na5 |
| Li-on-Cu antisite | Cu1 −246.159; Cu2 −246.174; Cu3 −246.074; Cu4 −246.046 | Cu2 |
| Li-on-Ag antisite | Ag1 −246.804; Ag2 −246.931 | Ag2 |
| Cu vacancy | Cu1 −241.166; Cu2 −241.324; Cu3 −241.188; Cu4 −241.092 | Cu2 |
| Cu interstitial | void 1 −247.555; void 2 −247.590; void 3 −247.758; void 4 −248.044; void 5 −247.710; void 6 −247.799; void 7 −247.342; void 8 −247.291 | void 4 |
| Cu-on-K antisite | K1 −245.052; K2 −245.198 | K2 |
| Cu-on-Na antisite | Na1 −244.967; Na2 −244.966; Na3 −245.105; Na4 −244.962; Na5 −244.924 | Na3 |
| Cu-on-Li antisite | Li1 −244.365; Li2 −244.317; Li3 −244.414; Li4 −244.551; Li5 −244.406; Li6 −244.352; Li7 −244.333; Li8 −244.315; Li9 −244.303; Li10 −244.305; Li11 −244.367; Li12 −244.288; Li13 −244.317; Li14 −244.288; Li15 −244.334; Li16 −244.429; Li17 −244.314; Li18 −244.278; Li19 −244.312 | Li4 |
| Cu-on-Ag antisite | Ag1 −245.933; Ag2 −246.037 | Ag2 |
| Ag vacancy | Ag1 −242.393; Ag2 −242.187 | Ag1 |
| Ag interstitial | void 1 −246.411; void 2 −246.642*; void 3 −246.487; void 4 −246.847; void 5 −246.463; void 6 −246.346; void 7 −246.147*; void 8 −246.076* | void 4 |
| Ag-on-K antisite | K1 −244.302; K2 −244.296 | K1 |
| Ag-on-Na antisite | Na1 −244.272; Na2 −244.256; Na3 −244.265; Na4 −244.232; Na5 −244.172 | Na1 |
| Ag-on-Li antisite | Li1 −243.625; Li2 −243.569; Li3 −243.521; Li4 −243.642; Li5 −243.635; Li6 −243.593; Li7 −243.499; Li8 −243.599; Li9 −243.629; Li10 −243.587; Li11 −243.574; Li12 −243.557; Li13 −243.479; Li14 −243.516; Li15 −243.496; Li16 −243.667; Li17 −243.707; Li18 −243.584; Li19 −243.522 | Li17 |
| Ag-on-Cu antisite | Cu1 −244.480; Cu2 −244.558; Cu3 −244.342; Cu4 −244.237 | Cu2 |
| Cl vacancy | Cl1 −239.924; Cl2 −240.103; Cl3 −240.177; Cl4 −240.122; Cl5 −240.239; Cl6 −240.251; Cl7 −240.027; Cl8 −240.153; Cl9 −240.350; Cl10 −240.467; Cl11 −240.751; Cl12 −240.153; Cl13 −240.057; Cl14 −240.088; Cl15 −240.653; Cl16 −240.112; Cl17 −240.477; Cl18 −240.293; Cl19 −240.092; Cl20 −240.186; Cl21 −240.280; Cl22 −240.444; Cl23 −240.260; Cl24 −240.406; Cl25 −240.171; Cl26 −240.448; Cl27 −240.219; Cl28 −240.604; Cl29 −239.974; Cl30 −240.101; Cl31 −240.024; Cl32 −240.345 | Cl11 |
| Cl interstitial | void 1 −246.433*; void 2 −246.764*; void 3 −246.748; void 4 −247.151; void 5 −246.611; void 6 −246.035*; void 7 −246.063; void 8 −246.457 | void 4 |

Together these 240 relaxations took 5 min of wall time on 60 CPU cores.

### How a charged supercell is read

A charged supercell has a neutralising background, and its charge meets its own images. The correction is that of Kumagai and Oba: the energy of a point charge's lattice in the permittivity above is taken away, and so is q times the constant by which the potential at the far atoms differs from that point charge's. The scatter about that constant, to which strain, shifted layers and any carrier held far from the defect also add, goes into the error bar. One thing is added to their method. A host atom whose potential misses the far atoms' median by over 1.5 V, and five times their median miss, has usually changed its charge or its bonds. So it and its nearest neighbours aren't counted among the far atoms.

Each defect's orbitals are measured from the perfect supercell's highest filled level, 2.663 eV, after aligning the two cells' mean potentials. Those well inside its gap, which ends at 2.81 eV on this scale, are listed, with the last filled and first empty ones. That highest level isn't E_v, since the supercell's one k-point misses the true band edges. In the same functional those lie at 0.01 and 2.49 eV on this scale. Atoms are numbered as in each supercell.

An orbital spans 1/Σw² atoms, where w are its shares in the atoms' spheres. The perfect supercell's highest filled and lowest empty orbitals span 2.3 and 6.4. A carrier counts as gone to a band if its orbital spans over 40% as many atoms as that band's, and lies no more than 0.35 eV into the gap from it. If the orbital closely resembles the band's own, twice that depth is allowed. An orbital that spans at most 12 atoms, and is centred within 3.2 Å of the defect, always counts as the defect's own. So does one that is mostly on a single ion, or whose band's edge is itself a level of single ions.

### The defects, one by one

Each energy's error bar adds these in quadrature, in this order: its change with the second sampling of k, the charge times the scatter of the far atoms' potentials, and the energy that the optimiser still expected to gain, or that of the last three steps where a large force was left. The sum goes up to the next 0.01 eV, unless it's within 0.003 eV of the one below, and is never under 0.01 eV. In VASP's lines F is the free energy and E0 the energy without smearing, which is the one used, and the count of steps starts again whenever the program did. Each defect's first charges were guessed from its ions' nominal charges or valence electrons, and go up to three steps towards neutral or just past it. The cheaper defects at least got a further charge where the last had a half-filled level or lost a carrier to a band, and some a second start where two charges had relaxed to different structures. A transition level's error bar is found in the same way, from the difference of its two states' changes with k and from their other parts, over the change of charge.

The nominal charges, +1 for K, +1 for Na, +1 for Li, +1 for Cu, +1 for Ag and −1 for Cl, balance the formula and choose the charges and dopants that are tried. They needn't be the ions' real ones.

#### The K vacancy, on site K2

##### Charge +1

VASP printed this energy after each step of the relaxation, in eV, and then these last iterations.

```
   1 F= -.44844083E+03 E0= -.44843926E+03  d E =-.312897E-02  mag=     2.0000
   1 F= -.44888378E+03 E0= -.44888293E+03  d E =-.448884E+03  mag=     2.0000
   2 F= -.44902385E+03 E0= -.44902360E+03  d E =-.449024E+03  mag=     2.0000
   3 F= -.44907727E+03 E0= -.44907721E+03  d E =-.449077E+03  mag=     2.0000
   4 F= -.44913440E+03 E0= -.44913439E+03  d E =-.449134E+03  mag=     2.0000
   5 F= -.44917188E+03 E0= -.44917187E+03  d E =-.449172E+03  mag=     2.0000
   6 F= -.44907906E+03 E0= -.44907906E+03  d E =-.449079E+03  mag=     2.0000
   7 F= -.44920548E+03 E0= -.44920548E+03  d E =-.449205E+03  mag=     2.0000
   8 F= -.44922458E+03 E0= -.44922457E+03  d E =-.449225E+03  mag=     2.0000
   9 F= -.44919113E+03 E0= -.44919112E+03  d E =-.449191E+03  mag=     2.0000
  10 F= -.44925342E+03 E0= -.44925342E+03  d E =-.449253E+03  mag=     2.0000
  11 F= -.44927660E+03 E0= -.44927660E+03  d E =-.449277E+03  mag=     2.0000
  12 F= -.44925791E+03 E0= -.44925791E+03  d E =-.449258E+03  mag=     2.0000
  13 F= -.44929397E+03 E0= -.44929397E+03  d E =-.449294E+03  mag=     2.0000
  14 F= -.44929098E+03 E0= -.44929098E+03  d E =-.449291E+03  mag=     2.0000
  15 F= -.44930652E+03 E0= -.44930652E+03  d E =-.449307E+03  mag=     2.0000
  16 F= -.44896634E+03 E0= -.44896634E+03  d E =-.448966E+03  mag=     2.0000
  17 F= -.44929952E+03 E0= -.44929952E+03  d E =-.449300E+03  mag=     2.0000
  18 F= -.44931695E+03 E0= -.44931695E+03  d E =-.449317E+03  mag=     2.0000
  19 F= -.44888032E+03 E0= -.44888031E+03  d E =-.448880E+03  mag=     2.0000
  20 F= -.44930668E+03 E0= -.44930668E+03  d E =-.449307E+03  mag=     2.0000
  21 F= -.44932097E+03 E0= -.44932097E+03  d E =-.449321E+03  mag=     2.0000
  22 F= -.44909559E+03 E0= -.44909559E+03  d E =-.449096E+03  mag=     2.0000
  23 F= -.44931004E+03 E0= -.44931004E+03  d E =-.449310E+03  mag=     2.0000
  24 F= -.44932590E+03 E0= -.44932590E+03  d E =-.449326E+03  mag=     2.0000
  25 F= -.44919467E+03 E0= -.44919467E+03  d E =-.449195E+03  mag=     2.0000
  26 F= -.44931114E+03 E0= -.44931114E+03  d E =-.449311E+03  mag=     2.0000
  27 F= -.44932590E+03 E0= -.44932590E+03  d E =-.449326E+03  mag=     2.0000
  28 F= -.44929310E+03 E0= -.44929310E+03  d E =-.449293E+03  mag=     2.0000
   1 F= -.44932914E+03 E0= -.44932914E+03  d E =-.494625E-07  mag=     2.0000

       N       E                     dE             d eps       ncg     rms          rms(c)
DAV:   1    -0.449330183482E+03   -0.44933E+03   -0.12540E-02   448   0.613E-01    0.107E+00
DAV:   2    -0.449329316300E+03    0.86718E-03   -0.22993E-03   440   0.201E-01    0.660E-01
DAV:   3    -0.449329138339E+03    0.17796E-03   -0.14017E-03   400   0.115E-01
   1 F= -.44932914E+03 E0= -.44932914E+03  d E =-.494625E-07  mag=     2.0000

  free  energy   TOTEN  =      -449.32913834 eV
  energy  without entropy=     -449.32913829  energy(sigma->0) =     -449.32913831
```

It has 2 holes more than the nominal charges would give. It started from the perfect crystal's positions, with the bonds round one or two ions bent to hold the extra charge, slightly shaken. In 30 steps F fell by 0.89 eV, E0 ended at −449.3291 eV, and the largest force ended at 0.057 eV/Å. The cell's moment is 2.00 μB. The relaxation and the second sampling of k took 80 min of wall time on 16 CPU cores.

Its atoms are Li 1 to 19, Na 20 to 24, Cl 25 to 56, K 57, Cu 58 to 61 and Ag 62 to 63. These are the relaxed atoms nearest to the defect, and any others that moved far or hold much spin, with the moments that VASP found in their spheres.

| Atom | From the defect (Å) | Offset x, y, z (Å) | Moved (Å) | Moment (μB) |
|---|---|---|---|---|
| Cl34 | 2.68 | −1.90 0.30 1.87 | 0.28 | 0.00 |
| Cl39 | 2.68 | −0.98 0.01 −2.49 | 0.24 | 0.05 |
| Cl33 | 3.00 | −0.63 −2.92 0.35 | 0.06 | 0.03 |
| Cl38 | 3.02 | 1.04 2.83 0.07 | 0.13 | 0.02 |
| Cl40 | 3.10 | 1.50 −0.68 2.63 | 0.04 | 0.00 |
| Cl37 | 3.23 | 2.61 −0.74 −1.76 | 0.17 | 0.00 |
| Li16 | 3.48 | −1.26 2.66 1.85 | 0.20 | 0.00 |
| Ag62 | 3.48 | −0.36 2.64 −2.23 | 0.16 | 0.03 |
| Cu60 | 3.58 | −3.42 0.80 −0.70 | 0.34 | 0.26 |
| Na22 | 3.67 | 1.46 −3.06 −1.40 | 0.17 | 0.00 |
| Ag63 | 3.70 | 3.44 −1.11 0.80 | 0.30 | 0.00 |
| Li17 | 3.75 | −2.41 −2.07 1.99 | 0.12 | 0.00 |
| Cl48 | 3.78 | −2.44 2.84 −0.49 | 0.23 | 0.02 |
| Na23 | 3.78 | 2.26 1.86 2.40 | 0.05 | 0.00 |
| Cu59 | 3.81 | −1.73 −2.17 −2.62 | 0.47 | 0.41 |
| Cl35 | 3.99 | −3.56 −1.39 −1.15 | 0.42 | 0.07 |
| Cu61 | 5.22 | 1.55 4.95 0.61 | 0.10 | 0.30 |
| Cl41 | 5.58 | −4.41 1.44 −3.09 | 0.36 | 0.04 |
| Cl46 | 6.29 | 3.75 −3.85 −3.26 | 0.32 | 0.04 |
| Cu58 | 6.41 | −3.97 3.82 −3.28 | 0.31 | 0.39 |

VASP's levels round the last filled one were these, in eV.

```
 spin component 1
 k-point     1 :       0.2300    0.2700   -0.3750
  band No.  band energies     occupation
    171       0.9517      1.00000
    172       1.0065      1.00000
    173       1.0793      1.00000
    174       1.0948      1.00000
    175       1.1250      1.00000
    176       1.1980      1.00000
    177       5.4667      0.00000
    178       6.0402      0.00000
    179       6.3802      0.00000
    180       6.7228      0.00000
    181       6.8249      0.00000
    182       6.8723      0.00000
 spin component 2
 k-point     1 :       0.2300    0.2700   -0.3750
  band No.  band energies     occupation
    169       1.0292      1.00000
    170       1.1101      1.00000
    171       1.2123      1.00000
    172       1.3085      1.00000
    173       1.7623      1.00000
    174       1.8039      1.00000
    175       1.9444      0.00000
    176       2.0820      0.00000
    177       5.4848      0.00000
    178       6.0557      0.00000
    179       6.4399      0.00000
    180       6.7897      0.00000
```

The mean potential at the atoms differs from the perfect cell's so that +0.166 eV is added to each, and the perfect cell's highest filled level, 2.663 eV, is taken away. The shares are from VASP's projections on the atoms.

| Spin | Band | Level (eV) | Filling | Atoms spanned | Largest shares |
|---|---|---|---|---|---|
| up | 176 | −1.30 | 1.00 | 5.6 | Cu60 36%, Cu61 17%, Ag62 10% |
| up | 177 | 2.97 | 0.00 | 7.2 | Ag62 33%, Cu59 10%, Ag63 9% |
| down | 174 | −0.69 | 1.00 | 5 | Cu61 35%, Cu58 21%, Cu60 17% |
| down | 175 | −0.55 | 0.00 | 3.7 | Cu58 41%, Cu61 31%, Cl42 5% |

An extra carrier sits on Cu58, 6.4 Å away, so this state is a polaron at a distance from the defect, and a nearer ion might bind it more strongly.

VASP's potentials at the atoms were these, in eV.

```
       1 -29.3063       2 -29.2816       3 -29.3390       4 -29.3906       5 -29.4003
       6 -29.2934       7 -29.2938       8 -29.3594       9 -29.3596      10 -29.3163
      11 -29.2220      12 -29.2664      13 -29.0619      14 -29.2100      15 -29.0401
      16 -29.4028      17 -29.2869      18 -29.3723      19 -29.1854      20 -51.1357
      21 -51.2793      22 -51.2027      23 -51.1600      24 -50.9006      25 -96.1447
      26 -96.1954      27 -96.4206      28 -96.2418      29 -96.2994      30 -96.1045
      31 -96.3695      32 -96.1700      33 -96.4410      34 -95.7536      35 -96.8728
      36 -96.2148      37 -96.0895      38 -96.7665      39 -96.3931      40 -95.9426
      41 -96.5914      42 -96.5428      43 -96.4140      44 -96.7874      45 -96.6624
      46 -96.4573      47 -96.3605      48 -96.6886      49 -96.1158      50 -96.3407
      51 -96.1780      52 -96.4986      53 -96.1468      54 -96.1331      55 -96.1657
      56 -96.5351      57 -14.0536      58 -74.2439      59 -74.2472      60 -73.5414
      61 -73.6799      62 -80.2365      63 -80.0369
```

Cu58, 6.4 Å away, lies 2.2 V from the far atoms' median, and its moment has gone from 0.00 to 0.39 μB, so it holds a carrier. So the alignment leaves out Cu58, Cl41, Cl42, Cl45, Cl46 and Cl47. Cu59, 3.8 Å away, lies 2.1 V from the far atoms' median, and its moment has gone from 0.00 to 0.41 μB, so it holds a carrier. So the alignment leaves out Cl50 and Cl52.

The point-charge model gives +0.138 eV for the images. Beyond 4.89 Å the 30 remaining far atoms' potentials differ from the model's by +0.114 V, with a scatter of 0.267 V. So E_corr = 0.138 − (+1)(0.114) = +0.024 eV.

E_defect − E_perfect = −449.3291 − (−455.8332) = 6.504 eV.

With the second sampling of k the same atoms gave this.

```
   1 F= -.44929481E+03 E0= -.44929481E+03  d E =-.510088E-07  mag=     2.0000
```

There the difference is −449.2948 − (−455.8319) = 6.537 eV. The error bar is √(0.033² + 0.267² + 0.003²), which is rounded to 0.27 eV.

Against the pure elements, with E_F = 0, E_f = 6.504 + (0.024) + (−5.709) + (+1)(1.530) = 2.35 ± 0.27 eV. It becomes 2.35 + (−3.25) = −0.90 eV when fixed by the rival phases.

##### Charge 0

VASP printed this energy after each step of the relaxation, in eV, and then these last iterations.

```
   1 F= -.44693331E+03 E0= -.44692927E+03  d E =-.809472E-02  mag=     0.9998
   1 F= -.44710428E+03 E0= -.44710002E+03  d E =-.447104E+03  mag=     1.0000
   2 F= -.44715233E+03 E0= -.44714831E+03  d E =-.447152E+03  mag=     0.9999
   3 F= -.44716369E+03 E0= -.44715974E+03  d E =-.447164E+03  mag=     1.0000
   4 F= -.44717304E+03 E0= -.44716945E+03  d E =-.447173E+03  mag=     1.0000
   5 F= -.44715722E+03 E0= -.44715445E+03  d E =-.447157E+03  mag=     1.0000
   6 F= -.44717999E+03 E0= -.44717723E+03  d E =-.447180E+03  mag=     1.0000
   7 F= -.44703084E+03 E0= -.44702619E+03  d E =-.447031E+03  mag=     1.0000
   8 F= -.44717967E+03 E0= -.44717654E+03  d E =-.447180E+03  mag=     1.0000
   9 F= -.44718562E+03 E0= -.44718264E+03  d E =-.447186E+03  mag=     1.0000
  10 F= -.44719260E+03 E0= -.44718987E+03  d E =-.447193E+03  mag=     1.0000
  11 F= -.44719371E+03 E0= -.44719114E+03  d E =-.447194E+03  mag=     1.0000
  12 F= -.44713360E+03 E0= -.44713119E+03  d E =-.447134E+03  mag=     1.0000
  13 F= -.44718628E+03 E0= -.44718366E+03  d E =-.447186E+03  mag=     1.0000
  14 F= -.44719282E+03 E0= -.44719033E+03  d E =-.447193E+03  mag=     1.0000
  15 F= -.44719783E+03 E0= -.44719548E+03  d E =-.447198E+03  mag=     1.0000
  16 F= -.44719929E+03 E0= -.44719701E+03  d E =-.447199E+03  mag=     1.0000
  17 F= -.44719308E+03 E0= -.44719088E+03  d E =-.447193E+03  mag=     1.0000
  18 F= -.44713772E+03 E0= -.44713550E+03  d E =-.447138E+03  mag=     1.0000
   1 F= -.44719345E+03 E0= -.44719138E+03  d E =-.413797E-02  mag=     1.0000

       N       E                     dE             d eps       ncg     rms          rms(c)
...
DAV:  19    -0.447185827186E+03    0.10032E-01   -0.22541E-02   976   0.468E-01    0.609E-01
DAV:  20    -0.447193324474E+03   -0.74973E-02   -0.84814E-03   768   0.312E-01    0.151E+00
DAV:  21    -0.447189981863E+03    0.33426E-02   -0.83421E-03   592   0.327E-01    0.335E-01
DAV:  22    -0.447193049005E+03   -0.30671E-02   -0.16356E-03   624   0.191E-01    0.129E-01
DAV:  23    -0.447193444866E+03   -0.39586E-03   -0.53326E-04   552   0.109E-01    0.137E-01
DAV:  24    -0.447193445914E+03   -0.10478E-05   -0.10725E-04   424   0.556E-02
   1 F= -.44719345E+03 E0= -.44719138E+03  d E =-.413797E-02  mag=     1.0000

  free  energy   TOTEN  =      -447.19344591 eV
  energy  without entropy=     -447.18930794  energy(sigma->0) =     -447.19137693
```

It has 1 hole more than the nominal charges would give. It started from PET-MAD's structure, with the bonds round one or two ions bent to hold the extra charge, slightly shaken. In 20 steps F fell by 0.26 eV, E0 ended at −447.1914 eV, and the largest force ended at 0.151 eV/Å. The cell's moment is 1.00 μB. The relaxation and the second sampling of k took 30 min of wall time on 16 CPU cores.

Its atoms are Li 1 to 19, Na 20 to 24, Cl 25 to 56, K 57, Cu 58 to 61 and Ag 62 to 63. These are the relaxed atoms nearest to the defect, and any others that moved far or hold much spin, with the moments that VASP found in their spheres.

| Atom | From the defect (Å) | Offset x, y, z (Å) | Moved (Å) | Moment (μB) |
|---|---|---|---|---|
| Cl39 | 2.67 | −0.97 0.01 −2.49 | 0.25 | 0.02 |
| Cl34 | 2.71 | −1.90 0.30 1.92 | 0.24 | 0.00 |
| Cl33 | 3.00 | −0.64 −2.91 0.38 | 0.07 | 0.01 |
| Cl38 | 3.03 | 1.04 2.84 0.03 | 0.11 | 0.01 |
| Cl40 | 3.08 | 1.49 −0.69 2.61 | 0.04 | 0.00 |
| Cl37 | 3.17 | 2.55 −0.70 −1.74 | 0.10 | 0.00 |
| Li16 | 3.47 | −1.27 2.68 1.81 | 0.22 | 0.00 |
| Cu60 | 3.49 | −3.35 0.77 −0.59 | 0.46 | 0.18 |
| Ag62 | 3.49 | −0.37 2.65 −2.24 | 0.15 | 0.01 |
| Na22 | 3.66 | 1.41 −3.06 −1.43 | 0.17 | 0.00 |
| Ag63 | 3.70 | 3.45 −1.12 0.77 | 0.29 | 0.00 |
| Na23 | 3.72 | 2.20 1.85 2.36 | 0.12 | 0.00 |
| Li17 | 3.73 | −2.41 −2.07 1.95 | 0.10 | 0.00 |
| Cl48 | 3.76 | −2.43 2.83 −0.44 | 0.20 | 0.01 |
| Cu59 | 3.84 | −1.81 −2.16 −2.62 | 0.39 | 0.24 |
| Cu61 | 5.22 | 1.51 4.96 0.62 | 0.07 | 0.12 |
| Cu58 | 6.47 | −3.94 3.88 −3.36 | 0.22 | 0.22 |

VASP's levels round the last filled one were these, in eV.

```
 spin component 1
 k-point     1 :       0.2300    0.2700   -0.3750
  band No.  band energies     occupation
    171       1.4874      1.00000
    172       1.5133      1.00000
    173       1.5784      1.00000
    174       1.6518      1.00000
    175       1.6814      1.00000
    176       1.8880      1.00000
    177       5.4661      0.00000
    178       6.0544      0.00000
    179       6.4577      0.00000
    180       6.7814      0.00000
    181       6.8680      0.00000
    182       6.9560      0.00000
 spin component 2
 k-point     1 :       0.2300    0.2700   -0.3750
  band No.  band energies     occupation
    170       1.6170      1.00000
    171       1.6776      1.00000
    172       1.7229      1.00000
    173       2.0966      1.00000
    174       2.1703      1.00000
    175       2.2782      0.92168
    176       2.3182      0.07832
    177       5.4754      0.00000
    178       6.0616      0.00000
    179       6.4873      0.00000
    180       6.8178      0.00000
    181       6.8977      0.00000
```

The mean potential at the atoms differs from the perfect cell's so that +0.124 eV is added to each, and the perfect cell's highest filled level, 2.663 eV, is taken away. The shares are from VASP's projections on the atoms.

| Spin | Band | Level (eV) | Filling | Atoms spanned | Largest shares |
|---|---|---|---|---|---|
| up | 176 | −0.65 | 1.00 | 1.8 | Cu61 75%, Cl27 5%, Cl33 5% |
| up | 177 | 2.93 | 0.00 | 6.8 | Ag62 34%, Cu59 11%, Ag63 9% |
| down | 175 | −0.26 | 0.92 | 5.1 | Cu58 33%, Cu59 21%, Cu61 18% |
| down | 176 | −0.22 | 0.08 | 5.8 | Cu59 26%, Cu58 23%, Cu60 20% |

E_defect − E_perfect = −447.1914 − (−455.8332) = 8.642 eV.

With the second sampling of k the same atoms gave this.

```
   1 F= -.44717595E+03 E0= -.44717496E+03  d E =-.197686E-02  mag=     1.0000
```

There the difference is −447.1750 − (−455.8319) = 8.657 eV. The error bar is √(0.015² + 0.011²), which is rounded to 0.02 eV.

Against the pure elements, with E_F = 0, E_f = 8.642 + (−5.709) = 2.93 ± 0.02 eV. It becomes 2.93 + (−3.25) = −0.32 eV when fixed by the rival phases.

##### Charge −1

VASP printed this energy after each step of the relaxation, in eV, and then these last iterations.

```
   1 F= -.44447414E+03 E0= -.44447414E+03  d E =-.541811E-14
   1 F= -.44464618E+03 E0= -.44464618E+03  d E =-.444646E+03
   2 F= -.44475002E+03 E0= -.44475002E+03  d E =-.444750E+03
   3 F= -.44476681E+03 E0= -.44476681E+03  d E =-.444767E+03
   4 F= -.44478004E+03 E0= -.44478004E+03  d E =-.444780E+03
   5 F= -.44478776E+03 E0= -.44478776E+03  d E =-.444788E+03
   6 F= -.44479206E+03 E0= -.44479206E+03  d E =-.444792E+03
   7 F= -.44479433E+03 E0= -.44479433E+03  d E =-.444794E+03
   8 F= -.44479598E+03 E0= -.44479598E+03  d E =-.444796E+03
   9 F= -.44479680E+03 E0= -.44479680E+03  d E =-.444797E+03
  10 F= -.44479749E+03 E0= -.44479749E+03  d E =-.444797E+03
   1 F= -.44479797E+03 E0= -.44479797E+03  d E =-.518608E-12

       N       E                     dE             d eps       ncg     rms          rms(c)
DAV:   1    -0.444812412747E+03   -0.44481E+03   -0.84242E-01   408   0.204E+00    0.162E+00
DAV:   2    -0.444801941701E+03    0.10471E-01   -0.52324E-02   516   0.890E-01    0.494E-01
DAV:   3    -0.444797762785E+03    0.41789E-02   -0.18172E-02   528   0.537E-01    0.157E-01
DAV:   4    -0.444797954678E+03   -0.19189E-03   -0.58094E-03   528   0.387E-01    0.168E-01
DAV:   5    -0.444797965137E+03   -0.10460E-04   -0.49285E-04   280   0.198E-01
   1 F= -.44479797E+03 E0= -.44479797E+03  d E =-.518608E-12

  free  energy   TOTEN  =      -444.79796514 eV
  energy  without entropy=     -444.79796514  energy(sigma->0) =     -444.79796514
```

At this charge every ion could keep its nominal one. It started from the perfect crystal's positions, slightly shaken. In 12 steps F fell by 0.32 eV, E0 ended at −444.7980 eV, and the largest force ended at 0.031 eV/Å. Its electrons are even in number, and this run had no unpaired spins. The relaxation and the second sampling of k took 10 min of wall time on 16 CPU cores.

Its atoms are Li 1 to 19, Na 20 to 24, Cl 25 to 56, K 57, Cu 58 to 61 and Ag 62 to 63. These are the relaxed atoms nearest to the defect, and any others that moved far.

| Atom | From the defect (Å) | Offset x, y, z (Å) | Moved (Å) |
|---|---|---|---|
| Cl39 | 2.71 | −1.02 −0.08 −2.51 | 0.23 |
| Cl34 | 2.74 | −1.86 0.31 1.99 | 0.17 |
| Cl33 | 2.99 | −0.63 −2.90 0.40 | 0.08 |
| Cl38 | 3.05 | 1.06 2.87 0.02 | 0.11 |
| Cl37 | 3.08 | 2.45 −0.68 −1.74 | 0.03 |
| Cl40 | 3.10 | 1.52 −0.70 2.61 | 0.04 |
| Ag62 | 3.39 | −0.39 2.54 −2.21 | 0.26 |
| Li16 | 3.49 | −1.30 2.67 1.83 | 0.19 |
| Na22 | 3.65 | 1.31 −3.07 −1.48 | 0.21 |
| Li17 | 3.68 | −2.47 −2.01 1.84 | 0.14 |
| Cu60 | 3.69 | −3.47 0.85 −0.94 | 0.10 |
| Cl48 | 3.71 | −2.44 2.77 −0.41 | 0.17 |
| Na23 | 3.73 | 2.20 1.87 2.36 | 0.12 |
| Ag63 | 3.77 | 3.52 −1.13 0.74 | 0.24 |

VASP's levels round the last filled one were these, in eV.

```
 k-point     1 :       0.2300    0.2700   -0.3750
  band No.  band energies     occupation
    171       2.2032      2.00000
    172       2.2266      2.00000
    173       2.3673      2.00000
    174       2.5553      2.00000
    175       2.5695      2.00000
    176       2.5882      2.00000
    177       5.4825      0.00000
    178       6.0902      0.00000
    179       6.5487      0.00000
    180       6.8971      0.00000
    181       6.9377      0.00000
    182       7.0354      0.00000
```

The mean potential at the atoms differs from the perfect cell's so that +0.086 eV is added to each, and the perfect cell's highest filled level, 2.663 eV, is taken away. The shares are from VASP's projections on the atoms.

| Band | Level (eV) | Filling | Atoms spanned | Largest shares |
|---|---|---|---|---|
| 176 | 0.01 | 1.00 | 2.2 | Cu60 66%, Cu58 12%, Cu59 8% |
| 177 | 2.91 | 0.00 | 6.2 | Ag62 37%, Cu59 8%, Ag63 7% |

VASP's potentials at the atoms were these, in eV.

```
       1 -29.4438       2 -29.3770       3 -29.2261       4 -29.2283       5 -29.5421
       6 -29.3733       7 -29.3381       8 -29.4691       9 -29.5882      10 -29.4877
      11 -29.3544      12 -29.4272      13 -29.2545      14 -29.3766      15 -29.1636
      16 -29.5121      17 -29.4805      18 -29.4769      19 -29.3144      20 -51.2392
      21 -51.3770      22 -51.3592      23 -51.2275      24 -51.0864      25 -96.3088
      26 -96.3232      27 -96.3912      28 -96.3198      29 -96.2661      30 -96.2486
      31 -96.4401      32 -96.2877      33 -96.3612      34 -95.7796      35 -96.6400
      36 -96.3299      37 -96.1279      38 -96.6637      39 -96.2365      40 -96.0512
      41 -96.3156      42 -96.3732      43 -96.4250      44 -96.4400      45 -96.6673
      46 -96.2559      47 -96.5007      48 -96.5485      49 -96.3193      50 -96.3506
      51 -96.2721      52 -96.3164      53 -96.2227      54 -96.3241      55 -96.3180
      56 -96.1053      57 -14.1387      58 -72.1059      59 -72.0968      60 -72.0448
      61 -72.3072      62 -80.1416      63 -80.0156
```

The point-charge model gives +0.138 eV for the images. Beyond 4.89 Å the 39 far atoms' potentials differ from the model's by +0.067 V, with a scatter of 0.050 V. So E_corr = 0.138 − (−1)(0.067) = +0.205 eV.

E_defect − E_perfect = −444.7980 − (−455.8332) = 11.035 eV.

With the second sampling of k the same atoms gave this.

```
   1 F= -.44478876E+03 E0= -.44478876E+03  d E =-.378024E-38
```

There the difference is −444.7888 − (−455.8319) = 11.043 eV. The error bar is √(0.008² + 0.050² + 0.001²), which is rounded to 0.05 eV.

Against the pure elements, with E_F = 0, E_f = 11.035 + (0.205) + (−5.709) + (−1)(1.530) = 4.00 ± 0.05 eV. It becomes 4.00 + (−3.25) = 0.75 eV when fixed by the rival phases.

##### Its transition levels

Its lowest states cross where E_F = (2.93 − (2.35))/1 = 0.58 eV, from +1 to 0 and E_F = (4.00 − (2.93))/1 = 1.07 eV, from 0 to −1.

#### The K interstitial, from void 2

##### Charge +1

VASP printed this energy after each step of the relaxation, in eV, and then these last iterations.

```
   1 F= -.46534517E+03 E0= -.46534517E+03  d E =-.537152E-17
   1 F= -.46549371E+03 E0= -.46549371E+03  d E =-.465494E+03
   2 F= -.46554826E+03 E0= -.46554826E+03  d E =-.465548E+03
   3 F= -.46558338E+03 E0= -.46558338E+03  d E =-.465583E+03
   4 F= -.46561395E+03 E0= -.46561395E+03  d E =-.465614E+03
   5 F= -.46565633E+03 E0= -.46565633E+03  d E =-.465656E+03
   6 F= -.46572960E+03 E0= -.46572960E+03  d E =-.465730E+03
   7 F= -.46580642E+03 E0= -.46580642E+03  d E =-.465806E+03
   8 F= -.46587691E+03 E0= -.46587691E+03  d E =-.465877E+03
   9 F= -.46597339E+03 E0= -.46597339E+03  d E =-.465973E+03
  10 F= -.46605036E+03 E0= -.46605036E+03  d E =-.466050E+03
  11 F= -.46608817E+03 E0= -.46608817E+03  d E =-.466088E+03
  12 F= -.46609346E+03 E0= -.46609346E+03  d E =-.466093E+03
  13 F= -.46612856E+03 E0= -.46612856E+03  d E =-.466129E+03
  14 F= -.46614678E+03 E0= -.46614678E+03  d E =-.466147E+03
  15 F= -.46615940E+03 E0= -.46615940E+03  d E =-.466159E+03
  16 F= -.46616968E+03 E0= -.46616968E+03  d E =-.466170E+03
  17 F= -.46617699E+03 E0= -.46617699E+03  d E =-.466177E+03
  18 F= -.46618244E+03 E0= -.46618244E+03  d E =-.466182E+03
  19 F= -.46618506E+03 E0= -.46618506E+03  d E =-.466185E+03
  20 F= -.46618845E+03 E0= -.46618845E+03  d E =-.466188E+03
  21 F= -.46619150E+03 E0= -.46619150E+03  d E =-.466191E+03
   1 F= -.46619313E+03 E0= -.46619313E+03  d E =-.223003E-30

       N       E                     dE             d eps       ncg     rms          rms(c)
...
DAV:   3    -0.466191423284E+03    0.45483E-01   -0.15878E-01   536   0.128E+00    0.490E-01
DAV:   4    -0.466193570238E+03   -0.21470E-02   -0.60576E-02   568   0.100E+00    0.544E-01
DAV:   5    -0.466193737402E+03   -0.16716E-03   -0.63095E-03   536   0.671E-01    0.399E-01
DAV:   6    -0.466193442158E+03    0.29524E-03   -0.58566E-04   288   0.170E-01    0.220E-01
DAV:   7    -0.466193179010E+03    0.26315E-03   -0.27426E-03   528   0.256E-01    0.980E-02
DAV:   8    -0.466193130302E+03    0.48708E-04   -0.32158E-04   264   0.148E-01
   1 F= -.46619313E+03 E0= -.46619313E+03  d E =-.223003E-30

  free  energy   TOTEN  =      -466.19313030 eV
  energy  without entropy=     -466.19313030  energy(sigma->0) =     -466.19313030
```

At this charge every ion could keep its nominal one. It started from PET-MAD's structure, slightly shaken. In 23 steps F fell by 0.85 eV, E0 ended at −466.1931 eV, and the largest force ended at 0.033 eV/Å. Its electrons are even in number, and this run had no unpaired spins. The relaxation and the second sampling of k took 15 min of wall time on 16 CPU cores.

Its atoms are Li 1 to 19, Na 20 to 24, Cl 25 to 56, K 57 to 59, Cu 60 to 63 and Ag 64 to 65. These are the relaxed atoms nearest to the defect, and any others that moved far.

| Atom | From the defect (Å) | Offset x, y, z (Å) | Moved (Å) |
|---|---|---|---|
| K59 (the defect's) | 0.00 | 0.00 0.00 0.00 |  |
| Cl31 | 2.77 | −1.08 −2.51 0.44 | 0.26 |
| Cl44 | 2.78 | 0.39 2.74 0.30 | 0.26 |
| Cl30 | 2.97 | 1.24 −0.37 2.68 | 0.15 |
| Cl37 | 3.00 | −1.52 0.58 −2.53 | 0.10 |
| Cl35 | 3.09 | 2.34 −0.34 −1.98 | 0.59 |
| Cl40 | 3.14 | −2.42 0.57 1.92 | 0.09 |
| Ag65 | 3.28 | 2.52 1.87 −0.96 | 3.36 |
| K57 | 3.62 | 1.38 −3.03 −1.42 | 0.04 |
| Na22 | 3.81 | −2.48 −1.92 −2.17 | 0.13 |
| Li18 | 3.87 | 0.43 −2.81 2.63 | 0.12 |
| Li17 | 3.87 | 3.44 −0.97 1.49 | 0.32 |
| Na20 | 3.94 | −0.75 3.11 −2.29 | 0.08 |
| Li11 | 3.96 | 1.88 2.14 2.75 | 0.17 |
| Cu61 | 5.44 | 4.03 −0.91 −3.54 | 0.46 |
| Cu62 | 5.63 | 3.16 3.48 −3.09 | 2.05 |
| Cl56 | 6.05 | −3.67 −1.44 −4.60 | 0.34 |
| Cl39 | 6.07 | 4.77 1.61 −3.40 | 0.31 |

These pairs are much closer than any of their kind in the perfect crystal: Cu–Cu at 2.52 Å, Cu–Ag at 2.69 Å, Cu–Ag at 2.75 Å and K–K at 3.62 Å.

VASP's levels round the last filled one were these, in eV.

```
 k-point     1 :       0.2300    0.2700   -0.3750
  band No.  band energies     occupation
    177       2.1188      2.00000
    178       2.1648      2.00000
    179       2.3912      2.00000
    180       2.4757      2.00000
    181       2.5504      2.00000
    182       2.7692      2.00000
    183       5.2460      0.00000
    184       5.9626      0.00000
    185       6.1786      0.00000
    186       6.7107      0.00000
    187       6.9548      0.00000
    188       7.1987      0.00000
```

The mean potential at the atoms differs from the perfect cell's so that −0.055 eV is added to each, and the perfect cell's highest filled level, 2.663 eV, is taken away. The shares are from VASP's projections on the atoms.

| Band | Level (eV) | Filling | Atoms spanned | Largest shares |
|---|---|---|---|---|
| 182 | 0.05 | 1.00 | 1.5 | Cu61 80%, Cl52 3%, Cl35 3% |
| 183 | 2.53 | 0.00 | 10.3 | Ag64 22%, Cu62 15%, Cl48 8% |

VASP's potentials at the atoms were these, in eV.

```
       1 -29.1157       2 -29.0773       3 -29.1328       4 -28.9911       5 -29.2534
       6 -29.1290       7 -29.0195       8 -29.0471       9 -29.2256      10 -29.0799
      11 -29.1401      12 -29.0425      13 -28.9712      14 -29.0408      15 -29.0244
      16 -29.3692      17 -29.3004      18 -29.1435      19 -29.0163      20 -51.0413
      21 -50.7881      22 -51.1844      23 -50.9161      24 -50.7011      25 -96.0826
      26 -96.0896      27 -96.1564      28 -96.0593      29 -96.2786      30 -96.0271
      31 -95.9397      32 -96.0901      33 -96.2691      34 -96.1987      35 -96.5347
      36 -96.1747      37 -96.0641      38 -96.6168      39 -96.4620      40 -95.9258
      41 -96.3728      42 -96.2048      43 -96.2629      44 -96.2239      45 -96.7848
      46 -96.1787      47 -96.2616      48 -96.9390      49 -96.0596      50 -96.3146
      51 -96.0317      52 -96.0834      53 -96.1144      54 -96.0733      55 -96.1621
      56 -96.3237      57 -13.8704      58 -14.0099      59 -13.7933      60 -72.3206
      61 -71.9603      62 -73.0264      63 -72.1351      64 -80.2110      65 -80.4733
```

The point-charge model gives +0.138 eV for the images. Beyond 4.89 Å the 39 far atoms' potentials differ from the model's by +0.012 V, with a scatter of 0.237 V. So E_corr = 0.138 − (+1)(0.012) = +0.127 eV.

E_defect − E_perfect = −466.1931 − (−455.8332) = −10.360 eV.

With the second sampling of k the same atoms gave this.

```
   1 F= -.46618667E+03 E0= -.46618667E+03  d E =-.440917E-14
```

There the difference is −466.1867 − (−455.8319) = −10.355 eV. The error bar is √(0.005² + 0.237² + 0.002²), which is rounded to 0.24 eV.

Against the pure elements, with E_F = 0, E_f = −10.360 + (0.127) − (−5.709) + (+1)(1.530) = −2.99 ± 0.24 eV. It becomes −2.99 − (−3.25) = 0.26 eV when fixed by the rival phases.

##### Charge 0

VASP printed this energy after each step of the relaxation, in eV, and then these last iterations.

```
   1 F= -.45997436E+03 E0= -.45997436E+03  d E =-.211098E-18  mag=     1.0001
   1 F= -.46043514E+03 E0= -.46043514E+03  d E =-.460435E+03  mag=     1.0000
   2 F= -.46062932E+03 E0= -.46062932E+03  d E =-.460629E+03  mag=     1.0000
   3 F= -.46070106E+03 E0= -.46070106E+03  d E =-.460701E+03  mag=     1.0000
   4 F= -.46074394E+03 E0= -.46074394E+03  d E =-.460744E+03  mag=     1.0000
   5 F= -.46076422E+03 E0= -.46076422E+03  d E =-.460764E+03  mag=     1.0000
   6 F= -.46077402E+03 E0= -.46077402E+03  d E =-.460774E+03  mag=     1.0000
   7 F= -.46078243E+03 E0= -.46078243E+03  d E =-.460782E+03  mag=     1.0000
   8 F= -.46079029E+03 E0= -.46079029E+03  d E =-.460790E+03  mag=     1.0000
   9 F= -.46079672E+03 E0= -.46079672E+03  d E =-.460797E+03  mag=     1.0000
  10 F= -.46080379E+03 E0= -.46080379E+03  d E =-.460804E+03  mag=     1.0000
  11 F= -.46081271E+03 E0= -.46081271E+03  d E =-.460813E+03  mag=     1.0000
  12 F= -.46082742E+03 E0= -.46082742E+03  d E =-.460827E+03  mag=     1.0000
  13 F= -.46085535E+03 E0= -.46085535E+03  d E =-.460855E+03  mag=     1.0000
  14 F= -.46089997E+03 E0= -.46089997E+03  d E =-.460900E+03  mag=     1.0000
  15 F= -.46093157E+03 E0= -.46093157E+03  d E =-.460932E+03  mag=     1.0000
  16 F= -.46094723E+03 E0= -.46094723E+03  d E =-.460947E+03  mag=     1.0000
  17 F= -.46099555E+03 E0= -.46099555E+03  d E =-.460996E+03  mag=     1.0000
  18 F= -.46098687E+03 E0= -.46098687E+03  d E =-.460987E+03  mag=     1.0000
  19 F= -.46102902E+03 E0= -.46102902E+03  d E =-.461029E+03  mag=     1.0000
  20 F= -.46103812E+03 E0= -.46103812E+03  d E =-.461038E+03  mag=     1.0000
  21 F= -.46105420E+03 E0= -.46105420E+03  d E =-.461054E+03  mag=     1.0000
  22 F= -.46106153E+03 E0= -.46106153E+03  d E =-.461062E+03  mag=     1.0000
  23 F= -.46110358E+03 E0= -.46110358E+03  d E =-.461104E+03  mag=     1.0000
  24 F= -.46117831E+03 E0= -.46117831E+03  d E =-.461178E+03  mag=     1.0000
  25 F= -.46123624E+03 E0= -.46123624E+03  d E =-.461236E+03  mag=     1.0000
  26 F= -.46132043E+03 E0= -.46132043E+03  d E =-.461320E+03  mag=     1.0000
  27 F= -.46141989E+03 E0= -.46141989E+03  d E =-.461420E+03  mag=     1.0000
  28 F= -.46150550E+03 E0= -.46150550E+03  d E =-.461506E+03  mag=     1.0000
  29 F= -.46157013E+03 E0= -.46157013E+03  d E =-.461570E+03  mag=     1.0000
  30 F= -.46162132E+03 E0= -.46162132E+03  d E =-.461621E+03  mag=     1.0000
  31 F= -.46165590E+03 E0= -.46165590E+03  d E =-.461656E+03  mag=     1.0000
  32 F= -.46166700E+03 E0= -.46166700E+03  d E =-.461667E+03  mag=     1.0000
  33 F= -.46170826E+03 E0= -.46170826E+03  d E =-.461708E+03  mag=     1.0000
  34 F= -.46172893E+03 E0= -.46172893E+03  d E =-.461729E+03  mag=     1.0000
  35 F= -.46174009E+03 E0= -.46174009E+03  d E =-.461740E+03  mag=     1.0000
  36 F= -.46175356E+03 E0= -.46175356E+03  d E =-.461754E+03  mag=     1.0000
  37 F= -.46176320E+03 E0= -.46176320E+03  d E =-.461763E+03  mag=     1.0000
  38 F= -.46177288E+03 E0= -.46177288E+03  d E =-.461773E+03  mag=     1.0000
  39 F= -.46178345E+03 E0= -.46178345E+03  d E =-.461783E+03  mag=     1.0000
  40 F= -.46179876E+03 E0= -.46179876E+03  d E =-.461799E+03  mag=     1.0000
  41 F= -.46181458E+03 E0= -.46181458E+03  d E =-.461815E+03  mag=     1.0000
  42 F= -.46182756E+03 E0= -.46182756E+03  d E =-.461828E+03  mag=     1.0000
  43 F= -.46181531E+03 E0= -.46181531E+03  d E =-.461815E+03  mag=     1.0000
  44 F= -.46184606E+03 E0= -.46184606E+03  d E =-.461846E+03  mag=     1.0000
  45 F= -.46184973E+03 E0= -.46184973E+03  d E =-.461850E+03  mag=     1.0000
  46 F= -.46185456E+03 E0= -.46185456E+03  d E =-.461855E+03  mag=     1.0000
  47 F= -.46183818E+03 E0= -.46183818E+03  d E =-.461838E+03  mag=     1.0000
  48 F= -.46185915E+03 E0= -.46185915E+03  d E =-.461859E+03  mag=     1.0000
  49 F= -.46185849E+03 E0= -.46185849E+03  d E =-.461858E+03  mag=     1.0000
   1 F= -.46185988E+03 E0= -.46185988E+03  d E =-.616266E-11  mag=     1.0000
   1 F= -.46184327E+03 E0= -.46184327E+03  d E =-.395188E-11  mag=     1.0000
   1 F= -.46186202E+03 E0= -.46186202E+03  d E =-.947771E-16  mag=     1.0000

       N       E                     dE             d eps       ncg     rms          rms(c)
...
DAV:   8    -0.461866218679E+03    0.47493E-02   -0.36198E-02  1120   0.138E+00    0.340E-01
DAV:   9    -0.461864928626E+03    0.12901E-02   -0.97010E-03  1168   0.682E-01    0.319E-01
DAV:  10    -0.461863849991E+03    0.10786E-02   -0.37693E-03  1200   0.329E-01    0.179E-01
DAV:  11    -0.461862121172E+03    0.17288E-02   -0.23781E-03  1024   0.411E-01    0.876E-02
DAV:  12    -0.461861993650E+03    0.12752E-03   -0.48062E-03  1056   0.248E-01    0.124E-01
DAV:  13    -0.461862022748E+03   -0.29098E-04   -0.11397E-03   768   0.107E-01
   1 F= -.46186202E+03 E0= -.46186202E+03  d E =-.947771E-16  mag=     1.0000

  free  energy   TOTEN  =      -461.86202275 eV
  energy  without entropy=     -461.86202275  energy(sigma->0) =     -461.86202275
```

It has 1 electron more than the nominal charges would give. It started from PET-MAD's structure, with the bonds round one or two ions bent to hold the extra charge, slightly shaken. In 53 steps F fell by 1.89 eV, E0 ended at −461.8620 eV, and the largest force ended at 0.037 eV/Å. The cell's moment is 1.00 μB. The relaxation and the second sampling of k took 61 min of wall time on 16 CPU cores.

Its atoms are Li 1 to 19, Na 20 to 24, Cl 25 to 56, K 57 to 59, Cu 60 to 63 and Ag 64 to 65. These are the relaxed atoms nearest to the defect, and any others that moved far or hold much spin, with the moments that VASP found in their spheres.

| Atom | From the defect (Å) | Offset x, y, z (Å) | Moved (Å) | Moment (μB) |
|---|---|---|---|---|
| K59 (the defect's) | 0.00 | 0.00 0.00 0.00 |  | 0.00 |
| Cl31 | 2.76 | −0.84 −2.58 0.53 | 0.33 | 0.00 |
| Cl44 | 2.77 | 0.58 2.69 0.30 | 0.34 | 0.00 |
| Cl35 | 2.96 | 2.31 −0.29 −1.83 | 0.40 | 0.00 |
| Cl37 | 2.96 | −1.37 0.49 −2.58 | 0.17 | 0.00 |
| Cl30 | 2.98 | 1.38 −0.44 2.60 | 0.15 | 0.00 |
| Cl40 | 3.01 | −2.28 0.56 1.88 | 0.15 | 0.00 |
| Ag65 | 3.55 | 2.75 2.01 −1.01 | 3.49 | 0.01 |
| K57 | 3.74 | 1.56 −3.10 −1.40 | 0.13 | 0.01 |
| Li19 | 3.86 | −2.84 −1.87 1.83 | 0.13 | 0.00 |
| Li18 | 3.88 | 0.58 −2.82 2.60 | 0.17 | 0.00 |
| Na23 | 3.92 | −1.55 3.16 1.72 | 0.20 | 0.00 |
| Li11 | 3.93 | 2.04 2.08 2.64 | 0.13 | 0.00 |
| Na22 | 3.94 | −2.38 −2.08 −2.35 | 0.22 | 0.00 |
| Cl42 | 5.56 | −1.76 −4.65 −2.48 | 0.34 | 0.03 |
| Cu62 | 5.66 | 3.56 2.88 −3.33 | 2.01 | 0.10 |
| Cl48 | 5.72 | 3.91 4.15 −0.48 | 0.72 | 0.06 |
| Cu60 | 6.15 | 0.21 −4.87 −3.75 | 0.85 | 0.18 |
| Li16 | 6.19 | 2.05 −5.63 1.58 | 0.53 | 0.00 |
| Ag64 | 6.80 | −4.23 4.39 −3.01 | 0.44 | 0.14 |
| Li7 | 6.86 | 3.46 1.67 −5.69 | 0.41 | 0.00 |
| Cl45 | 7.75 | 4.06 −1.11 6.51 | 0.46 | 0.09 |

These pairs are much closer than any of their kind in the perfect crystal: Cu–Cu at 2.38 Å, Cu–Ag at 2.51 Å, Cu–Ag at 2.61 Å and Li–Cu at 2.65 Å.

VASP's levels round the last filled one were these, in eV.

```
 spin component 1
 k-point     1 :       0.2300    0.2700   -0.3750
  band No.  band energies     occupation
    178       2.0427      1.00000
    179       2.1603      1.00000
    180       2.2298      1.00000
    181       2.4254      1.00000
    182       2.5837      1.00000
    183       3.4022      1.00000
    184       5.4602      0.00000
    185       6.1255      0.00000
    186       6.5036      0.00000
    187       6.8140      0.00000
    188       7.1680      0.00000
    189       7.3471      0.00000
 spin component 2
 k-point     1 :       0.2300    0.2700   -0.3750
  band No.  band energies     occupation
    177       2.0329      1.00000
    178       2.0492      1.00000
    179       2.2273      1.00000
    180       2.3182      1.00000
    181       2.4319      1.00000
    182       2.6040      1.00000
    183       3.9402      0.00000
    184       5.5627      0.00000
    185       6.2570      0.00000
    186       6.6040      0.00000
    187       6.8973      0.00000
    188       7.2201      0.00000
```

The mean potential at the atoms differs from the perfect cell's so that −0.059 eV is added to each, and the perfect cell's highest filled level, 2.663 eV, is taken away. The shares are from VASP's projections on the atoms.

| Spin | Band | Level (eV) | Filling | Atoms spanned | Largest shares |
|---|---|---|---|---|---|
| up | 183 | 0.68 | 1.00 | 7.1 | Cu60 24%, Ag64 19%, Cu62 15% |
| up | 184 | 2.74 | 0.00 | 5.8 | Ag65 36%, Cu62 15%, Ag64 7% |
| down | 182 | −0.12 | 1.00 | 1.7 | Cu61 77%, Cl39 4%, Cu62 3% |
| down | 183 | 1.22 | 0.00 | 6.9 | Cu60 25%, Ag64 20%, Cu62 15% |

E_defect − E_perfect = −461.8620 − (−455.8332) = −6.029 eV.

With the second sampling of k the same atoms gave this.

```
   1 F= -.46185014E+03 E0= -.46185014E+03  d E =-.185528E-27  mag=     1.0000
```

There the difference is −461.8501 − (−455.8319) = −6.018 eV. The error bar is √(0.011² + 0.001²), which is rounded to 0.01 eV.

Against the pure elements, with E_F = 0, E_f = −6.029 − (−5.709) = −0.32 ± 0.01 eV. It becomes −0.32 − (−3.25) = 2.93 eV when fixed by the rival phases.

##### Charge −1

VASP printed this energy after each step of the relaxation, in eV, and then these last iterations.

```
   1 F= -.45436459E+03 E0= -.45436459E+03  d E =-.110415E-11
   1 F= -.45517281E+03 E0= -.45517281E+03  d E =-.455173E+03
   2 F= -.45554877E+03 E0= -.45554877E+03  d E =-.455549E+03
   3 F= -.45571959E+03 E0= -.45571959E+03  d E =-.455720E+03
   4 F= -.45590949E+03 E0= -.45590949E+03  d E =-.455909E+03
   5 F= -.45606113E+03 E0= -.45606113E+03  d E =-.456061E+03
   6 F= -.45613096E+03 E0= -.45613096E+03  d E =-.456131E+03
   7 F= -.45615734E+03 E0= -.45615734E+03  d E =-.456157E+03
   8 F= -.45617778E+03 E0= -.45617778E+03  d E =-.456178E+03
   9 F= -.45619484E+03 E0= -.45619484E+03  d E =-.456195E+03
  10 F= -.45621106E+03 E0= -.45621106E+03  d E =-.456211E+03
  11 F= -.45622525E+03 E0= -.45622525E+03  d E =-.456225E+03
  12 F= -.45624322E+03 E0= -.45624322E+03  d E =-.456243E+03
  13 F= -.45626627E+03 E0= -.45626627E+03  d E =-.456266E+03
  14 F= -.45628191E+03 E0= -.45628191E+03  d E =-.456282E+03
  15 F= -.45630242E+03 E0= -.45630242E+03  d E =-.456302E+03
  16 F= -.45631401E+03 E0= -.45631401E+03  d E =-.456314E+03
  17 F= -.45632971E+03 E0= -.45632971E+03  d E =-.456330E+03
  18 F= -.45634702E+03 E0= -.45634702E+03  d E =-.456347E+03
  19 F= -.45636385E+03 E0= -.45636385E+03  d E =-.456364E+03
  20 F= -.45637775E+03 E0= -.45637775E+03  d E =-.456378E+03
  21 F= -.45638648E+03 E0= -.45638648E+03  d E =-.456386E+03
  22 F= -.45639496E+03 E0= -.45639496E+03  d E =-.456395E+03
  23 F= -.45639731E+03 E0= -.45639731E+03  d E =-.456397E+03
  24 F= -.45640518E+03 E0= -.45640518E+03  d E =-.456405E+03
  25 F= -.45641095E+03 E0= -.45641095E+03  d E =-.456411E+03
  26 F= -.45641577E+03 E0= -.45641577E+03  d E =-.456416E+03
  27 F= -.45642008E+03 E0= -.45642008E+03  d E =-.456420E+03
  28 F= -.45642343E+03 E0= -.45642343E+03  d E =-.456423E+03
  29 F= -.45642787E+03 E0= -.45642787E+03  d E =-.456428E+03
  30 F= -.45643000E+03 E0= -.45643000E+03  d E =-.456430E+03
  31 F= -.45643293E+03 E0= -.45643293E+03  d E =-.456433E+03
  32 F= -.45643637E+03 E0= -.45643637E+03  d E =-.456436E+03
   1 F= -.45643915E+03 E0= -.45643915E+03  d E =-.175849E-11
   1 F= -.45642031E+03 E0= -.45642031E+03  d E =-.716420E-13
   1 F= -.45644366E+03 E0= -.45644366E+03  d E =-.136464E-37

       N       E                     dE             d eps       ncg     rms          rms(c)
...
DAV:   5    -0.456511999991E+03    0.16935E-01   -0.55518E-01   568   0.547E+00    0.323E+00
DAV:   6    -0.456445044744E+03    0.66955E-01   -0.23164E-01   536   0.215E+00    0.177E+00
DAV:   7    -0.456443558433E+03    0.14863E-02   -0.90312E-02   528   0.175E+00    0.533E-01
DAV:   8    -0.456443702293E+03   -0.14386E-03   -0.82055E-03   568   0.529E-01    0.257E-01
DAV:   9    -0.456443644367E+03    0.57925E-04   -0.19571E-03   496   0.237E-01    0.166E-01
DAV:  10    -0.456443663962E+03   -0.19595E-04   -0.95970E-04   400   0.201E-01
   1 F= -.45644366E+03 E0= -.45644366E+03  d E =-.136464E-37

  free  energy   TOTEN  =      -456.44366396 eV
  energy  without entropy=     -456.44366396  energy(sigma->0) =     -456.44366396
```

It has 2 electrons more than the nominal charges would give. It started from PET-MAD's structure, slightly shaken. In 36 steps F fell by 2.08 eV, E0 ended at −456.4437 eV, and the largest force ended at 0.065 eV/Å. Its electrons are even in number, and this run had no unpaired spins. The relaxation and the second sampling of k took 23 min of wall time on 16 CPU cores.

Its atoms are Li 1 to 19, Na 20 to 24, Cl 25 to 56, K 57 to 59, Cu 60 to 63 and Ag 64 to 65. These are the relaxed atoms nearest to the defect, and any others that moved far.

| Atom | From the defect (Å) | Offset x, y, z (Å) | Moved (Å) |
|---|---|---|---|
| K59 (the defect's) | 0.00 | 0.00 0.00 0.00 |  |
| Cl44 | 2.84 | −0.19 2.78 0.59 | 0.62 |
| Cl31 | 2.87 | −1.26 −2.54 0.41 | 0.22 |
| Cl30 | 3.04 | 0.94 −0.37 2.87 | 0.20 |
| Cl37 | 3.04 | −1.70 0.51 −2.47 | 0.16 |
| Cl35 | 3.06 | 1.99 −0.64 −2.25 | 1.06 |
| Ag65 | 3.10 | 2.75 1.36 0.48 | 3.41 |
| Cl40 | 3.16 | −2.43 0.35 1.99 | 0.30 |
| Cu62 | 3.47 | 2.34 1.69 −1.92 | 0.62 |
| Li17 | 3.64 | 3.22 −1.07 1.31 | 0.26 |
| K57 | 3.67 | 1.16 −3.20 −1.38 | 0.15 |
| Li11 | 3.76 | 1.37 2.15 2.76 | 0.29 |
| Na20 | 3.82 | −0.99 3.05 −2.08 | 0.15 |
| Na22 | 3.87 | −2.56 −1.99 −2.11 | 0.13 |
| Na23 | 4.36 | −2.31 3.13 1.96 | 0.49 |
| Cu61 | 5.30 | 3.78 −1.31 −3.48 | 0.68 |
| Cl34 | 5.61 | 4.77 2.31 1.85 | 1.35 |
| Li15 | 5.64 | −4.38 0.87 3.44 | 0.43 |
| Li16 | 5.91 | 1.51 −5.58 1.18 | 0.45 |
| Cl52 | 5.96 | 3.32 −3.63 −3.37 | 0.52 |
| Cl56 | 6.13 | −3.91 −1.50 −4.48 | 0.34 |
| Cu60 | 6.49 | −1.07 −5.00 −3.99 | 0.35 |
| Cl55 | 6.81 | −3.78 4.24 3.77 | 0.66 |
| Li1 | 7.49 | −4.37 −4.17 −4.43 | 0.32 |

These pairs are much closer than any of their kind in the perfect crystal: Cu–Ag at 2.46 Å, Ag–Li at 2.61 Å, Ag–Li at 2.78 Å and K–K at 3.67 Å.

VASP's levels round the last filled one were these, in eV.

```
 k-point     1 :       0.2300    0.2700   -0.3750
  band No.  band energies     occupation
    178       2.4482      2.00000
    179       2.5742      2.00000
    180       2.6602      2.00000
    181       2.7401      2.00000
    182       2.7982      2.00000
    183       3.9684      2.00000
    184       5.8384      0.00000
    185       6.0706      0.00000
    186       6.5955      0.00000
    187       6.7130      0.00000
    188       6.9718      0.00000
    189       7.1385      0.00000
```

The mean potential at the atoms differs from the perfect cell's so that −0.078 eV is added to each, and the perfect cell's highest filled level, 2.663 eV, is taken away. The shares are from VASP's projections on the atoms.

| Band | Level (eV) | Filling | Atoms spanned | Largest shares |
|---|---|---|---|---|
| 183 | 1.23 | 1.00 | 4.8 | Cu62 32%, Ag65 30%, Cl35 7% |
| 184 | 3.10 | 0.00 | 8.7 | Ag64 30%, Cu61 8%, Cu60 5% |

VASP's potentials at the atoms were these, in eV.

```
       1 -29.2766       2 -29.3203       3 -29.2653       4 -28.9782       5 -29.2393
       6 -29.2613       7 -29.2002       8 -29.2659       9 -29.4626      10 -29.1288
      11 -29.4125      12 -29.1128      13 -29.0184      14 -28.9386      15 -28.7756
      16 -28.9310      17 -29.0199      18 -29.3536      19 -29.1745      20 -51.1581
      21 -50.8661      22 -51.3751      23 -50.8984      24 -50.9904      25 -96.2477
      26 -96.2854      27 -96.3045      28 -96.2378      29 -96.3913      30 -96.0584
      31 -96.0974      32 -96.1504      33 -96.5066      34 -95.6941      35 -96.1108
      36 -96.4655      37 -96.2619      38 -96.5516      39 -96.2560      40 -95.9413
      41 -96.4538      42 -96.3229      43 -96.2361      44 -95.6245      45 -96.5335
      46 -96.1425      47 -96.3960      48 -95.9884      49 -96.3296      50 -96.2276
      51 -96.0882      52 -96.2713      53 -96.3107      54 -96.1396      55 -95.6133
      56 -96.6289      57 -13.9068      58 -13.9128      59 -13.5149      60 -71.9677
      61 -72.0817      62 -71.6330      63 -72.4136      64 -80.0031      65 -79.4921
```

The point-charge model gives +0.138 eV for the images. Beyond 4.89 Å the 42 far atoms' potentials differ from the model's by −0.085 V, with a scatter of 0.219 V. So E_corr = 0.138 − (−1)(−0.085) = +0.053 eV.

E_defect − E_perfect = −456.4437 − (−455.8332) = −0.610 eV.

With the second sampling of k the same atoms gave this.

```
   1 F= -.45643538E+03 E0= -.45643538E+03  d E =-.680093E-16
```

There the difference is −456.4354 − (−455.8319) = −0.603 eV. The error bar is √(0.007² + 0.219² + 0.002²), which is rounded to 0.22 eV.

Against the pure elements, with E_F = 0, E_f = −0.610 + (0.053) − (−5.709) + (−1)(1.530) = 3.62 ± 0.22 eV. It becomes 3.62 − (−3.25) = 6.87 eV when fixed by the rival phases.

##### Its transition levels

Its lowest states cross where E_F = (−0.32 − (−2.99))/1 = 2.67 eV, from +1 to 0.

#### The K-on-Na antisite, on site Na3

##### Charge 0

VASP printed this energy after each step of the relaxation, in eV, and then these last iterations.

```
   1 F= -.45822320E+03 E0= -.45822320E+03  d E =-.180440E-22
   1 F= -.45827160E+03 E0= -.45827160E+03  d E =-.458272E+03
   2 F= -.45828338E+03 E0= -.45828338E+03  d E =-.458283E+03
   3 F= -.45829049E+03 E0= -.45829049E+03  d E =-.458290E+03
   4 F= -.45829469E+03 E0= -.45829469E+03  d E =-.458295E+03
   5 F= -.45829099E+03 E0= -.45829099E+03  d E =-.458291E+03
   6 F= -.45829906E+03 E0= -.45829906E+03  d E =-.458299E+03
   7 F= -.45830027E+03 E0= -.45830027E+03  d E =-.458300E+03
   1 F= -.45830149E+03 E0= -.45830149E+03  d E =-.249564E-37

       N       E                     dE             d eps       ncg     rms          rms(c)
...
DAV:   3    -0.458299967776E+03    0.42853E-01   -0.13864E-01   528   0.126E+00    0.515E-01
DAV:   4    -0.458301792725E+03   -0.18249E-02   -0.60927E-02   544   0.965E-01    0.509E-01
DAV:   5    -0.458302051659E+03   -0.25893E-03   -0.66260E-03   520   0.545E-01    0.392E-01
DAV:   6    -0.458301754798E+03    0.29686E-03   -0.64390E-04   288   0.157E-01    0.204E-01
DAV:   7    -0.458301529566E+03    0.22523E-03   -0.28446E-03   528   0.214E-01    0.102E-01
DAV:   8    -0.458301491741E+03    0.37825E-04   -0.26710E-04   280   0.125E-01
   1 F= -.45830149E+03 E0= -.45830149E+03  d E =-.249564E-37

  free  energy   TOTEN  =      -458.30149174 eV
  energy  without entropy=     -458.30149174  energy(sigma->0) =     -458.30149174
```

At this charge every ion could keep its nominal one. It started from PET-MAD's structure, slightly shaken. In 9 steps F fell by 0.08 eV, E0 ended at −458.3015 eV, and the largest force ended at 0.024 eV/Å. Its electrons are even in number, and this run had no unpaired spins. The relaxation and the second sampling of k took 7 min of wall time on 16 CPU cores.

Its atoms are Li 1 to 19, Na 20 to 23, Cl 24 to 55, K 56 to 58, Cu 59 to 62 and Ag 63 to 64. These are the relaxed atoms nearest to the defect, and any others that moved far.

| Atom | From the defect (Å) | Offset x, y, z (Å) | Moved (Å) |
|---|---|---|---|
| K58 (the defect's) | 0.00 | 0.00 0.00 0.00 | 0.30 |
| Cl41 | 2.86 | 0.75 −2.76 −0.18 | 0.40 |
| Cl32 | 2.94 | −1.97 0.37 2.14 | 0.36 |
| Cl36 | 2.94 | 1.30 2.63 −0.24 | 0.12 |
| Cl55 | 2.94 | −0.73 0.43 −2.82 | 0.23 |
| Cl30 | 3.22 | 1.76 −0.41 2.66 | 0.10 |
| Cl45 | 3.31 | 2.76 −0.34 −1.80 | 0.05 |
| Cl51 | 3.61 | −3.24 −1.18 −1.07 | 0.13 |
| Li1 | 3.68 | −1.56 −1.94 −2.70 | 0.18 |
| Cu60 | 3.75 | −3.42 1.13 −1.05 | 0.08 |
| Li6 | 3.78 | −0.14 2.85 −2.48 | 0.05 |
| K57 | 3.80 | −1.18 3.27 1.52 | 0.07 |
| Cu62 | 3.82 | −2.48 −1.82 2.26 | 0.11 |
| Ag64 | 3.90 | 2.51 1.99 2.22 | 0.07 |

These pairs are much closer than any of their kind in the perfect crystal: K–K at 3.80 Å and K–K at 4.31 Å.

VASP's levels round the last filled one were these, in eV.

```
 k-point     1 :       0.2300    0.2700   -0.3750
  band No.  band energies     occupation
    174       2.2198      2.00000
    175       2.2697      2.00000
    176       2.3505      2.00000
    177       2.5079      2.00000
    178       2.5303      2.00000
    179       2.5664      2.00000
    180       5.4018      0.00000
    181       5.9858      0.00000
    182       6.5933      0.00000
    183       6.8494      0.00000
    184       6.8876      0.00000
    185       7.0251      0.00000
```

The mean potential at the atoms differs from the perfect cell's so that +0.028 eV is added to each, and the perfect cell's highest filled level, 2.663 eV, is taken away. The shares are from VASP's projections on the atoms.

| Band | Level (eV) | Filling | Atoms spanned | Largest shares |
|---|---|---|---|---|
| 179 | −0.07 | 1.00 | 2.6 | Cu61 52%, Cu60 33%, Cl34 4% |
| 180 | 2.77 | 0.00 | 6.1 | Ag63 38%, Ag64 7%, Cu60 7% |

E_defect − E_perfect = −458.3015 − (−455.8332) = −2.468 eV.

With the second sampling of k the same atoms gave this.

```
   1 F= -.45829884E+03 E0= -.45829884E+03  d E =-.175676E-39
```

There the difference is −458.2988 − (−455.8319) = −2.467 eV. The error bar is √(0.001² + 0.002²), which is rounded to 0.01 eV.

Against the pure elements, with E_F = 0, E_f = −2.468 − (−5.709) + (−3.274) = −0.03 ± 0.01 eV. It becomes −0.03 − (−3.25) + (−3.02) = 0.20 eV when fixed by the rival phases.

##### Its transition levels

Only charge 0 counts as a state of its own, so no level is found.

#### The K-on-Li antisite, on site Li17

##### Charge 0

VASP printed this energy after each step of the relaxation, in eV, and then these last iterations.

```
   1 F= -.45908121E+03 E0= -.45908121E+03  d E =-.225597E-32
   1 F= -.45912920E+03 E0= -.45912920E+03  d E =-.459129E+03
   2 F= -.45913806E+03 E0= -.45913806E+03  d E =-.459138E+03
   3 F= -.45914731E+03 E0= -.45914731E+03  d E =-.459147E+03
   4 F= -.45915097E+03 E0= -.45915097E+03  d E =-.459151E+03
   5 F= -.45915145E+03 E0= -.45915145E+03  d E =-.459151E+03
   6 F= -.45915460E+03 E0= -.45915460E+03  d E =-.459155E+03
   7 F= -.45915534E+03 E0= -.45915534E+03  d E =-.459155E+03
   8 F= -.45915640E+03 E0= -.45915640E+03  d E =-.459156E+03
   1 F= -.45915693E+03 E0= -.45915693E+03  d E =-.472070E-21
   1 F= -.45915586E+03 E0= -.45915586E+03  d E =-.384946E-20

       N       E                     dE             d eps       ncg     rms          rms(c)
...
DAV:   3    -0.459151014727E+03    0.11329E+00   -0.40208E-01   520   0.189E+00    0.925E-01
DAV:   4    -0.459156957004E+03   -0.59423E-02   -0.14749E-01   544   0.157E+00    0.876E-01
DAV:   5    -0.459157399008E+03   -0.44200E-03   -0.14605E-02   528   0.845E-01    0.646E-01
DAV:   6    -0.459156570161E+03    0.82885E-03   -0.19803E-03   520   0.174E-01    0.300E-01
DAV:   7    -0.459155870447E+03    0.69971E-03   -0.35755E-03   544   0.203E-01    0.129E-01
DAV:   8    -0.459155859223E+03    0.11224E-04   -0.49544E-04   304   0.129E-01
   1 F= -.45915586E+03 E0= -.45915586E+03  d E =-.384946E-20

  free  energy   TOTEN  =      -459.15585922 eV
  energy  without entropy=     -459.15585922  energy(sigma->0) =     -459.15585922
```

At this charge every ion could keep its nominal one. It started from PET-MAD's structure, slightly shaken. In 11 steps F fell by 0.07 eV, E0 ended at −459.1559 eV, and the largest force ended at 0.037 eV/Å. Its electrons are even in number, and this run had no unpaired spins. The relaxation and the second sampling of k took 10 min of wall time on 16 CPU cores.

Its atoms are Li 1 to 18, Na 19 to 23, Cl 24 to 55, K 56 to 58, Cu 59 to 62 and Ag 63 to 64. These are the relaxed atoms nearest to the defect, and any others that moved far.

| Atom | From the defect (Å) | Offset x, y, z (Å) | Moved (Å) |
|---|---|---|---|
| K58 (the defect's) | 0.00 | 0.00 0.00 0.00 | 0.49 |
| Cl33 | 2.87 | 0.80 2.66 0.71 | 0.26 |
| Cl29 | 2.91 | −2.11 0.55 1.93 | 0.25 |
| Cl28 | 2.91 | −0.58 −2.82 0.43 | 0.28 |
| Cl32 | 2.93 | 2.40 −1.00 −1.36 | 0.41 |
| Cl34 | 2.96 | −1.18 0.70 −2.62 | 0.47 |
| Cl35 | 3.06 | 1.52 −0.47 2.62 | 0.05 |
| Cu62 | 3.48 | 1.52 −3.00 −0.87 | 0.10 |
| K57 | 3.70 | 2.69 2.07 −1.49 | 0.04 |
| Ag64 | 3.73 | −3.53 0.95 −0.75 | 0.19 |
| Li11 | 3.74 | −1.30 2.97 1.86 | 0.07 |
| K56 | 3.77 | −1.83 −2.34 −2.31 | 0.15 |
| Li17 | 3.80 | −2.71 −1.92 1.85 | 0.06 |
| Li18 | 3.94 | 3.66 −1.01 1.05 | 0.08 |

These pairs are much closer than any of their kind in the perfect crystal: K–K at 3.70 Å and K–K at 3.77 Å.

VASP's levels round the last filled one were these, in eV.

```
 k-point     1 :       0.2300    0.2700   -0.3750
  band No.  band energies     occupation
    177       2.2913      2.00000
    178       2.3318      2.00000
    179       2.3725      2.00000
    180       2.4268      2.00000
    181       2.6380      2.00000
    182       2.6701      2.00000
    183       5.4594      0.00000
    184       5.9685      0.00000
    185       6.6440      0.00000
    186       6.8116      0.00000
    187       6.8757      0.00000
    188       6.9901      0.00000
```

The mean potential at the atoms differs from the perfect cell's so that −0.006 eV is added to each, and the perfect cell's highest filled level, 2.663 eV, is taken away. The shares are from VASP's projections on the atoms.

| Band | Level (eV) | Filling | Atoms spanned | Largest shares |
|---|---|---|---|---|
| 182 | 0.00 | 1.00 | 1.5 | Cu59 81%, Cu60 4%, Cl41 3% |
| 183 | 2.79 | 0.00 | 7.7 | Ag63 31%, Ag64 12%, Cu60 8% |

E_defect − E_perfect = −459.1559 − (−455.8332) = −3.323 eV.

With the second sampling of k the same atoms gave this.

```
   1 F= -.45915304E+03 E0= -.45915304E+03  d E =-.420311E-26
```

There the difference is −459.1530 − (−455.8319) = −3.321 eV. The error bar is √(0.002² + 0.002²), which is rounded to 0.01 eV.

Against the pure elements, with E_F = 0, E_f = −3.323 − (−5.709) + (−2.320) = 0.07 ± 0.01 eV. It becomes 0.07 − (−3.25) + (−2.95) = 0.37 eV when fixed by the rival phases.

##### Its transition levels

Only charge 0 counts as a state of its own, so no level is found.

#### The K-on-Cu antisite, on site Cu2

##### Charge 0

VASP printed this energy after each step of the relaxation, in eV, and then these last iterations.

```
   1 F= -.45394291E+03 E0= -.45394291E+03  d E =-.499661E-22
   1 F= -.45397239E+03 E0= -.45397239E+03  d E =-.453972E+03
   2 F= -.45398384E+03 E0= -.45398384E+03  d E =-.453984E+03
   3 F= -.45398926E+03 E0= -.45398926E+03  d E =-.453989E+03
   4 F= -.45399278E+03 E0= -.45399278E+03  d E =-.453993E+03
   5 F= -.45399341E+03 E0= -.45399341E+03  d E =-.453993E+03
   6 F= -.45399512E+03 E0= -.45399512E+03  d E =-.453995E+03
   1 F= -.45399575E+03 E0= -.45399575E+03  d E =-.337505E-22

       N       E                     dE             d eps       ncg     rms          rms(c)
...
DAV:   3    -0.453996010275E+03    0.26525E-01   -0.87440E-02   536   0.919E-01    0.462E-01
DAV:   4    -0.453996264929E+03   -0.25465E-03   -0.43272E-02   544   0.748E-01    0.388E-01
DAV:   5    -0.453996396605E+03   -0.13168E-03   -0.64966E-03   528   0.484E-01    0.330E-01
DAV:   6    -0.453996049764E+03    0.34684E-03   -0.57579E-04   312   0.975E-02    0.169E-01
DAV:   7    -0.453995811702E+03    0.23806E-03   -0.19881E-03   400   0.120E-01    0.113E-01
DAV:   8    -0.453995746631E+03    0.65070E-04   -0.26319E-04   248   0.670E-02
   1 F= -.45399575E+03 E0= -.45399575E+03  d E =-.337505E-22

  free  energy   TOTEN  =      -453.99574663 eV
  energy  without entropy=     -453.99574663  energy(sigma->0) =     -453.99574663
```

At this charge every ion could keep its nominal one. It started from PET-MAD's structure, slightly shaken. In 8 steps F fell by 0.05 eV, E0 ended at −453.9957 eV, and the largest force ended at 0.027 eV/Å. Its electrons are even in number, and this run had no unpaired spins. The relaxation and the second sampling of k took 6 min of wall time on 16 CPU cores.

Its atoms are Li 1 to 19, Na 20 to 24, Cl 25 to 56, K 57 to 59, Cu 60 to 62 and Ag 63 to 64. These are the relaxed atoms nearest to the defect, and any others that moved far.

| Atom | From the defect (Å) | Offset x, y, z (Å) | Moved (Å) |
|---|---|---|---|
| K57 (the defect's) | 0.00 | 0.00 0.00 0.00 | 0.48 |
| Cl52 | 2.84 | −0.51 −2.74 −0.53 | 0.55 |
| Cl39 | 2.85 | 0.92 2.64 −0.56 | 0.48 |
| Cl35 | 2.90 | −1.95 0.80 1.99 | 0.50 |
| Cl50 | 2.94 | −1.38 0.40 −2.57 | 0.08 |
| Cl56 | 2.97 | 2.29 −0.63 −1.79 | 0.06 |
| Cl33 | 3.00 | 1.36 −0.76 2.57 | 0.15 |
| K59 | 3.68 | 1.81 2.27 2.26 | 0.06 |
| Na22 | 3.75 | 3.53 −1.03 0.73 | 0.27 |
| K58 | 3.77 | −2.67 −2.18 1.53 | 0.06 |
| Li2 | 3.80 | −2.02 −2.08 −2.45 | 0.11 |
| Li7 | 3.83 | −0.71 2.90 −2.40 | 0.04 |
| Cu61 | 3.84 | −1.84 3.05 1.45 | 0.23 |
| Li4 | 3.88 | −3.59 1.02 −1.06 | 0.10 |

These pairs are much closer than any of their kind in the perfect crystal: K–K at 3.68 Å and K–K at 3.77 Å.

VASP's levels round the last filled one were these, in eV.

```
 k-point     1 :       0.2300    0.2700   -0.3750
  band No.  band energies     occupation
    172       2.0280      2.00000
    173       2.1207      2.00000
    174       2.1396      2.00000
    175       2.2518      2.00000
    176       2.4500      2.00000
    177       2.4825      2.00000
    178       5.8112      0.00000
    179       6.2427      0.00000
    180       6.5945      0.00000
    181       6.8159      0.00000
    182       6.9090      0.00000
    183       7.3340      0.00000
```

The mean potential at the atoms differs from the perfect cell's so that +0.033 eV is added to each, and the perfect cell's highest filled level, 2.663 eV, is taken away. The shares are from VASP's projections on the atoms.

| Band | Level (eV) | Filling | Atoms spanned | Largest shares |
|---|---|---|---|---|
| 177 | −0.15 | 1.00 | 1.6 | Cu60 79%, Cu61 5%, Cl42 3% |
| 178 | 3.18 | 0.00 | 15.3 | Ag64 16%, Ag63 14%, Cu60 5% |

E_defect − E_perfect = −453.9957 − (−455.8332) = 1.837 eV.

With the second sampling of k the same atoms gave this.

```
   1 F= -.45401404E+03 E0= -.45401404E+03  d E =-.368512E-33
```

There the difference is −454.0140 − (−455.8319) = 1.818 eV. The error bar is √(0.020² + 0.001²), which is rounded to 0.02 eV.

Against the pure elements, with E_F = 0, E_f = 1.837 − (−5.709) + (−10.538) = −2.99 ± 0.02 eV. It becomes −2.99 − (−3.25) + (0.04) = 0.30 eV when fixed by the rival phases.

##### Its transition levels

Only charge 0 counts as a state of its own, so no level is found.

#### The K-on-Ag antisite, on site Ag1

##### Charge 0

VASP printed this energy after each step of the relaxation, in eV, and then these last iterations.

```
   1 F= -.44335564E+03 E0= -.44335564E+03  d E =-.207452E-36
   1 F= -.44338394E+03 E0= -.44338394E+03  d E =-.443384E+03
   2 F= -.44338818E+03 E0= -.44338818E+03  d E =-.443388E+03
   3 F= -.44339221E+03 E0= -.44339221E+03  d E =-.443392E+03
   4 F= -.44339429E+03 E0= -.44339429E+03  d E =-.443394E+03
   1 F= -.44339489E+03 E0= -.44339489E+03  d E =-.320645E-24

       N       E                     dE             d eps       ncg     rms          rms(c)
...
DAV:   3    -0.443395218278E+03    0.78070E-01   -0.23012E-01   528   0.146E+00    0.776E-01
DAV:   4    -0.443396155152E+03   -0.93687E-03   -0.12595E-01   536   0.125E+00    0.623E-01
DAV:   5    -0.443396600352E+03   -0.44520E-03   -0.18497E-02   528   0.783E-01    0.549E-01
DAV:   6    -0.443395798514E+03    0.80184E-03   -0.17393E-03   512   0.255E-01    0.301E-01
DAV:   7    -0.443394972422E+03    0.82609E-03   -0.36916E-03   528   0.309E-01    0.138E-01
DAV:   8    -0.443394893189E+03    0.79233E-04   -0.69903E-04   328   0.201E-01
   1 F= -.44339489E+03 E0= -.44339489E+03  d E =-.320645E-24

  free  energy   TOTEN  =      -443.39489319 eV
  energy  without entropy=     -443.39489319  energy(sigma->0) =     -443.39489319
```

At this charge every ion could keep its nominal one. It started from PET-MAD's structure, slightly shaken. In 6 steps F fell by 0.04 eV, E0 ended at −443.3949 eV, and the largest force ended at 0.041 eV/Å. Its electrons are even in number, and this run had no unpaired spins. The relaxation and the second sampling of k took 7 min of wall time on 16 CPU cores.

Its atoms are Li 1 to 19, Na 20 to 24, Cl 25 to 56, K 57 to 59, Cu 60 to 63 and Ag 64. These are the relaxed atoms nearest to the defect, and any others that moved far.

| Atom | From the defect (Å) | Offset x, y, z (Å) | Moved (Å) |
|---|---|---|---|
| K57 (the defect's) | 0.00 | 0.00 0.00 0.00 | 0.07 |
| Cl45 | 2.88 | −1.61 0.49 −2.35 | 0.25 |
| Cl48 | 2.92 | −1.99 −0.05 2.14 | 0.25 |
| Cl43 | 2.93 | 2.31 −0.57 −1.71 | 0.17 |
| Cl38 | 2.97 | 1.66 −0.04 2.46 | 0.18 |
| Cl39 | 2.99 | −0.60 −2.90 −0.39 | 0.10 |
| Cl52 | 3.02 | 1.02 2.82 −0.30 | 0.07 |
| K58 | 3.59 | −1.31 2.92 1.63 | 0.07 |
| K59 | 3.75 | 0.47 −2.88 2.36 | 0.07 |
| Li7 | 3.80 | −2.08 −2.18 −2.31 | 0.05 |
| Na20 | 3.83 | 3.64 −0.94 0.74 | 0.04 |
| Cu60 | 3.86 | −3.46 1.24 −1.18 | 0.08 |
| Li2 | 3.87 | −0.64 3.00 −2.35 | 0.09 |
| Cu62 | 3.89 | −3.10 −1.88 1.41 | 0.09 |

These pairs are much closer than any of their kind in the perfect crystal: K–K at 3.59 Å and K–K at 3.75 Å.

VASP's levels round the last filled one were these, in eV.

```
 k-point     1 :       0.2300    0.2700   -0.3750
  band No.  band energies     occupation
    172       2.1033      2.00000
    173       2.1489      2.00000
    174       2.2706      2.00000
    175       2.4089      2.00000
    176       2.4797      2.00000
    177       2.5155      2.00000
    178       5.7356      0.00000
    179       6.3205      0.00000
    180       6.6661      0.00000
    181       6.8336      0.00000
    182       6.9228      0.00000
    183       7.3485      0.00000
```

The mean potential at the atoms differs from the perfect cell's so that +0.103 eV is added to each, and the perfect cell's highest filled level, 2.663 eV, is taken away. The shares are from VASP's projections on the atoms.

| Band | Level (eV) | Filling | Atoms spanned | Largest shares |
|---|---|---|---|---|
| 177 | −0.04 | 1.00 | 1.7 | Cu61 77%, Cu62 6%, Cl35 3% |
| 178 | 3.18 | 0.00 | 6.7 | Ag64 36%, Cl31 6%, Cu61 6% |

E_defect − E_perfect = −443.3949 − (−455.8332) = 12.438 eV.

With the second sampling of k the same atoms gave this.

```
   1 F= -.44341749E+03 E0= -.44341749E+03  d E =-.270527E-20
```

There the difference is −443.4175 − (−455.8319) = 12.414 eV. The error bar is √(0.024² + 0.001²), which is rounded to 0.03 eV.

Against the pure elements, with E_F = 0, E_f = 12.438 − (−5.709) + (−21.045) = −2.90 ± 0.03 eV. It becomes −2.90 − (−3.25) + (−0.02) = 0.33 eV when fixed by the rival phases.

##### Its transition levels

Only charge 0 counts as a state of its own, so no level is found.

#### The Na vacancy, on site Na2

##### Charge +1

VASP printed this energy after each step of the relaxation, in eV, and then these last iterations.

```
   1 F= -.45100844E+03 E0= -.45100698E+03  d E =-.291278E-02  mag=     1.9765
   1 F= -.45147626E+03 E0= -.45147558E+03  d E =-.451476E+03  mag=     2.0000
   2 F= -.45168032E+03 E0= -.45168014E+03  d E =-.451680E+03  mag=     2.0000
   3 F= -.45172511E+03 E0= -.45172501E+03  d E =-.451725E+03  mag=     2.0000
   4 F= -.45176065E+03 E0= -.45176060E+03  d E =-.451761E+03  mag=     2.0000
   5 F= -.45178054E+03 E0= -.45178050E+03  d E =-.451781E+03  mag=     2.0000
   6 F= -.45180955E+03 E0= -.45180954E+03  d E =-.451810E+03  mag=     2.0000
   7 F= -.45176143E+03 E0= -.45176143E+03  d E =-.451761E+03  mag=     2.0000
   8 F= -.45183277E+03 E0= -.45183276E+03  d E =-.451833E+03  mag=     2.0000
   9 F= -.45184457E+03 E0= -.45184457E+03  d E =-.451845E+03  mag=     2.0000
  10 F= -.45185670E+03 E0= -.45185670E+03  d E =-.451857E+03  mag=     2.0000
  11 F= -.45186676E+03 E0= -.45186676E+03  d E =-.451867E+03  mag=     2.0000
  12 F= -.45187486E+03 E0= -.45187486E+03  d E =-.451875E+03  mag=     2.0000
  13 F= -.45187987E+03 E0= -.45187987E+03  d E =-.451880E+03  mag=     2.0000
  14 F= -.45188196E+03 E0= -.45188195E+03  d E =-.451882E+03  mag=     2.0000
  15 F= -.45188471E+03 E0= -.45188471E+03  d E =-.451885E+03  mag=     2.0000
  16 F= -.45188611E+03 E0= -.45188611E+03  d E =-.451886E+03  mag=     2.0000
   1 F= -.45188724E+03 E0= -.45188724E+03  d E =-.499720E-05  mag=     2.0000
   1 F= -.45187714E+03 E0= -.45187714E+03  d E =-.190739E-05  mag=     2.0000
   1 F= -.45188888E+03 E0= -.45188887E+03  d E =-.380790E-05  mag=     2.0000

       N       E                     dE             d eps       ncg     rms          rms(c)
...
DAV:   8    -0.451884909563E+03   -0.12681E-01   -0.13212E-01  1160   0.246E+00    0.114E+00
DAV:   9    -0.451908005083E+03   -0.23096E-01   -0.31944E-01  1168   0.277E+00    0.467E+00
DAV:  10    -0.451871186289E+03    0.36819E-01   -0.48083E-01  1056   0.294E+00    0.267E+00
DAV:  11    -0.451884446553E+03   -0.13260E-01   -0.90629E-02  1064   0.134E+00    0.525E-01
DAV:  12    -0.451888841435E+03   -0.43949E-02   -0.38603E-03   944   0.424E-01    0.200E-01
DAV:  13    -0.451888875118E+03   -0.33682E-04   -0.96802E-04   664   0.199E-01
   1 F= -.45188888E+03 E0= -.45188887E+03  d E =-.380790E-05  mag=     2.0000

  free  energy   TOTEN  =      -451.88887512 eV
  energy  without entropy=     -451.88887131  energy(sigma->0) =     -451.88887321
```

It has 2 holes more than the nominal charges would give. It started from the perfect crystal's positions, with the bonds round one or two ions bent to hold the extra charge, slightly shaken. In 20 steps F fell by 0.88 eV, E0 ended at −451.8889 eV, and the largest force ended at 0.035 eV/Å. The cell's moment is 2.00 μB. The relaxation and the second sampling of k took 28 min of wall time on 16 CPU cores.

Its atoms are Li 1 to 19, Na 20 to 23, Cl 24 to 55, K 56 to 57, Cu 58 to 61 and Ag 62 to 63. These are the relaxed atoms nearest to the defect, and any others that moved far or hold much spin, with the moments that VASP found in their spheres.

| Atom | From the defect (Å) | Offset x, y, z (Å) | Moved (Å) | Moment (μB) |
|---|---|---|---|---|
| Cl43 | 2.66 | −0.56 −2.60 −0.05 | 0.15 | 0.03 |
| Cl30 | 2.71 | 0.52 2.65 0.24 | 0.09 | 0.00 |
| Cl24 | 2.84 | 1.42 −0.40 2.43 | 0.04 | 0.00 |
| Cl26 | 2.88 | −2.19 0.76 1.71 | 0.11 | 0.02 |
| Cl41 | 2.99 | −1.03 0.49 −2.76 | 0.29 | 0.05 |
| Cl47 | 3.02 | 2.42 −1.20 −1.35 | 0.15 | 0.02 |
| Li16 | 3.59 | 3.24 −1.07 1.13 | 0.09 | 0.00 |
| Cu60 | 3.62 | 1.11 −3.03 −1.64 | 0.23 | 0.27 |
| K56 | 3.63 | 2.76 1.81 −1.51 | 0.19 | 0.00 |
| Na20 | 3.63 | −1.93 −1.93 −2.39 | 0.08 | 0.00 |
| Cu61 | 3.65 | −3.46 1.13 −0.21 | 0.15 | 0.30 |
| Na22 | 3.65 | −2.72 −1.86 1.57 | 0.12 | 0.00 |
| Li18 | 3.71 | 1.97 2.11 2.34 | 0.15 | 0.00 |
| Li19 | 3.83 | −1.40 3.13 1.71 | 0.09 | 0.00 |
| Cu58 | 4.25 | 0.68 0.03 −4.20 | 0.27 | 0.39 |
| Cl34 | 5.73 | 1.07 −5.26 −2.01 | 0.44 | 0.07 |
| Cl55 | 6.23 | −2.11 3.44 −4.75 | 0.30 | 0.04 |
| Cu59 | 6.77 | −4.15 4.00 −3.55 | 0.44 | 0.41 |

VASP's levels round the last filled one were these, in eV.

```
 spin component 1
 k-point     1 :       0.2300    0.2700   -0.3750
  band No.  band energies     occupation
    171       0.8916      1.00000
    172       0.9524      1.00000
    173       0.9770      1.00000
    174       1.0113      1.00000
    175       1.1470      1.00000
    176       1.2217      1.00000
    177       5.3980      0.00000
    178       6.0243      0.00000
    179       6.3291      0.00000
    180       6.6350      0.00000
    181       6.7575      0.00000
    182       6.8171      0.00000
 spin component 2
 k-point     1 :       0.2300    0.2700   -0.3750
  band No.  band energies     occupation
    169       0.9578      1.00000
    170       1.1937      1.00000
    171       1.2120      1.00000
    172       1.2305      1.00000
    173       1.6765      1.00000
    174       1.7463      0.99997
    175       1.8594      0.00003
    176       1.9734      0.00000
    177       5.4169      0.00000
    178       6.0413      0.00000
    179       6.3938      0.00000
    180       6.6935      0.00000
```

The mean potential at the atoms differs from the perfect cell's so that +0.197 eV is added to each, and the perfect cell's highest filled level, 2.663 eV, is taken away. The shares are from VASP's projections on the atoms.

| Spin | Band | Level (eV) | Filling | Atoms spanned | Largest shares |
|---|---|---|---|---|---|
| up | 176 | −1.24 | 1.00 | 3.2 | Ag63 53%, Cl30 10%, Cl43 10% |
| up | 177 | 2.93 | 0.00 | 7.1 | Ag62 34%, Cu59 11%, Ag63 8% |
| down | 174 | −0.72 | 1.00 | 3.4 | Cu61 45%, Cu58 30%, Cl26 4% |
| down | 175 | −0.61 | 0.00 | 3.9 | Cu58 40%, Cu61 30%, Cu59 5% |

VASP's potentials at the atoms were these, in eV.

```
       1 -29.3228       2 -29.2727       3 -29.3355       4 -29.4797       5 -29.4640
       6 -29.3090       7 -29.2221       8 -29.4302       9 -29.4027      10 -29.2479
      11 -29.2242      12 -29.1381      13 -29.1190      14 -29.1184      15 -29.0446
      16 -29.4077      17 -29.3843      18 -29.3328      19 -29.1781      20 -51.1044
      21 -51.2463      22 -51.2235      23 -50.8572      24 -95.9287      25 -96.2669
      26 -96.2494      27 -96.2849      28 -96.3066      29 -96.1539      30 -96.1771
      31 -96.1516      32 -96.6363      33 -95.9790      34 -96.9722      35 -96.2245
      36 -96.2219      37 -96.8751      38 -96.5977      39 -96.1038      40 -96.6602
      41 -96.4099      42 -96.4971      43 -96.6462      44 -96.8243      45 -96.4711
      46 -96.4417      47 -96.6131      48 -96.1694      49 -96.4138      50 -96.1528
      51 -96.6253      52 -96.2531      53 -96.1738      54 -96.1639      55 -96.5592
      56 -14.0497      57 -14.1202      58 -74.2943      59 -74.3536      60 -73.6390
      61 -73.7346      62 -80.4013      63 -80.1261
```

Cu59, 6.8 Å away, lies 2.3 V from the far atoms' median, and its moment has gone from 0.00 to 0.41 μB, so it holds a carrier. So the alignment leaves out Cu59, Cl34, Cl38, Cl49, Cl51 and Cl55. Cu58, 4.3 Å away, lies 2.2 V from the far atoms' median, and its moment has gone from 0.00 to 0.39 μB, so it holds a carrier. So the alignment leaves out Cl44, Cl45 and Cl46.

The point-charge model gives +0.138 eV for the images. Beyond 4.89 Å the 29 remaining far atoms' potentials differ from the model's by +0.092 V, with a scatter of 0.118 V. So E_corr = 0.138 − (+1)(0.092) = +0.046 eV.

E_defect − E_perfect = −451.8889 − (−455.8332) = 3.944 eV.

With the second sampling of k the same atoms gave this.

```
   1 F= -.45186787E+03 E0= -.45186787E+03  d E =-.516176E-05  mag=     2.0000
```

There the difference is −451.8679 − (−455.8319) = 3.964 eV. The error bar is √(0.020² + 0.118² + 0.001²), which is rounded to 0.12 eV.

Against the pure elements, with E_F = 0, E_f = 3.944 + (0.046) + (−3.274) + (+1)(1.530) = 2.25 ± 0.12 eV. It becomes 2.25 + (−3.02) = −0.77 eV when fixed by the rival phases.

##### Charge 0

VASP printed this energy after each step of the relaxation, in eV, and then these last iterations.

```
   1 F= -.44957533E+03 E0= -.44957386E+03  d E =-.295446E-02  mag=     1.0000
   1 F= -.44975988E+03 E0= -.44975810E+03  d E =-.449760E+03  mag=     1.0000
   2 F= -.44950924E+03 E0= -.44950715E+03  d E =-.449509E+03  mag=     1.0000
   3 F= -.44979862E+03 E0= -.44979691E+03  d E =-.449799E+03  mag=     1.0000
   4 F= -.44980371E+03 E0= -.44980188E+03  d E =-.449804E+03  mag=     1.0000
   5 F= -.44962008E+03 E0= -.44961801E+03  d E =-.449620E+03  mag=     1.0000
   6 F= -.44979999E+03 E0= -.44979807E+03  d E =-.449800E+03  mag=     1.0000
   7 F= -.44981694E+03 E0= -.44981510E+03  d E =-.449817E+03  mag=     1.0000
   8 F= -.44973576E+03 E0= -.44973431E+03  d E =-.449736E+03  mag=     1.0000
   9 F= -.44982058E+03 E0= -.44981891E+03  d E =-.449821E+03  mag=     1.0000
  10 F= -.44982262E+03 E0= -.44982067E+03  d E =-.449823E+03  mag=     1.0000
  11 F= -.44953587E+03 E0= -.44953332E+03  d E =-.449536E+03  mag=     1.0000
  12 F= -.44816142E+03 E0= -.44815991E+03  d E =-.448161E+03  mag=     1.0000
  13 F= -.44942085E+03 E0= -.44941847E+03  d E =-.449421E+03  mag=     1.0000
  14 F= -.44957895E+03 E0= -.44957655E+03  d E =-.449579E+03  mag=     1.0000
   1 F= -.44958355E+03 E0= -.44958133E+03  d E =-.445645E-02  mag=     1.0000
   1 F= -.44983221E+03 E0= -.44983024E+03  d E =-.393587E-02  mag=     1.0000

       N       E                     dE             d eps       ncg     rms          rms(c)
DAV:   1    -0.449833097943E+03   -0.44983E+03   -0.12045E-02   448   0.187E-01    0.128E+00
DAV:   2    -0.449832055646E+03    0.10423E-02   -0.54059E-03   432   0.211E-01    0.391E-01
DAV:   3    -0.449832205286E+03   -0.14964E-03   -0.96065E-04   424   0.107E-01
   1 F= -.44983221E+03 E0= -.44983024E+03  d E =-.393587E-02  mag=     1.0000

  free  energy   TOTEN  =      -449.83220529 eV
  energy  without entropy=     -449.82826941  energy(sigma->0) =     -449.83023735
```

It has 1 hole more than the nominal charges would give. It started from PET-MAD's structure, with the bonds round one or two ions bent to hold the extra charge, slightly shaken. In 17 steps F fell by 0.26 eV, E0 ended at −449.8302 eV, and the largest force ended at 0.087 eV/Å. The cell's moment is 1.00 μB. The relaxation and the second sampling of k took 105 min of wall time on 16 CPU cores.

Its atoms are Li 1 to 19, Na 20 to 23, Cl 24 to 55, K 56 to 57, Cu 58 to 61 and Ag 62 to 63. These are the relaxed atoms nearest to the defect, and any others that moved far or hold much spin, with the moments that VASP found in their spheres.

| Atom | From the defect (Å) | Offset x, y, z (Å) | Moved (Å) | Moment (μB) |
|---|---|---|---|---|
| Cl43 | 2.63 | −0.60 −2.56 0.01 | 0.08 | 0.01 |
| Cl30 | 2.69 | 0.51 2.63 0.20 | 0.08 | 0.00 |
| Cl24 | 2.87 | 1.44 −0.39 2.45 | 0.06 | 0.00 |
| Cl26 | 2.93 | −2.22 0.76 1.76 | 0.14 | 0.01 |
| Cl41 | 3.00 | −0.94 0.48 −2.81 | 0.24 | 0.02 |
| Cl47 | 3.05 | 2.43 −1.26 −1.35 | 0.20 | 0.01 |
| Cu60 | 3.58 | 1.01 −3.01 −1.66 | 0.23 | 0.18 |
| Li16 | 3.59 | 3.25 −1.04 1.13 | 0.08 | 0.00 |
| K56 | 3.61 | 2.77 1.73 −1.54 | 0.21 | 0.00 |
| Na20 | 3.62 | −1.91 −1.91 −2.41 | 0.08 | 0.00 |
| Na22 | 3.67 | −2.75 −1.85 1.56 | 0.10 | 0.00 |
| Cu61 | 3.70 | −3.52 1.15 −0.15 | 0.09 | 0.14 |
| Li18 | 3.72 | 1.96 2.13 2.34 | 0.15 | 0.00 |
| Li19 | 3.80 | −1.43 3.11 1.64 | 0.04 | 0.00 |
| Cu58 | 4.35 | 0.73 0.15 −4.29 | 0.13 | 0.20 |
| Cu59 | 6.91 | −4.45 4.02 −3.43 | 0.12 | 0.24 |

VASP's levels round the last filled one were these, in eV.

```
 spin component 1
 k-point     1 :       0.2300    0.2700   -0.3750
  band No.  band energies     occupation
    171       1.3936      1.00000
    172       1.4303      1.00000
    173       1.4660      1.00000
    174       1.5327      1.00000
    175       1.5720      1.00000
    176       1.6893      1.00000
    177       5.3954      0.00000
    178       6.0448      0.00000
    179       6.4337      0.00000
    180       6.7123      0.00000
    181       6.8115      0.00000
    182       6.9277      0.00000
 spin component 2
 k-point     1 :       0.2300    0.2700   -0.3750
  band No.  band energies     occupation
    170       1.5236      1.00000
    171       1.5607      1.00000
    172       1.6550      1.00000
    173       1.9541      1.00000
    174       2.0525      1.00000
    175       2.1240      0.92666
    176       2.1650      0.07334
    177       5.4053      0.00000
    178       6.0526      0.00000
    179       6.4719      0.00000
    180       6.7444      0.00000
    181       6.8398      0.00000
```

The mean potential at the atoms differs from the perfect cell's so that +0.156 eV is added to each, and the perfect cell's highest filled level, 2.663 eV, is taken away. The shares are from VASP's projections on the atoms.

| Spin | Band | Level (eV) | Filling | Atoms spanned | Largest shares |
|---|---|---|---|---|---|
| up | 176 | −0.82 | 1.00 | 2.2 | Cu61 67%, Cl26 6%, Cl32 4% |
| up | 177 | 2.89 | 0.00 | 6.5 | Ag62 36%, Cu59 10%, Ag63 7% |
| down | 175 | −0.38 | 0.93 | 4.9 | Cu58 34%, Cu59 21%, Cu61 20% |
| down | 176 | −0.34 | 0.07 | 6 | Cu59 25%, Cu60 20%, Cu58 20% |

E_defect − E_perfect = −449.8302 − (−455.8332) = 6.003 eV.

With the second sampling of k the same atoms gave this.

```
   1 F= -.44982662E+03 E0= -.44982540E+03  d E =-.243550E-02  mag=     1.0000
```

There the difference is −449.8254 − (−455.8319) = 6.006 eV. The error bar is √(0.004² + 0.010²), which is rounded to 0.01 eV.

Against the pure elements, with E_F = 0, E_f = 6.003 + (−3.274) = 2.73 ± 0.01 eV. It becomes 2.73 + (−3.02) = −0.29 eV when fixed by the rival phases.

##### Charge −1

VASP printed this energy after each step of the relaxation, in eV, and then these last iterations.

```
   1 F= -.44720142E+03 E0= -.44720142E+03  d E =-.295109E-28
   1 F= -.44735856E+03 E0= -.44735856E+03  d E =-.447359E+03
   2 F= -.44742716E+03 E0= -.44742716E+03  d E =-.447427E+03
   3 F= -.44744615E+03 E0= -.44744615E+03  d E =-.447446E+03
   4 F= -.44746740E+03 E0= -.44746740E+03  d E =-.447467E+03
   5 F= -.44747246E+03 E0= -.44747246E+03  d E =-.447472E+03
   6 F= -.44747739E+03 E0= -.44747739E+03  d E =-.447477E+03
   7 F= -.44748204E+03 E0= -.44748204E+03  d E =-.447482E+03
   8 F= -.44748413E+03 E0= -.44748413E+03  d E =-.447484E+03
   9 F= -.44748520E+03 E0= -.44748520E+03  d E =-.447485E+03
  10 F= -.44748586E+03 E0= -.44748586E+03  d E =-.447486E+03
   1 F= -.44748634E+03 E0= -.44748634E+03  d E =-.311333E-15

       N       E                     dE             d eps       ncg     rms          rms(c)
DAV:   1    -0.447518779051E+03   -0.44752E+03   -0.14921E+00   408   0.282E+00    0.243E+00
DAV:   2    -0.447496628221E+03    0.22151E-01   -0.11663E-01   516   0.126E+00    0.743E-01
DAV:   3    -0.447486115560E+03    0.10513E-01   -0.37580E-02   544   0.731E-01    0.247E-01
DAV:   4    -0.447486385547E+03   -0.26999E-03   -0.15175E-02   528   0.547E-01    0.248E-01
DAV:   5    -0.447486403991E+03   -0.18444E-04   -0.14696E-03   360   0.315E-01    0.174E-01
DAV:   6    -0.447486335159E+03    0.68832E-04   -0.43259E-04   320   0.730E-02
   1 F= -.44748634E+03 E0= -.44748634E+03  d E =-.311333E-15

  free  energy   TOTEN  =      -447.48633516 eV
  energy  without entropy=     -447.48633516  energy(sigma->0) =     -447.48633516
```

At this charge every ion could keep its nominal one. It started from the perfect crystal's positions, slightly shaken. In 12 steps F fell by 0.28 eV, E0 ended at −447.4863 eV, and the largest force ended at 0.016 eV/Å. Its electrons are even in number, and this run had no unpaired spins. The relaxation and the second sampling of k took 10 min of wall time on 16 CPU cores.

Its atoms are Li 1 to 19, Na 20 to 23, Cl 24 to 55, K 56 to 57, Cu 58 to 61 and Ag 62 to 63. These are the relaxed atoms nearest to the defect, and any others that moved far.

| Atom | From the defect (Å) | Offset x, y, z (Å) | Moved (Å) |
|---|---|---|---|
| Cl43 | 2.61 | −0.60 −2.54 0.04 | 0.08 |
| Cl30 | 2.66 | 0.52 2.60 0.21 | 0.05 |
| Cl24 | 2.86 | 1.43 −0.39 2.45 | 0.05 |
| Cl26 | 2.95 | −2.22 0.76 1.80 | 0.15 |
| Cl41 | 3.00 | −0.89 0.46 −2.82 | 0.22 |
| Cl47 | 3.07 | 2.48 −1.27 −1.29 | 0.20 |
| Li16 | 3.57 | 3.24 −1.04 1.11 | 0.10 |
| Cu60 | 3.58 | 1.05 −2.96 −1.71 | 0.16 |
| Na20 | 3.58 | −1.89 −1.91 −2.37 | 0.12 |
| K56 | 3.63 | 2.79 1.73 −1.56 | 0.19 |
| Na22 | 3.64 | −2.74 −1.86 1.52 | 0.11 |
| Cu61 | 3.71 | −3.53 1.15 −0.15 | 0.08 |
| Li18 | 3.71 | 1.95 2.12 2.34 | 0.16 |
| Li11 | 3.77 | 0.65 −2.87 2.35 | 0.15 |

VASP's levels round the last filled one were these, in eV.

```
 k-point     1 :       0.2300    0.2700   -0.3750
  band No.  band energies     occupation
    171       2.1696      2.00000
    172       2.2019      2.00000
    173       2.3713      2.00000
    174       2.4921      2.00000
    175       2.4984      2.00000
    176       2.5801      2.00000
    177       5.4105      0.00000
    178       6.0501      0.00000
    179       6.5574      0.00000
    180       6.7944      0.00000
    181       6.8609      0.00000
    182       7.0156      0.00000
```

The mean potential at the atoms differs from the perfect cell's so that +0.117 eV is added to each, and the perfect cell's highest filled level, 2.663 eV, is taken away. The shares are from VASP's projections on the atoms.

| Band | Level (eV) | Filling | Atoms spanned | Largest shares |
|---|---|---|---|---|
| 176 | 0.03 | 1.00 | 2.8 | Cu59 42%, Cu60 41%, Cl34 4% |
| 177 | 2.86 | 0.00 | 6.1 | Ag62 37%, Cu59 9%, Ag63 6% |

VASP's potentials at the atoms were these, in eV.

```
       1 -29.4051       2 -29.3692       3 -29.2513       4 -29.3045       5 -29.5965
       6 -29.3778       7 -29.2872       8 -29.5543       9 -29.6244      10 -29.4154
      11 -29.3724      12 -29.3424      13 -29.3200      14 -29.2744      15 -29.2034
      16 -29.5588      17 -29.6479      18 -29.4938      19 -29.3192      20 -51.2104
      21 -51.4096      22 -51.3037      23 -51.0513      24 -96.1505      25 -96.3825
      26 -96.2008      27 -96.3675      28 -96.3990      29 -96.3009      30 -96.2354
      31 -96.2856      32 -96.5445      33 -96.0840      34 -96.6255      35 -96.3428
      36 -96.3464      37 -96.7144      38 -96.3222      39 -96.2565      40 -96.3799
      41 -96.2044      42 -96.5136      43 -96.3966      44 -96.8171      45 -96.2805
      46 -96.4800      47 -96.4877      48 -96.3267      49 -96.4544      50 -96.2382
      51 -96.3837      52 -96.3673      53 -96.3135      54 -96.3113      55 -96.1198
      56 -14.1455      57 -14.1800      58 -72.2149      59 -72.1513      60 -72.0911
      61 -72.2792      62 -80.2948      63 -80.0718
```

The point-charge model gives +0.138 eV for the images. Beyond 4.89 Å the 38 far atoms' potentials differ from the model's by +0.094 V, with a scatter of 0.038 V. So E_corr = 0.138 − (−1)(0.094) = +0.232 eV.

E_defect − E_perfect = −447.4863 − (−455.8332) = 8.347 eV.

With the second sampling of k the same atoms gave this.

```
   1 F= -.44748317E+03 E0= -.44748317E+03  d E =-.789938E-27
```

There the difference is −447.4832 − (−455.8319) = 8.349 eV. The error bar is √(0.002² + 0.038² + 0.001²), which is rounded to 0.04 eV.

Against the pure elements, with E_F = 0, E_f = 8.347 + (0.232) + (−3.274) + (−1)(1.530) = 3.77 ± 0.04 eV. It becomes 3.77 + (−3.02) = 0.76 eV when fixed by the rival phases.

##### Its transition levels

Its lowest states cross where E_F = (2.73 − (2.25))/1 = 0.48 eV, from +1 to 0 and E_F = (3.77 − (2.73))/1 = 1.05 eV, from 0 to −1.

#### The Na interstitial, from void 1

##### Charge +1

VASP printed this energy after each step of the relaxation, in eV, and then these last iterations.

```
   1 F= -.46328656E+03 E0= -.46328656E+03  d E =-.126270E-19
   1 F= -.46341692E+03 E0= -.46341692E+03  d E =-.463417E+03
   2 F= -.46347812E+03 E0= -.46347812E+03  d E =-.463478E+03
   3 F= -.46350456E+03 E0= -.46350456E+03  d E =-.463505E+03
   4 F= -.46355074E+03 E0= -.46355074E+03  d E =-.463551E+03
   5 F= -.46357185E+03 E0= -.46357185E+03  d E =-.463572E+03
   6 F= -.46359267E+03 E0= -.46359267E+03  d E =-.463593E+03
   7 F= -.46362823E+03 E0= -.46362823E+03  d E =-.463628E+03
   8 F= -.46365206E+03 E0= -.46365206E+03  d E =-.463652E+03
   9 F= -.46370528E+03 E0= -.46370528E+03  d E =-.463705E+03
  10 F= -.46376325E+03 E0= -.46376325E+03  d E =-.463763E+03
  11 F= -.46381991E+03 E0= -.46381991E+03  d E =-.463820E+03
  12 F= -.46388057E+03 E0= -.46388057E+03  d E =-.463881E+03
  13 F= -.46389456E+03 E0= -.46389456E+03  d E =-.463895E+03
  14 F= -.46395309E+03 E0= -.46395309E+03  d E =-.463953E+03
  15 F= -.46397495E+03 E0= -.46397495E+03  d E =-.463975E+03
  16 F= -.46399334E+03 E0= -.46399334E+03  d E =-.463993E+03
  17 F= -.46400043E+03 E0= -.46400043E+03  d E =-.464000E+03
  18 F= -.46401538E+03 E0= -.46401538E+03  d E =-.464015E+03
  19 F= -.46402331E+03 E0= -.46402331E+03  d E =-.464023E+03
  20 F= -.46402654E+03 E0= -.46402654E+03  d E =-.464027E+03
  21 F= -.46403047E+03 E0= -.46403047E+03  d E =-.464030E+03
  22 F= -.46403208E+03 E0= -.46403208E+03  d E =-.464032E+03
   1 F= -.46403383E+03 E0= -.46403383E+03  d E =-.645272E-14

       N       E                     dE             d eps       ncg     rms          rms(c)
DAV:   1    -0.464091137596E+03   -0.46409E+03   -0.47103E+00   456   0.504E+00    0.340E+00
DAV:   2    -0.464047398153E+03    0.43739E-01   -0.24875E-01   532   0.260E+00    0.111E+00
DAV:   3    -0.464032817137E+03    0.14581E-01   -0.84427E-02   584   0.144E+00    0.414E-01
DAV:   4    -0.464033862185E+03   -0.10450E-02   -0.28713E-02   568   0.126E+00    0.380E-01
DAV:   5    -0.464033909023E+03   -0.46838E-04   -0.47322E-03   544   0.623E-01    0.249E-01
DAV:   6    -0.464033828845E+03    0.80178E-04   -0.59818E-04   304   0.107E-01
   1 F= -.46403383E+03 E0= -.46403383E+03  d E =-.645272E-14

  free  energy   TOTEN  =      -464.03382885 eV
  energy  without entropy=     -464.03382885  energy(sigma->0) =     -464.03382885
```

At this charge every ion could keep its nominal one. It started from PET-MAD's structure, slightly shaken. In 24 steps F fell by 0.75 eV, E0 ended at −464.0338 eV, and the largest force ended at 0.045 eV/Å. Its electrons are even in number, and this run had no unpaired spins. The relaxation and the second sampling of k took 14 min of wall time on 16 CPU cores.

Its atoms are Li 1 to 19, Na 20 to 25, Cl 26 to 57, K 58 to 59, Cu 60 to 63 and Ag 64 to 65. These are the relaxed atoms nearest to the defect, and any others that moved far.

| Atom | From the defect (Å) | Offset x, y, z (Å) | Moved (Å) |
|---|---|---|---|
| Na25 (the defect's) | 0.00 | 0.00 0.00 0.00 |  |
| Cl32 | 2.59 | −0.80 −2.45 0.19 | 0.09 |
| Cl45 | 2.61 | 0.53 2.55 0.15 | 0.25 |
| Cl31 | 2.79 | 1.43 −0.40 2.36 | 0.05 |
| Cl41 | 2.83 | −2.17 0.50 1.75 | 0.06 |
| Cl38 | 2.86 | −1.25 0.46 −2.53 | 0.09 |
| Cl36 | 2.99 | 2.24 −0.40 −1.94 | 0.49 |
| Ag65 | 3.40 | 2.74 1.75 −0.97 | 3.32 |
| Li19 | 3.75 | −2.78 −1.89 1.66 | 0.05 |
| Li18 | 3.78 | 0.65 −2.84 2.42 | 0.08 |
| Na22 | 3.79 | −2.23 −2.01 −2.31 | 0.13 |
| Na23 | 3.85 | −1.49 3.12 1.70 | 0.18 |
| K58 | 3.87 | 1.61 −3.16 −1.57 | 0.06 |
| Li13 | 3.88 | −0.75 0.19 3.80 | 0.09 |
| Cu62 | 5.68 | 3.37 3.27 −3.18 | 1.93 |

These pairs are much closer than any of their kind in the perfect crystal: Cu–Cu at 2.59 Å, Cu–Ag at 2.72 Å and Cu–Ag at 2.75 Å.

VASP's levels round the last filled one were these, in eV.

```
 k-point     1 :       0.2300    0.2700   -0.3750
  band No.  band energies     occupation
    177       2.2060      2.00000
    178       2.2126      2.00000
    179       2.4610      2.00000
    180       2.5473      2.00000
    181       2.5936      2.00000
    182       2.7943      2.00000
    183       5.1362      0.00000
    184       6.0411      0.00000
    185       6.2749      0.00000
    186       6.7226      0.00000
    187       6.9613      0.00000
    188       7.2799      0.00000
```

The mean potential at the atoms differs from the perfect cell's so that −0.083 eV is added to each, and the perfect cell's highest filled level, 2.663 eV, is taken away. The shares are from VASP's projections on the atoms.

| Band | Level (eV) | Filling | Atoms spanned | Largest shares |
|---|---|---|---|---|
| 182 | 0.05 | 1.00 | 1.4 | Cu61 84%, Cl53 3%, Cl40 3% |
| 183 | 2.39 | 0.00 | 7.3 | Ag64 31%, Cu62 13%, Cl49 8% |

VASP's potentials at the atoms were these, in eV.

```
       1 -29.1332       2 -29.0728       3 -28.9128       4 -28.8666       5 -29.1844
       6 -29.1823       7 -28.9974       8 -29.0315       9 -29.2245      10 -29.1687
      11 -29.1167      12 -29.0821      13 -28.9738      14 -29.0248      15 -28.9937
      16 -29.3185      17 -29.2980      18 -29.1670      19 -29.0737      20 -50.9528
      21 -50.9875      22 -51.0308      23 -50.9253      24 -50.7065      25 -51.0581
      26 -96.0977      27 -96.0737      28 -96.1958      29 -96.0078      30 -96.2222
      31 -96.0716      32 -95.9786      33 -96.0562      34 -96.2631      35 -96.2130
      36 -96.4197      37 -96.1276      38 -95.9904      39 -96.6113      40 -96.5000
      41 -95.9472      42 -96.3148      43 -96.1669      44 -96.2456      45 -96.2200
      46 -96.8236      47 -96.0662      48 -96.2137      49 -96.9814      50 -96.0491
      51 -96.2579      52 -95.9936      53 -96.1449      54 -96.0474      55 -96.0432
      56 -96.1204      57 -95.9379      58 -13.6956      59 -13.9380      60 -72.2351
      61 -71.8519      62 -73.0178      63 -72.1139      64 -80.2893      65 -80.3607
```

The point-charge model gives +0.138 eV for the images. Beyond 4.89 Å the 40 far atoms' potentials differ from the model's by −0.005 V, with a scatter of 0.222 V. So E_corr = 0.138 − (+1)(−0.005) = +0.144 eV.

E_defect − E_perfect = −464.0338 − (−455.8332) = −8.201 eV.

With the second sampling of k the same atoms gave this.

```
   1 F= -.46402974E+03 E0= -.46402974E+03  d E =-.143845E-14
```

There the difference is −464.0297 − (−455.8319) = −8.198 eV. The error bar is √(0.003² + 0.222² + 0.003²), which is rounded to 0.22 eV.

Against the pure elements, with E_F = 0, E_f = −8.201 + (0.144) − (−3.274) + (+1)(1.530) = −3.25 ± 0.22 eV. It becomes −3.25 − (−3.02) = −0.24 eV when fixed by the rival phases.

Another start, from the atoms of charge 0, ended at nearly the same energy, in 20 min of wall time on 16 CPU cores.

```
1 F= -.46403017E+03 E0= -.46403017E+03  d E =-.204823E-29
```

##### Charge 0, from the atoms of charge +1

VASP printed this energy after each step of the relaxation, in eV, and then these last iterations.

```
   1 F= -.45874501E+03 E0= -.45874501E+03  d E =-.407546E-17  mag=     1.0000
   1 F= -.45914423E+03 E0= -.45914423E+03  d E =-.459144E+03  mag=     1.0000
   2 F= -.45947108E+03 E0= -.45947108E+03  d E =-.459471E+03  mag=     1.0001
   3 F= -.45952053E+03 E0= -.45952053E+03  d E =-.459521E+03  mag=     1.0000
   4 F= -.45958753E+03 E0= -.45958753E+03  d E =-.459588E+03  mag=     1.0000
   5 F= -.45960579E+03 E0= -.45960579E+03  d E =-.459606E+03  mag=     1.0000
   6 F= -.45961894E+03 E0= -.45961894E+03  d E =-.459619E+03  mag=     1.0000
   7 F= -.45963003E+03 E0= -.45963003E+03  d E =-.459630E+03  mag=     1.0000
   8 F= -.45963926E+03 E0= -.45963926E+03  d E =-.459639E+03  mag=     1.0000
   9 F= -.45964884E+03 E0= -.45964884E+03  d E =-.459649E+03  mag=     1.0000
  10 F= -.45966055E+03 E0= -.45966055E+03  d E =-.459661E+03  mag=     1.0000
  11 F= -.45966832E+03 E0= -.45966832E+03  d E =-.459668E+03  mag=     1.0000
  12 F= -.45967827E+03 E0= -.45967827E+03  d E =-.459678E+03  mag=     1.0000
  13 F= -.45968110E+03 E0= -.45968110E+03  d E =-.459681E+03  mag=     1.0000
  14 F= -.45969780E+03 E0= -.45969780E+03  d E =-.459698E+03  mag=     1.0000
  15 F= -.45970134E+03 E0= -.45970134E+03  d E =-.459701E+03  mag=     1.0000
  16 F= -.45971473E+03 E0= -.45971473E+03  d E =-.459715E+03  mag=     1.0000
  17 F= -.45968668E+03 E0= -.45968668E+03  d E =-.459687E+03  mag=     1.0000
  18 F= -.45972997E+03 E0= -.45972997E+03  d E =-.459730E+03  mag=     1.0000
  19 F= -.45973111E+03 E0= -.45973111E+03  d E =-.459731E+03  mag=     1.0000
  20 F= -.45973574E+03 E0= -.45973574E+03  d E =-.459736E+03  mag=     1.0000
  21 F= -.45969245E+03 E0= -.45969245E+03  d E =-.459692E+03  mag=     1.0000
  22 F= -.45974212E+03 E0= -.45974212E+03  d E =-.459742E+03  mag=     1.0000
  23 F= -.45974617E+03 E0= -.45974617E+03  d E =-.459746E+03  mag=     1.0000
  24 F= -.45971121E+03 E0= -.45971121E+03  d E =-.459711E+03  mag=     1.0000
  25 F= -.45975334E+03 E0= -.45975334E+03  d E =-.459753E+03  mag=     1.0000
  26 F= -.45975609E+03 E0= -.45975609E+03  d E =-.459756E+03  mag=     1.0000
   1 F= -.45975784E+03 E0= -.45975784E+03  d E =-.213301E-30  mag=     1.0000

       N       E                     dE             d eps       ncg     rms          rms(c)
...
DAV:   3    -0.459757471086E+03    0.37591E-01   -0.12635E-01  1128   0.130E+00    0.537E-01
DAV:   4    -0.459758717414E+03   -0.12463E-02   -0.57230E-02  1128   0.119E+00    0.515E-01
DAV:   5    -0.459758647005E+03    0.70409E-04   -0.93730E-03  1056   0.853E-01    0.397E-01
DAV:   6    -0.459758281655E+03    0.36535E-03   -0.13020E-03   584   0.306E-01    0.200E-01
DAV:   7    -0.459757924644E+03    0.35701E-03   -0.25772E-03  1016   0.303E-01    0.861E-02
DAV:   8    -0.459757841888E+03    0.82757E-04   -0.34286E-04   560   0.175E-01
   1 F= -.45975784E+03 E0= -.45975784E+03  d E =-.213301E-30  mag=     1.0000

  free  energy   TOTEN  =      -459.75784189 eV
  energy  without entropy=     -459.75784189  energy(sigma->0) =     -459.75784189
```

It has 1 electron more than the nominal charges would give. It started from an earlier relaxed structure of charge +1, whose atoms had ended in other places. In 28 steps F fell by 1.01 eV, E0 ended at −459.7578 eV, and the largest force ended at 0.076 eV/Å. The cell's moment is 1.00 μB. The relaxation and the second sampling of k took 27 min of wall time on 16 CPU cores.

Its atoms are Li 1 to 19, Na 20 to 25, Cl 26 to 57, K 58 to 59, Cu 60 to 63 and Ag 64 to 65. These are the relaxed atoms nearest to the defect, and any others that moved far or hold much spin, with the moments that VASP found in their spheres.

| Atom | From the defect (Å) | Offset x, y, z (Å) | Moved (Å) | Moment (μB) |
|---|---|---|---|---|
| Na25 (the defect's) | 0.00 | 0.00 0.00 0.00 |  | 0.00 |
| Cl32 | 2.58 | −0.74 −2.46 0.24 | 0.13 | 0.00 |
| Cl45 | 2.60 | 0.58 2.53 0.18 | 0.31 | 0.00 |
| Cl41 | 2.79 | −2.11 0.54 1.74 | 0.05 | 0.00 |
| Cl31 | 2.79 | 1.43 −0.42 2.36 | 0.12 | 0.00 |
| Cl38 | 2.83 | −1.23 0.48 −2.51 | 0.13 | 0.00 |
| Cl36 | 2.87 | 2.17 −0.46 −1.81 | 0.54 | 0.00 |
| Ag65 | 3.41 | 2.79 1.72 −0.94 | 3.26 | 0.00 |
| Li19 | 3.71 | −2.74 −1.86 1.66 | 0.07 | 0.00 |
| Li18 | 3.78 | 0.67 −2.82 2.43 | 0.14 | 0.00 |
| Na22 | 3.82 | −2.20 −2.05 −2.36 | 0.14 | 0.00 |
| Na23 | 3.87 | −1.47 3.18 1.63 | 0.20 | 0.00 |
| Li13 | 3.88 | −0.66 0.19 3.82 | 0.11 | 0.00 |
| Li11 | 3.90 | 2.11 2.09 2.53 | 0.12 | 0.00 |
| Cl49 | 5.57 | 3.84 3.97 −0.70 | 0.56 | 0.05 |
| Cu62 | 5.62 | 3.60 2.97 −3.12 | 1.79 | 0.11 |
| Li16 | 6.26 | 2.11 −5.73 1.39 | 0.38 | 0.00 |
| Cu60 | 6.32 | 0.21 −4.89 −4.00 | 0.73 | 0.17 |
| Ag64 | 6.92 | −4.13 4.39 −3.41 | 0.46 | 0.14 |
| Cl46 | 7.62 | 4.14 −1.06 6.31 | 0.56 | 0.09 |

These pairs are much closer than any of their kind in the perfect crystal: Cu–Cu at 2.41 Å, Cu–Ag at 2.50 Å, Cu–Ag at 2.64 Å and Li–Cu at 2.80 Å.

VASP's levels round the last filled one were these, in eV.

```
 spin component 1
 k-point     1 :       0.2300    0.2700   -0.3750
  band No.  band energies     occupation
    178       2.0939      1.00000
    179       2.2657      1.00000
    180       2.3018      1.00000
    181       2.4752      1.00000
    182       2.6284      1.00000
    183       3.5488      1.00000
    184       5.6780      0.00000
    185       6.1176      0.00000
    186       6.6024      0.00000
    187       6.9131      0.00000
    188       7.2096      0.00000
    189       7.4591      0.00000
 spin component 2
 k-point     1 :       0.2300    0.2700   -0.3750
  band No.  band energies     occupation
    177       2.0839      1.00000
    178       2.1627      1.00000
    179       2.2871      1.00000
    180       2.4362      1.00000
    181       2.4944      1.00000
    182       2.6491      1.00000
    183       4.1073      0.00000
    184       5.7287      0.00000
    185       6.2712      0.00000
    186       6.6783      0.00000
    187       7.0178      0.00000
    188       7.2430      0.00000
```

The mean potential at the atoms differs from the perfect cell's so that −0.082 eV is added to each, and the perfect cell's highest filled level, 2.663 eV, is taken away. The shares are from VASP's projections on the atoms.

| Spin | Band | Level (eV) | Filling | Atoms spanned | Largest shares |
|---|---|---|---|---|---|
| up | 183 | 0.80 | 1.00 | 6.7 | Cu60 24%, Ag64 20%, Cu62 17% |
| up | 184 | 2.93 | 0.00 | 5.7 | Ag65 36%, Cu62 15%, Cl49 9% |
| down | 182 | −0.10 | 1.00 | 1.7 | Cu61 76%, Cu60 3%, Cu63 3% |
| down | 183 | 1.36 | 0.00 | 6.5 | Cu60 24%, Ag64 22%, Cu62 17% |

E_defect − E_perfect = −459.7578 − (−455.8332) = −3.925 eV.

With the second sampling of k the same atoms gave this.

```
   1 F= -.45974189E+03 E0= -.45974189E+03  d E =-.181778E-13  mag=     1.0000
```

There the difference is −459.7419 − (−455.8319) = −3.910 eV. The error bar is √(0.015² + 0.002²), which is rounded to 0.02 eV.

Against the pure elements, with E_F = 0, E_f = −3.925 − (−3.274) = −0.65 ± 0.02 eV. It becomes −0.65 − (−3.02) = 2.36 eV when fixed by the rival phases.

##### Charge 0, another start

VASP printed this energy after each step of the relaxation, in eV, and then these last iterations.

```
   1 F= -.45780495E+03 E0= -.45780495E+03  d E =-.108137E-14  mag=     1.0001
   1 F= -.45819736E+03 E0= -.45819736E+03  d E =-.458197E+03  mag=     1.0000
   2 F= -.45840668E+03 E0= -.45840668E+03  d E =-.458407E+03  mag=     1.0000
   3 F= -.45851248E+03 E0= -.45851248E+03  d E =-.458512E+03  mag=     1.0000
   4 F= -.45856899E+03 E0= -.45856899E+03  d E =-.458569E+03  mag=     1.0000
   5 F= -.45860985E+03 E0= -.45860985E+03  d E =-.458610E+03  mag=     1.0000
   6 F= -.45862184E+03 E0= -.45862184E+03  d E =-.458622E+03  mag=     1.0000
   7 F= -.45863550E+03 E0= -.45863550E+03  d E =-.458635E+03  mag=     1.0000
   8 F= -.45865303E+03 E0= -.45865303E+03  d E =-.458653E+03  mag=     1.0000
   9 F= -.45866382E+03 E0= -.45866382E+03  d E =-.458664E+03  mag=     1.0000
  10 F= -.45868182E+03 E0= -.45868182E+03  d E =-.458682E+03  mag=     1.0000
  11 F= -.45868070E+03 E0= -.45868070E+03  d E =-.458681E+03  mag=     1.0000
  12 F= -.45870147E+03 E0= -.45870147E+03  d E =-.458701E+03  mag=     1.0000
  13 F= -.45870794E+03 E0= -.45870794E+03  d E =-.458708E+03  mag=     1.0000
  14 F= -.45871674E+03 E0= -.45871674E+03  d E =-.458717E+03  mag=     1.0000
  15 F= -.45872226E+03 E0= -.45872226E+03  d E =-.458722E+03  mag=     1.0000
  16 F= -.45872476E+03 E0= -.45872476E+03  d E =-.458725E+03  mag=     1.0000
  17 F= -.45872756E+03 E0= -.45872756E+03  d E =-.458728E+03  mag=     1.0000
  18 F= -.45872965E+03 E0= -.45872965E+03  d E =-.458730E+03  mag=     1.0000
   1 F= -.45873125E+03 E0= -.45873125E+03  d E =-.123896E-29  mag=     1.0000

       N       E                     dE             d eps       ncg     rms          rms(c)
...
DAV:   3    -0.458727750130E+03    0.78502E-01   -0.29542E-01  1072   0.179E+00    0.860E-01
DAV:   4    -0.458732124689E+03   -0.43746E-02   -0.10993E-01  1104   0.116E+00    0.768E-01
DAV:   5    -0.458732684036E+03   -0.55935E-03   -0.11521E-02  1080   0.683E-01    0.535E-01
DAV:   6    -0.458731917908E+03    0.76613E-03   -0.15726E-03  1008   0.278E-01    0.255E-01
DAV:   7    -0.458731304758E+03    0.61315E-03   -0.27525E-03  1016   0.178E-01    0.107E-01
DAV:   8    -0.458731253990E+03    0.50768E-04   -0.58742E-04   664   0.130E-01
   1 F= -.45873125E+03 E0= -.45873125E+03  d E =-.123896E-29  mag=     1.0000

  free  energy   TOTEN  =      -458.73125399 eV
  energy  without entropy=     -458.73125399  energy(sigma->0) =     -458.73125399
```

It has 1 electron more than the nominal charges would give. It started from PET-MAD's structure, with the bonds round one or two ions bent to hold the extra charge, slightly shaken. In 20 steps F fell by 0.93 eV, E0 ended at −458.7312 eV, and the largest force ended at 0.057 eV/Å. The cell's moment is 1.00 μB. The relaxation and the second sampling of k took 16 min of wall time on 16 CPU cores.

Its atoms are Li 1 to 19, Na 20 to 25, Cl 26 to 57, K 58 to 59, Cu 60 to 63 and Ag 64 to 65. These are the relaxed atoms nearest to the defect, and any others that moved far or hold much spin, with the moments that VASP found in their spheres.

| Atom | From the defect (Å) | Offset x, y, z (Å) | Moved (Å) | Moment (μB) |
|---|---|---|---|---|
| Na25 (the defect's) | 0.00 | 0.00 0.00 0.00 |  | 0.01 |
| Cl32 | 2.58 | −0.57 −2.52 0.12 | 0.06 | 0.00 |
| Cl45 | 2.64 | 0.70 2.54 0.06 | 0.30 | 0.03 |
| Cl41 | 2.66 | −2.00 0.45 1.69 | 0.07 | 0.00 |
| Cl38 | 2.79 | −1.01 0.41 −2.57 | 0.11 | 0.00 |
| Ag65 | 2.86 | 2.74 0.78 −0.18 | 2.63 | 0.24 |
| Cl31 | 2.94 | 1.61 −0.42 2.43 | 0.13 | 0.03 |
| Li19 | 3.61 | −2.56 −1.98 1.59 | 0.06 | 0.00 |
| Na23 | 3.70 | −1.33 3.08 1.57 | 0.17 | 0.00 |
| Na22 | 3.73 | −1.93 −2.07 −2.42 | 0.12 | 0.00 |
| Li13 | 3.77 | −0.53 0.15 3.73 | 0.09 | 0.00 |
| Li18 | 3.83 | 0.88 −2.87 2.38 | 0.04 | 0.00 |
| K59 | 3.85 | −3.57 1.05 −0.96 | 0.13 | 0.01 |
| Na20 | 3.89 | −0.33 2.97 −2.49 | 0.09 | 0.00 |
| Cl36 | 3.94 | 2.91 −0.50 −2.60 | 0.99 | 0.07 |
| Li17 | 4.21 | 3.83 −1.29 1.16 | 0.37 | 0.03 |
| Cu62 | 4.49 | 3.23 1.92 −2.46 | 0.72 | 0.04 |
| Cl35 | 5.07 | 4.55 1.72 1.42 | 0.41 | 0.04 |
| Cl40 | 6.02 | −4.46 1.52 −3.74 | 0.39 | 0.00 |
| Cu61 | 6.15 | 4.52 −1.29 −3.96 | 0.73 | 0.01 |
| Cl53 | 6.53 | 4.04 −3.65 −3.61 | 0.37 | 0.00 |

These pairs are much closer than any of their kind in the perfect crystal: Cu–Ag at 2.59 Å, Ag–Li at 2.70 Å, Ag–Na at 2.86 Å and Ag–Li at 3.03 Å.

VASP's levels round the last filled one were these, in eV.

```
 spin component 1
 k-point     1 :       0.2300    0.2700   -0.3750
  band No.  band energies     occupation
    178       2.3516      1.00000
    179       2.4110      1.00000
    180       2.4386      1.00000
    181       2.6621      1.00000
    182       2.8190      1.00000
    183       4.2800      1.00000
    184       5.9064      0.00000
    185       6.1490      0.00000
    186       6.6964      0.00000
    187       6.9194      0.00000
    188       7.1252      0.00000
    189       7.2450      0.00000
 spin component 2
 k-point     1 :       0.2300    0.2700   -0.3750
  band No.  band energies     occupation
    177       2.2857      1.00000
    178       2.3921      1.00000
    179       2.4326      1.00000
    180       2.4535      1.00000
    181       2.6993      1.00000
    182       2.8200      1.00000
    183       4.9820      0.00000
    184       6.0371      0.00000
    185       6.4406      0.00000
    186       6.7125      0.00000
    187       6.9958      0.00000
    188       7.1599      0.00000
```

The mean potential at the atoms differs from the perfect cell's so that −0.093 eV is added to each, and the perfect cell's highest filled level, 2.663 eV, is taken away. The shares are from VASP's projections on the atoms.

| Spin | Band | Level (eV) | Filling | Atoms spanned | Largest shares |
|---|---|---|---|---|---|
| up | 183 | 1.52 | 1.00 | 4.8 | Ag65 41%, Cl36 12%, Cu62 9% |
| up | 184 | 3.15 | 0.00 | 11 | Ag64 23%, Cu62 11%, Ag65 9% |
| down | 182 | 0.06 | 1.00 | 1.4 | Cu60 83%, Cl47 3%, Cl43 3% |
| down | 183 | 2.23 | 0.00 | 5.3 | Ag65 39%, Cu62 12%, Cl36 11% |

E_defect − E_perfect = −458.7312 − (−455.8332) = −2.898 eV.

With the second sampling of k the same atoms gave this.

```
   1 F= -.45872605E+03 E0= -.45872605E+03  d E =-.528785E-13  mag=     1.0000
```

There the difference is −458.7260 − (−455.8319) = −2.894 eV. The error bar is √(0.004² + 0.002²), which is rounded to 0.01 eV.

Against the pure elements, with E_F = 0, E_f = −2.898 − (−3.274) = 0.38 ± 0.01 eV. It becomes 0.38 − (−3.02) = 3.39 eV when fixed by the rival phases. The first start shown for this charge has a formation energy lower by 1.027 eV, and that one counts.

##### Charge −1

VASP printed this energy after each step of the relaxation, in eV, and then these last iterations.

```
   1 F= -.45213140E+03 E0= -.45213140E+03  d E =-.545215E-18
   1 F= -.45288391E+03 E0= -.45288391E+03  d E =-.452884E+03
   2 F= -.45329282E+03 E0= -.45329282E+03  d E =-.453293E+03
   3 F= -.45342349E+03 E0= -.45342349E+03  d E =-.453423E+03
   4 F= -.45365848E+03 E0= -.45365848E+03  d E =-.453658E+03
   5 F= -.45381152E+03 E0= -.45381152E+03  d E =-.453812E+03
   6 F= -.45389404E+03 E0= -.45389404E+03  d E =-.453894E+03
   7 F= -.45394100E+03 E0= -.45394100E+03  d E =-.453941E+03
   8 F= -.45397845E+03 E0= -.45397845E+03  d E =-.453978E+03
   9 F= -.45402796E+03 E0= -.45402796E+03  d E =-.454028E+03
  10 F= -.45405853E+03 E0= -.45405853E+03  d E =-.454059E+03
  11 F= -.45408882E+03 E0= -.45408882E+03  d E =-.454089E+03
  12 F= -.45411426E+03 E0= -.45411426E+03  d E =-.454114E+03
  13 F= -.45412504E+03 E0= -.45412504E+03  d E =-.454125E+03
  14 F= -.45413339E+03 E0= -.45413339E+03  d E =-.454133E+03
  15 F= -.45414087E+03 E0= -.45414087E+03  d E =-.454141E+03
  16 F= -.45414579E+03 E0= -.45414579E+03  d E =-.454146E+03
  17 F= -.45414931E+03 E0= -.45414931E+03  d E =-.454149E+03
  18 F= -.45415432E+03 E0= -.45415432E+03  d E =-.454154E+03
  19 F= -.45415774E+03 E0= -.45415774E+03  d E =-.454158E+03
  20 F= -.45416080E+03 E0= -.45416080E+03  d E =-.454161E+03
  21 F= -.45416171E+03 E0= -.45416171E+03  d E =-.454162E+03
  22 F= -.45416428E+03 E0= -.45416428E+03  d E =-.454164E+03
   1 F= -.45416528E+03 E0= -.45416528E+03  d E =-.128075E-30
   1 F= -.45416132E+03 E0= -.45416132E+03  d E =-.185748E-33
   1 F= -.45416725E+03 E0= -.45416725E+03  d E =-.176795E-32

       N       E                     dE             d eps       ncg     rms          rms(c)
...
DAV:   5    -0.454201382015E+03    0.53806E-01   -0.80559E-01   584   0.620E+00    0.229E+00
DAV:   6    -0.454171817249E+03    0.29565E-01   -0.12377E-01   544   0.135E+00    0.101E+00
DAV:   7    -0.454167865794E+03    0.39515E-02   -0.72381E-02   544   0.146E+00    0.336E-01
DAV:   8    -0.454167442153E+03    0.42364E-03   -0.85515E-03   544   0.690E-01    0.247E-01
DAV:   9    -0.454167287608E+03    0.15455E-03   -0.20695E-03   504   0.178E-01    0.114E-01
DAV:  10    -0.454167253126E+03    0.34482E-04   -0.81062E-04   352   0.214E-01
   1 F= -.45416725E+03 E0= -.45416725E+03  d E =-.176795E-32

  free  energy   TOTEN  =      -454.16725313 eV
  energy  without entropy=     -454.16725313  energy(sigma->0) =     -454.16725313
```

It has 2 electrons more than the nominal charges would give. It started from PET-MAD's structure, slightly shaken. In 26 steps F fell by 2.04 eV, E0 ended at −454.1673 eV, and the largest force ended at 0.062 eV/Å. Its electrons are even in number, and this run had no unpaired spins. The relaxation and the second sampling of k took 19 min of wall time on 16 CPU cores.

Its atoms are Li 1 to 19, Na 20 to 25, Cl 26 to 57, K 58 to 59, Cu 60 to 63 and Ag 64 to 65. These are the relaxed atoms nearest to the defect, and any others that moved far.

| Atom | From the defect (Å) | Offset x, y, z (Å) | Moved (Å) |
|---|---|---|---|
| Na25 (the defect's) | 0.00 | 0.00 0.00 0.00 |  |
| Cl32 | 2.62 | −0.62 −2.54 0.16 | 0.03 |
| Cl45 | 2.65 | 0.58 2.58 0.19 | 0.43 |
| Cl41 | 2.69 | −2.06 0.36 1.70 | 0.06 |
| Ag65 | 2.77 | 2.71 0.55 −0.03 | 2.62 |
| Cl38 | 2.79 | −1.11 0.34 −2.54 | 0.11 |
| Cl31 | 2.96 | 1.44 −0.48 2.54 | 0.24 |
| Li19 | 3.67 | −2.56 −2.04 1.65 | 0.12 |
| Na23 | 3.71 | −1.47 3.02 1.60 | 0.23 |
| Na20 | 3.76 | −0.39 2.88 −2.39 | 0.16 |
| Na22 | 3.76 | −1.94 −2.15 −2.41 | 0.16 |
| Li13 | 3.82 | −0.59 0.10 3.78 | 0.10 |
| Li18 | 3.85 | 0.83 −2.87 2.43 | 0.07 |
| Li11 | 3.87 | 2.30 2.01 2.37 | 0.10 |
| Cu62 | 4.08 | 2.99 1.67 −2.23 | 0.55 |
| Cl36 | 4.09 | 2.89 −0.78 −2.79 | 1.27 |
| Li17 | 4.32 | 3.95 −1.45 0.98 | 0.51 |
| Cl35 | 5.20 | 4.62 1.84 1.52 | 0.64 |
| Cl40 | 6.04 | −4.56 1.46 −3.69 | 0.38 |
| Cu61 | 6.25 | 4.55 −1.48 −4.02 | 0.91 |
| Cl53 | 6.61 | 3.97 −3.85 −3.61 | 0.52 |
| Li1 | 7.41 | −1.04 5.60 −4.74 | 0.38 |

These pairs are much closer than any of their kind in the perfect crystal: Cu–Ag at 2.48 Å, Ag–Li at 2.56 Å, Ag–Na at 2.77 Å and Ag–Li at 2.84 Å.

VASP's levels round the last filled one were these, in eV.

```
 k-point     1 :       0.2300    0.2700   -0.3750
  band No.  band energies     occupation
    178       2.5317      2.00000
    179       2.6488      2.00000
    180       2.6849      2.00000
    181       2.7880      2.00000
    182       2.8622      2.00000
    183       4.1854      2.00000
    184       5.9261      0.00000
    185       6.1390      0.00000
    186       6.6365      0.00000
    187       6.8247      0.00000
    188       7.1093      0.00000
    189       7.2259      0.00000
```

The mean potential at the atoms differs from the perfect cell's so that −0.098 eV is added to each, and the perfect cell's highest filled level, 2.663 eV, is taken away. The shares are from VASP's projections on the atoms.

| Band | Level (eV) | Filling | Atoms spanned | Largest shares |
|---|---|---|---|---|
| 182 | 0.10 | 1.00 | 1.7 | Cu62 77%, Ag65 9%, Cl42 3% |
| 183 | 1.42 | 1.00 | 5.1 | Ag65 34%, Cu62 25%, Cl36 10% |
| 184 | 3.16 | 0.00 | 13.1 | Ag64 19%, Cu62 11%, Ag65 10% |

VASP's potentials at the atoms were these, in eV.

```
       1 -29.2321       2 -29.3195       3 -29.2140       4 -29.0103       5 -29.3073
       6 -29.2931       7 -29.0926       8 -29.2242       9 -29.5147      10 -29.1122
      11 -29.3777      12 -29.0843      13 -29.0298      14 -29.0424      15 -28.8704
      16 -29.0424      17 -28.8677      18 -29.2800      19 -29.2664      20 -51.1044
      21 -50.9942      22 -51.3122      23 -50.8751      24 -50.9281      25 -50.8922
      26 -96.2016      27 -96.2438      28 -96.3060      29 -96.2102      30 -96.3755
      31 -96.0085      32 -96.1862      33 -96.1648      34 -96.5155      35 -95.6488
      36 -95.6704      37 -96.3580      38 -96.1343      39 -96.5592      40 -96.1081
      41 -96.1371      42 -96.3252      43 -96.3437      44 -96.1375      45 -95.7227
      46 -96.4555      47 -96.1370      48 -96.3372      49 -95.9941      50 -96.2436
      51 -96.0718      52 -96.0976      53 -96.1827      54 -96.1851      55 -96.1857
      56 -95.9567      57 -96.7415      58 -13.8262      59 -13.8600      60 -71.9579
      61 -72.2007      62 -71.4956      63 -72.4086      64 -79.9053      65 -79.3706
```

The point-charge model gives +0.138 eV for the images. Beyond 4.89 Å the 40 far atoms' potentials differ from the model's by −0.097 V, with a scatter of 0.201 V. So E_corr = 0.138 − (−1)(−0.097) = +0.042 eV.

E_defect − E_perfect = −454.1673 − (−455.8332) = 1.666 eV.

With the second sampling of k the same atoms gave this.

```
   1 F= -.45415541E+03 E0= -.45415541E+03  d E =-.804197E-34
```

There the difference is −454.1554 − (−455.8319) = 1.676 eV. The error bar is √(0.011² + 0.201² + 0.002²), which is rounded to 0.20 eV.

Against the pure elements, with E_F = 0, E_f = 1.666 + (0.042) − (−3.274) + (−1)(1.530) = 3.45 ± 0.20 eV. It becomes 3.45 − (−3.02) = 6.47 eV when fixed by the rival phases.

##### Its transition levels

Its lowest states cross where E_F = (−0.65 − (−3.25))/1 = 2.60 eV, from +1 to 0.

#### The Na-on-K antisite, on site K2

##### Charge 0

VASP printed this energy after each step of the relaxation, in eV, and then these last iterations.

```
   1 F= -.45316260E+03 E0= -.45316260E+03  d E =-.186649E-30
   1 F= -.45318390E+03 E0= -.45318390E+03  d E =-.453184E+03
   2 F= -.45318221E+03 E0= -.45318221E+03  d E =-.453182E+03
   3 F= -.45319285E+03 E0= -.45319285E+03  d E =-.453193E+03
   4 F= -.45319500E+03 E0= -.45319500E+03  d E =-.453195E+03
   5 F= -.45319646E+03 E0= -.45319646E+03  d E =-.453196E+03
   1 F= -.45319735E+03 E0= -.45319735E+03  d E =-.225238E-30

       N       E                     dE             d eps       ncg     rms          rms(c)
...
DAV:   3    -0.453193439771E+03    0.78290E-01   -0.28197E-01   552   0.167E+00    0.600E-01
DAV:   4    -0.453197620649E+03   -0.41809E-02   -0.86312E-02   544   0.927E-01    0.724E-01
DAV:   5    -0.453198107505E+03   -0.48686E-03   -0.52151E-03   544   0.505E-01    0.499E-01
DAV:   6    -0.453197641734E+03    0.46577E-03   -0.67112E-04   312   0.173E-01    0.233E-01
DAV:   7    -0.453197387712E+03    0.25402E-03   -0.32686E-03   520   0.164E-01    0.105E-01
DAV:   8    -0.453197353874E+03    0.33838E-04   -0.32163E-04   256   0.744E-02
   1 F= -.45319735E+03 E0= -.45319735E+03  d E =-.225238E-30

  free  energy   TOTEN  =      -453.19735387 eV
  energy  without entropy=     -453.19735387  energy(sigma->0) =     -453.19735387
```

At this charge every ion could keep its nominal one. It started from PET-MAD's structure, slightly shaken. In 7 steps F fell by 0.03 eV, E0 ended at −453.1973 eV, and the largest force ended at 0.032 eV/Å. Its electrons are even in number, and this run had no unpaired spins. The relaxation and the second sampling of k took 7 min of wall time on 16 CPU cores.

Its atoms are Li 1 to 19, Na 20 to 25, Cl 26 to 57, K 58, Cu 59 to 62 and Ag 63 to 64. These are the relaxed atoms nearest to the defect, and any others that moved far.

| Atom | From the defect (Å) | Offset x, y, z (Å) | Moved (Å) |
|---|---|---|---|
| Na21 (the defect's) | 0.00 | 0.00 0.00 0.00 | 0.19 |
| Cl35 | 2.73 | −1.90 0.47 1.91 | 0.22 |
| Cl40 | 2.75 | −1.08 0.13 −2.52 | 0.25 |
| Cl34 | 2.85 | −0.64 −2.76 0.30 | 0.03 |
| Cl38 | 2.86 | 2.28 −0.50 −1.65 | 0.16 |
| Cl41 | 2.88 | 1.43 −0.50 2.44 | 0.11 |
| Cl39 | 3.07 | 0.99 2.91 0.01 | 0.17 |
| Na23 | 3.68 | 1.39 −3.00 −1.61 | 0.04 |
| Li17 | 3.70 | −2.53 −1.94 1.87 | 0.05 |
| Li16 | 3.72 | −1.35 2.93 1.85 | 0.11 |
| Ag63 | 3.76 | −0.44 2.92 −2.33 | 0.05 |
| Cl49 | 3.84 | −2.44 2.93 −0.46 | 0.11 |
| Na24 | 3.86 | 2.23 2.06 2.38 | 0.01 |
| Li19 | 3.88 | 0.84 −2.90 2.44 | 0.03 |

VASP's levels round the last filled one were these, in eV.

```
 k-point     1 :       0.2300    0.2700   -0.3750
  band No.  band energies     occupation
    174       2.3604      2.00000
    175       2.3871      2.00000
    176       2.4630      2.00000
    177       2.6830      2.00000
    178       2.6922      2.00000
    179       2.7362      2.00000
    180       5.5377      0.00000
    181       6.1917      0.00000
    182       6.5239      0.00000
    183       6.9309      0.00000
    184       6.9872      0.00000
    185       7.1220      0.00000
```

The mean potential at the atoms differs from the perfect cell's so that −0.032 eV is added to each, and the perfect cell's highest filled level, 2.663 eV, is taken away. The shares are from VASP's projections on the atoms.

| Band | Level (eV) | Filling | Atoms spanned | Largest shares |
|---|---|---|---|---|
| 179 | 0.04 | 1.00 | 2.9 | Cu61 44%, Cu60 39%, Cl36 3% |
| 180 | 2.84 | 0.00 | 6.7 | Ag63 35%, Cu60 8%, Ag64 7% |

E_defect − E_perfect = −453.1973 − (−455.8332) = 2.636 eV.

With the second sampling of k the same atoms gave this.

```
   1 F= -.45318627E+03 E0= -.45318627E+03  d E =-.322931E-31
```

There the difference is −453.1863 − (−455.8319) = 2.646 eV. The error bar is √(0.010² + 0.001²), which is rounded to 0.01 eV.

Against the pure elements, with E_F = 0, E_f = 2.636 + (−5.709) − (−3.274) = 0.20 ± 0.01 eV. It becomes 0.20 + (−3.25) − (−3.02) = −0.03 eV when fixed by the rival phases.

##### Charge −1

VASP printed this energy after each step of the relaxation, in eV, and then these last iterations.

```
   1 F= -.44698354E+03 E0= -.44698354E+03  d E =-.975170E-14  mag=     1.0000
   1 F= -.44753446E+03 E0= -.44753446E+03  d E =-.447534E+03  mag=     1.0000
   2 F= -.44785517E+03 E0= -.44785517E+03  d E =-.447855E+03  mag=     1.0000
   3 F= -.44793433E+03 E0= -.44793433E+03  d E =-.447934E+03  mag=     1.0000
   4 F= -.44799169E+03 E0= -.44799169E+03  d E =-.447992E+03  mag=     1.0000
   5 F= -.44800604E+03 E0= -.44800604E+03  d E =-.448006E+03  mag=     1.0000
   6 F= -.44801622E+03 E0= -.44801622E+03  d E =-.448016E+03  mag=     1.0000
   7 F= -.44802104E+03 E0= -.44802104E+03  d E =-.448021E+03  mag=     1.0000
   8 F= -.44802726E+03 E0= -.44802726E+03  d E =-.448027E+03  mag=     1.0000
   9 F= -.44802902E+03 E0= -.44802902E+03  d E =-.448029E+03  mag=     1.0000
  10 F= -.44803296E+03 E0= -.44803296E+03  d E =-.448033E+03  mag=     1.0000
  11 F= -.44803470E+03 E0= -.44803470E+03  d E =-.448035E+03  mag=     1.0000
  12 F= -.44803581E+03 E0= -.44803581E+03  d E =-.448036E+03  mag=     1.0000
  13 F= -.44803754E+03 E0= -.44803754E+03  d E =-.448038E+03  mag=     1.0000
  14 F= -.44803836E+03 E0= -.44803836E+03  d E =-.448038E+03  mag=     1.0000
  15 F= -.44803988E+03 E0= -.44803988E+03  d E =-.448040E+03  mag=     1.0000
   1 F= -.44804072E+03 E0= -.44804072E+03  d E =-.801203E-21  mag=     1.0000

       N       E                     dE             d eps       ncg     rms          rms(c)
DAV:   1    -0.448071065463E+03   -0.44807E+03   -0.20929E+00   832   0.324E+00    0.259E+00
DAV:   2    -0.448049645958E+03    0.21420E-01   -0.11357E-01  1008   0.130E+00    0.818E-01
DAV:   3    -0.448039819536E+03    0.98264E-02   -0.37286E-02   984   0.623E-01    0.236E-01
DAV:   4    -0.448040731272E+03   -0.91174E-03   -0.15668E-02  1064   0.429E-01    0.240E-01
DAV:   5    -0.448040718892E+03    0.12380E-04   -0.83011E-04   608   0.282E-01
   1 F= -.44804072E+03 E0= -.44804072E+03  d E =-.801203E-21  mag=     1.0000

  free  energy   TOTEN  =      -448.04071889 eV
  energy  without entropy=     -448.04071889  energy(sigma->0) =     -448.04071889
```

It has 1 electron more than the nominal charges would give. It started from the perfect crystal's positions, with the bonds round one or two ions bent to hold the extra charge, slightly shaken. In 17 steps F fell by 1.06 eV, E0 ended at −448.0407 eV, and the largest force ended at 0.035 eV/Å. The cell's moment is 1.00 μB. The relaxation and the second sampling of k took 18 min of wall time on 16 CPU cores.

Its atoms are Li 1 to 19, Na 20 to 25, Cl 26 to 57, K 58, Cu 59 to 62 and Ag 63 to 64. These are the relaxed atoms nearest to the defect, and any others that moved far or hold much spin, with the moments that VASP found in their spheres.

| Atom | From the defect (Å) | Offset x, y, z (Å) | Moved (Å) | Moment (μB) |
|---|---|---|---|---|
| Na21 (the defect's) | 0.00 | 0.00 0.00 0.00 | 0.04 | 0.00 |
| Cl40 | 2.72 | −1.11 −0.19 −2.48 | 0.34 | 0.02 |
| Cl35 | 2.73 | −1.87 0.29 1.97 | 0.19 | 0.00 |
| Cl38 | 2.89 | 2.29 −0.63 −1.64 | 0.18 | 0.00 |
| Cl41 | 2.95 | 1.45 −0.63 2.48 | 0.11 | 0.00 |
| Cl39 | 2.96 | 0.97 2.78 0.31 | 0.40 | 0.03 |
| Cl34 | 2.99 | −0.59 −2.90 0.37 | 0.01 | 0.00 |
| Ag63 | 3.59 | −0.58 2.67 −2.33 | 0.23 | 0.30 |
| Li16 | 3.60 | −1.30 2.78 1.89 | 0.10 | 0.00 |
| Cl49 | 3.79 | −2.59 2.75 −0.19 | 0.35 | 0.03 |
| Li17 | 3.79 | −2.54 −2.08 1.88 | 0.06 | 0.00 |
| Na23 | 3.79 | 1.42 −3.15 −1.57 | 0.04 | 0.00 |
| Na20 | 3.83 | 2.88 1.98 −1.57 | 0.28 | 0.00 |
| Cu61 | 3.83 | −3.61 0.89 −0.94 | 0.10 | 0.00 |

VASP's levels round the last filled one were these, in eV.

```
 spin component 1
 k-point     1 :       0.2300    0.2700   -0.3750
  band No.  band energies     occupation
    175       2.3590      1.00000
    176       2.3769      1.00000
    177       2.6400      1.00000
    178       2.6520      1.00000
    179       2.6886      1.00000
    180       4.7051      1.00000
    181       6.0422      0.00000
    182       6.3443      0.00000
    183       6.7142      0.00000
    184       6.8973      0.00000
    185       7.1062      0.00000
    186       7.4364      0.00000
 spin component 2
 k-point     1 :       0.2300    0.2700   -0.3750
  band No.  band energies     occupation
    174       2.3112      1.00000
    175       2.3650      1.00000
    176       2.3836      1.00000
    177       2.6543      1.00000
    178       2.6646      1.00000
    179       2.6967      1.00000
    180       5.3091      0.00000
    181       6.1223      0.00000
    182       6.4012      0.00000
    183       6.8055      0.00000
    184       6.9879      0.00000
    185       7.1793      0.00000
```

The mean potential at the atoms differs from the perfect cell's so that −0.030 eV is added to each, and the perfect cell's highest filled level, 2.663 eV, is taken away. The shares are from VASP's projections on the atoms.

| Spin | Band | Level (eV) | Filling | Atoms spanned | Largest shares |
|---|---|---|---|---|---|
| up | 180 | 2.01 | 1.00 | 3.3 | Ag63 54%, Cl46 6%, Cl49 5% |
| up | 181 | 3.35 | 0.00 | 8.1 | Ag64 32%, Cu62 9%, Ag63 5% |
| down | 179 | 0.00 | 1.00 | 2.6 | Cu61 56%, Cu60 27%, Cu59 3% |
| down | 180 | 2.62 | 0.00 | 4.4 | Ag63 46%, Cu60 6%, Cl46 5% |

VASP's potentials at the atoms were these, in eV.

```
       1 -29.2324       2 -29.3311       3 -29.0301       4 -29.2704       5 -29.4191
       6 -29.3646       7 -29.3622       8 -29.1601       9 -29.4787      10 -29.1307
      11 -29.3850      12 -29.1631      13 -29.2771      14 -29.3334      15 -29.1412
      16 -29.3508      17 -29.4977      18 -29.3846      19 -29.2260      20 -51.2157
      21 -51.5647      22 -51.1595      23 -51.3053      24 -50.9717      25 -51.0409
      26 -96.1899      27 -96.2203      28 -96.3770      29 -96.1575      30 -96.3345
      31 -96.2277      32 -96.3478      33 -96.1661      34 -96.4746      35 -96.0333
      36 -96.4691      37 -96.2260      38 -96.2632      39 -96.4278      40 -96.2801
      41 -96.1598      42 -96.2642      43 -96.2917      44 -95.9945      45 -96.2762
      46 -96.4021      47 -96.1748      48 -96.2500      49 -96.0420      50 -96.2617
      51 -96.1439      52 -96.1289      53 -96.1653      54 -96.1616      55 -96.2750
      56 -96.2155      57 -95.9134      58 -13.9040      59 -72.0225      60 -71.9987
      61 -71.9120      62 -72.3123      63 -79.1785      64 -79.9170
```

The point-charge model gives +0.138 eV for the images. Beyond 4.89 Å the 40 far atoms' potentials differ from the model's by −0.054 V, with a scatter of 0.118 V. So E_corr = 0.138 − (−1)(−0.054) = +0.085 eV.

E_defect − E_perfect = −448.0407 − (−455.8332) = 7.792 eV.

With the second sampling of k the same atoms gave this.

```
   1 F= -.44799412E+03 E0= -.44799412E+03  d E =-.362198E-20  mag=     1.0000
```

There the difference is −447.9941 − (−455.8319) = 7.838 eV. The error bar is √(0.045² + 0.118² + 0.001²), which is rounded to 0.13 eV.

Against the pure elements, with E_F = 0, E_f = 7.792 + (0.085) + (−5.709) − (−3.274) + (−1)(1.530) = 3.91 ± 0.13 eV. It becomes 3.91 + (−3.25) − (−3.02) = 3.68 eV when fixed by the rival phases.

##### Charge −2

VASP printed this energy after each step of the relaxation, in eV, and then these last iterations.

```
   1 F= -.44155628E+03 E0= -.44155628E+03  d E =-.409471E-15
   1 F= -.44214747E+03 E0= -.44214747E+03  d E =-.442147E+03
   2 F= -.44251167E+03 E0= -.44251167E+03  d E =-.442512E+03
   3 F= -.44261417E+03 E0= -.44261417E+03  d E =-.442614E+03
   4 F= -.44282044E+03 E0= -.44282044E+03  d E =-.442820E+03
   5 F= -.44287988E+03 E0= -.44287988E+03  d E =-.442880E+03
   6 F= -.44294022E+03 E0= -.44294022E+03  d E =-.442940E+03
   7 F= -.44298003E+03 E0= -.44298003E+03  d E =-.442980E+03
   8 F= -.44301850E+03 E0= -.44301850E+03  d E =-.443018E+03
   9 F= -.44305073E+03 E0= -.44305073E+03  d E =-.443051E+03
  10 F= -.44311082E+03 E0= -.44311082E+03  d E =-.443111E+03
  11 F= -.44325745E+03 E0= -.44325745E+03  d E =-.443257E+03
  12 F= -.44329405E+03 E0= -.44329405E+03  d E =-.443294E+03
  13 F= -.44337241E+03 E0= -.44337241E+03  d E =-.443372E+03
  14 F= -.44356870E+03 E0= -.44356870E+03  d E =-.443569E+03
  15 F= -.44384073E+03 E0= -.44384073E+03  d E =-.443841E+03
  16 F= -.44399891E+03 E0= -.44399891E+03  d E =-.443999E+03
  17 F= -.44418254E+03 E0= -.44418254E+03  d E =-.444183E+03
  18 F= -.44433231E+03 E0= -.44433231E+03  d E =-.444332E+03
  19 F= -.44442229E+03 E0= -.44442229E+03  d E =-.444422E+03
  20 F= -.44443711E+03 E0= -.44443711E+03  d E =-.444437E+03
  21 F= -.44449302E+03 E0= -.44449302E+03  d E =-.444493E+03
  22 F= -.44452311E+03 E0= -.44452311E+03  d E =-.444523E+03
  23 F= -.44455947E+03 E0= -.44455947E+03  d E =-.444559E+03
  24 F= -.44459966E+03 E0= -.44459966E+03  d E =-.444600E+03
  25 F= -.44462251E+03 E0= -.44462251E+03  d E =-.444623E+03
  26 F= -.44467971E+03 E0= -.44467971E+03  d E =-.444680E+03
  27 F= -.44473462E+03 E0= -.44473462E+03  d E =-.444735E+03
  28 F= -.44477225E+03 E0= -.44477225E+03  d E =-.444772E+03
  29 F= -.44481175E+03 E0= -.44481175E+03  d E =-.444812E+03
  30 F= -.44484534E+03 E0= -.44484534E+03  d E =-.444845E+03
  31 F= -.44487798E+03 E0= -.44487798E+03  d E =-.444878E+03
  32 F= -.44491100E+03 E0= -.44491100E+03  d E =-.444911E+03
  33 F= -.44491507E+03 E0= -.44491507E+03  d E =-.444915E+03
  34 F= -.44494764E+03 E0= -.44494764E+03  d E =-.444948E+03
  35 F= -.44496222E+03 E0= -.44496222E+03  d E =-.444962E+03
  36 F= -.44497168E+03 E0= -.44497168E+03  d E =-.444972E+03
  37 F= -.44498017E+03 E0= -.44498017E+03  d E =-.444980E+03
  38 F= -.44498648E+03 E0= -.44498648E+03  d E =-.444986E+03
  39 F= -.44499104E+03 E0= -.44499104E+03  d E =-.444991E+03
  40 F= -.44499524E+03 E0= -.44499524E+03  d E =-.444995E+03
  41 F= -.44499946E+03 E0= -.44499946E+03  d E =-.444999E+03
  42 F= -.44500262E+03 E0= -.44500262E+03  d E =-.445003E+03
  43 F= -.44500576E+03 E0= -.44500576E+03  d E =-.445006E+03
  44 F= -.44500989E+03 E0= -.44500989E+03  d E =-.445010E+03
  45 F= -.44501580E+03 E0= -.44501580E+03  d E =-.445016E+03
  46 F= -.44501663E+03 E0= -.44501663E+03  d E =-.445017E+03
  47 F= -.44502323E+03 E0= -.44502323E+03  d E =-.445023E+03
  48 F= -.44503040E+03 E0= -.44503040E+03  d E =-.445030E+03
  49 F= -.44503471E+03 E0= -.44503471E+03  d E =-.445035E+03
  50 F= -.44503869E+03 E0= -.44503869E+03  d E =-.445039E+03
  51 F= -.44504051E+03 E0= -.44504051E+03  d E =-.445041E+03
  52 F= -.44504343E+03 E0= -.44504343E+03  d E =-.445043E+03
   1 F= -.44504471E+03 E0= -.44504471E+03  d E =-.158634E-13

       N       E                     dE             d eps       ncg     rms          rms(c)
...
DAV:   3    -0.445043630756E+03    0.25237E-01   -0.90670E-02   528   0.105E+00    0.417E-01
DAV:   4    -0.445045001546E+03   -0.13708E-02   -0.39904E-02   552   0.899E-01    0.405E-01
DAV:   5    -0.445045089856E+03   -0.88310E-04   -0.53983E-03   512   0.594E-01    0.310E-01
DAV:   6    -0.445044898338E+03    0.19152E-03   -0.75080E-04   288   0.195E-01    0.158E-01
DAV:   7    -0.445044730971E+03    0.16737E-03   -0.15530E-03   496   0.250E-01    0.623E-02
DAV:   8    -0.445044705921E+03    0.25050E-04   -0.21365E-04   264   0.138E-01
   1 F= -.44504471E+03 E0= -.44504471E+03  d E =-.158634E-13

  free  energy   TOTEN  =      -445.04470592 eV
  energy  without entropy=     -445.04470592  energy(sigma->0) =     -445.04470592
```

It has 2 electrons more than the nominal charges would give. It started from the perfect crystal's positions, slightly shaken. In 54 steps F fell by 3.49 eV, E0 ended at −445.0447 eV, and the largest force ended at 0.031 eV/Å. Its electrons are even in number, and this run had no unpaired spins. The relaxation and the second sampling of k took 31 min of wall time on 16 CPU cores.

Its atoms are Li 1 to 19, Na 20 to 25, Cl 26 to 57, K 58, Cu 59 to 62 and Ag 63 to 64. These are the relaxed atoms nearest to the defect, and any others that moved far.

| Atom | From the defect (Å) | Offset x, y, z (Å) | Moved (Å) |
|---|---|---|---|
| Na21 (the defect's) | 0.00 | 0.00 0.00 0.00 | 0.23 |
| Cl40 | 2.66 | −1.15 −0.36 −2.37 | 0.67 |
| Cl35 | 2.70 | −1.97 0.15 1.85 | 0.27 |
| Cl41 | 2.76 | 1.39 −0.65 2.30 | 0.11 |
| Cl38 | 2.91 | 2.20 −0.64 −1.79 | 0.17 |
| Cl39 | 2.91 | 0.97 2.74 −0.11 | 0.18 |
| Cl34 | 3.07 | −0.62 −3.01 0.09 | 0.18 |
| Cu61 | 3.37 | −2.20 1.59 −1.99 | 1.79 |
| Na24 | 3.63 | 2.09 1.93 2.26 | 0.07 |
| Li17 | 3.70 | −2.65 −2.13 1.47 | 0.31 |
| Cl49 | 3.74 | −2.57 2.71 0.09 | 0.68 |
| Ag64 | 3.82 | 3.59 −1.20 0.53 | 0.08 |
| Li15 | 3.87 | −0.69 −0.22 3.80 | 0.21 |
| Li16 | 3.87 | −1.40 3.00 2.00 | 0.28 |
| Cl36 | 4.33 | −3.91 −1.65 −0.82 | 0.36 |
| Cl37 | 4.60 | −1.19 −2.65 3.56 | 0.37 |
| Ag63 | 4.63 | −0.88 3.32 −3.09 | 0.86 |
| Li7 | 5.54 | −2.61 1.41 −4.68 | 0.70 |
| Cu59 | 5.56 | −3.44 3.41 −2.74 | 1.26 |
| Cl46 | 6.90 | −1.87 3.54 −5.62 | 1.03 |

These pairs are much closer than any of their kind in the perfect crystal: Cu–Cu at 2.32 Å, Cu–Ag at 2.44 Å, Cu–Ag at 2.58 Å and Li–Cu at 2.72 Å.

VASP's levels round the last filled one were these, in eV.

```
 k-point     1 :       0.2300    0.2700   -0.3750
  band No.  band energies     occupation
    175       2.3243      2.00000
    176       2.3813      2.00000
    177       2.5003      2.00000
    178       2.6216      2.00000
    179       2.7031      2.00000
    180       3.2722      2.00000
    181       5.9585      0.00000
    182       6.1910      0.00000
    183       6.4612      0.00000
    184       6.6520      0.00000
    185       7.2065      0.00000
    186       7.3403      0.00000
```

The mean potential at the atoms differs from the perfect cell's so that −0.025 eV is added to each, and the perfect cell's highest filled level, 2.663 eV, is taken away. The shares are from VASP's projections on the atoms.

| Band | Level (eV) | Filling | Atoms spanned | Largest shares |
|---|---|---|---|---|
| 180 | 0.58 | 1.00 | 5.6 | Cu61 33%, Cu59 18%, Ag63 16% |
| 181 | 3.27 | 0.00 | 13.3 | Ag64 21%, Ag63 9%, Cu60 8% |

VASP's potentials at the atoms were these, in eV.

```
       1 -29.3500       2 -29.2799       3 -29.1154       4 -29.1945       5 -29.4426
       6 -29.5960       7 -29.2366       8 -29.3183       9 -29.3353      10 -29.0162
      11 -29.4272      12 -29.3055      13 -29.2766      14 -29.4149      15 -29.2579
      16 -29.0151      17 -29.4226      18 -29.4546      19 -29.1521      20 -51.1901
      21 -51.5889      22 -51.1079      23 -51.3962      24 -51.0823      25 -51.1223
      26 -96.2361      27 -96.3085      28 -96.4247      29 -96.2163      30 -96.4161
      31 -96.3328      32 -96.4026      33 -96.2805      34 -96.4592      35 -95.8364
      36 -96.1051      37 -96.0499      38 -96.3951      39 -96.3674      40 -96.5438
      41 -96.2549      42 -96.0025      43 -96.2570      44 -96.2254      45 -96.0248
      46 -95.9854      47 -95.9547      48 -96.1333      49 -95.5079      50 -96.3249
      51 -96.2842      52 -96.1519      53 -96.3544      54 -96.1294      55 -96.3638
      56 -96.3710      57 -96.0706      58 -13.7344      59 -71.8182      60 -72.0619
      61 -72.0560      62 -72.3672      63 -79.7975      64 -79.9496
```

The point-charge model gives +0.553 eV for the images. Beyond 4.89 Å the 39 far atoms' potentials differ from the model's by −0.095 V, with a scatter of 0.179 V. So E_corr = 0.553 − (−2)(−0.095) = +0.364 eV.

E_defect − E_perfect = −445.0447 − (−455.8332) = 10.788 eV.

With the second sampling of k the same atoms gave this.

```
   1 F= -.44503195E+03 E0= -.44503195E+03  d E =-.692681E-37
```

There the difference is −445.0319 − (−455.8319) = 10.800 eV. The error bar is √(0.011² + 0.358² + 0.001²), which is rounded to 0.36 eV.

Against the pure elements, with E_F = 0, E_f = 10.788 + (0.364) + (−5.709) − (−3.274) + (−2)(1.530) = 5.66 ± 0.36 eV. It becomes 5.66 + (−3.25) − (−3.02) = 5.42 eV when fixed by the rival phases.

##### Its transition levels

Its lowest states cross where E_F = (5.66 − (0.20))/2 = 2.73 eV, from 0 to −2.

#### The Na-on-Li antisite, on site Li17

##### Charge 0

VASP printed this energy after each step of the relaxation, in eV, and then these last iterations.

```
   1 F= -.45686892E+03 E0= -.45686892E+03  d E =-.222871E-31
   1 F= -.45688740E+03 E0= -.45688740E+03  d E =-.456887E+03
   2 F= -.45689132E+03 E0= -.45689132E+03  d E =-.456891E+03
   3 F= -.45689498E+03 E0= -.45689498E+03  d E =-.456895E+03
   4 F= -.45689573E+03 E0= -.45689573E+03  d E =-.456896E+03
   1 F= -.45689666E+03 E0= -.45689666E+03  d E =-.308208E-27

       N       E                     dE             d eps       ncg     rms          rms(c)
DAV:   1    -0.456922909718E+03   -0.45692E+03   -0.15943E+00   432   0.278E+00    0.225E+00
DAV:   2    -0.456904176592E+03    0.18733E-01   -0.91251E-02   520   0.110E+00    0.723E-01
DAV:   3    -0.456896065636E+03    0.81110E-02   -0.32150E-02   560   0.596E-01    0.215E-01
DAV:   4    -0.456896628949E+03   -0.56331E-03   -0.10811E-02   536   0.364E-01    0.231E-01
DAV:   5    -0.456896656576E+03   -0.27627E-04   -0.69122E-04   304   0.259E-01
   1 F= -.45689666E+03 E0= -.45689666E+03  d E =-.308208E-27

  free  energy   TOTEN  =      -456.89665658 eV
  energy  without entropy=     -456.89665658  energy(sigma->0) =     -456.89665658
```

At this charge every ion could keep its nominal one. It started from PET-MAD's structure, slightly shaken. In 6 steps F fell by 0.03 eV, E0 ended at −456.8967 eV, and the largest force ended at 0.034 eV/Å. Its electrons are even in number, and this run had no unpaired spins. The relaxation and the second sampling of k took 9 min of wall time on 16 CPU cores.

Its atoms are Li 1 to 18, Na 19 to 24, Cl 25 to 56, K 57 to 58, Cu 59 to 62 and Ag 63 to 64. These are the relaxed atoms nearest to the defect, and any others that moved far.

| Atom | From the defect (Å) | Offset x, y, z (Å) | Moved (Å) |
|---|---|---|---|
| Na24 (the defect's) | 0.00 | 0.00 0.00 0.00 | 0.23 |
| Cl34 | 2.66 | 0.63 2.55 0.42 | 0.12 |
| Cl30 | 2.71 | −2.14 0.53 1.58 | 0.10 |
| Cl33 | 2.72 | 2.11 −0.89 −1.47 | 0.18 |
| Cl29 | 2.74 | −0.73 −2.64 0.24 | 0.11 |
| Cl36 | 2.78 | 1.40 −0.46 2.36 | 0.03 |
| Cl35 | 2.82 | −1.06 0.71 −2.51 | 0.05 |
| Cu62 | 3.42 | 1.35 −2.96 −1.07 | 0.03 |
| Li11 | 3.66 | −1.42 2.97 1.59 | 0.03 |
| Li18 | 3.71 | 3.49 −0.97 0.79 | 0.02 |
| Li15 | 3.71 | 2.04 2.06 2.32 | 0.02 |
| Li10 | 3.73 | −0.74 0.16 3.66 | 0.01 |
| K58 | 3.75 | 2.58 2.10 −1.74 | 0.01 |
| Li17 | 3.75 | −2.82 −1.92 1.57 | 0.02 |

VASP's levels round the last filled one were these, in eV.

```
 k-point     1 :       0.2300    0.2700   -0.3750
  band No.  band energies     occupation
    177       2.2979      2.00000
    178       2.3338      2.00000
    179       2.4257      2.00000
    180       2.5465      2.00000
    181       2.6651      2.00000
    182       2.6914      2.00000
    183       5.5072      0.00000
    184       6.0789      0.00000
    185       6.6810      0.00000
    186       6.9225      0.00000
    187       6.9434      0.00000
    188       7.0798      0.00000
```

The mean potential at the atoms differs from the perfect cell's so that −0.031 eV is added to each, and the perfect cell's highest filled level, 2.663 eV, is taken away. The shares are from VASP's projections on the atoms.

| Band | Level (eV) | Filling | Atoms spanned | Largest shares |
|---|---|---|---|---|
| 182 | 0.00 | 1.00 | 1.8 | Cu60 74%, Cu59 7%, Cu61 4% |
| 183 | 2.81 | 0.00 | 7 | Ag63 34%, Ag64 9%, Cu60 8% |

E_defect − E_perfect = −456.8967 − (−455.8332) = −1.063 eV.

With the second sampling of k the same atoms gave this.

```
   1 F= -.45689466E+03 E0= -.45689466E+03  d E =-.105412E-28
```

There the difference is −456.8947 − (−455.8319) = −1.063 eV. The error bar is √(0.001² + 0.001²), which is rounded to 0.01 eV.

Against the pure elements, with E_F = 0, E_f = −1.063 − (−3.274) + (−2.320) = −0.11 ± 0.01 eV. It becomes −0.11 − (−3.02) + (−2.95) = −0.04 eV when fixed by the rival phases.

##### Its transition levels

Only charge 0 counts as a state of its own, so no level is found.

#### The Na-on-Cu antisite, on site Cu2

##### Charge 0

VASP printed this energy after each step of the relaxation, in eV, and then these last iterations.

```
   1 F= -.45178978E+03 E0= -.45178978E+03  d E =-.379776E-27
   1 F= -.45181073E+03 E0= -.45181073E+03  d E =-.451811E+03
   2 F= -.45181550E+03 E0= -.45181550E+03  d E =-.451816E+03
   3 F= -.45181926E+03 E0= -.45181926E+03  d E =-.451819E+03
   1 F= -.45182092E+03 E0= -.45182092E+03  d E =-.693357E-32

       N       E                     dE             d eps       ncg     rms          rms(c)
...
DAV:   4    -0.451821846284E+03    0.37342E-02   -0.72749E-02   536   0.839E-01    0.314E-01
DAV:   5    -0.451822527013E+03   -0.68073E-03   -0.20026E-02   544   0.564E-01    0.414E-01
DAV:   6    -0.451821822811E+03    0.70420E-03   -0.14254E-03   448   0.147E-01    0.216E-01
DAV:   7    -0.451821073249E+03    0.74956E-03   -0.26332E-03   456   0.160E-01    0.108E-01
DAV:   8    -0.451820918713E+03    0.15454E-03   -0.63469E-04   352   0.113E-01    0.147E-01
DAV:   9    -0.451820920054E+03   -0.13409E-05   -0.62540E-04   344   0.611E-02
   1 F= -.45182092E+03 E0= -.45182092E+03  d E =-.693357E-32

  free  energy   TOTEN  =      -451.82092005 eV
  energy  without entropy=     -451.82092005  energy(sigma->0) =     -451.82092005
```

At this charge every ion could keep its nominal one. It started from PET-MAD's structure, slightly shaken. In 5 steps F fell by 0.03 eV, E0 ended at −451.8209 eV, and the largest force ended at 0.027 eV/Å. Its electrons are even in number, and this run had no unpaired spins. The relaxation and the second sampling of k took 6 min of wall time on 16 CPU cores.

Its atoms are Li 1 to 19, Na 20 to 25, Cl 26 to 57, K 58 to 59, Cu 60 to 62 and Ag 63 to 64. These are the relaxed atoms nearest to the defect, and any others that moved far.

| Atom | From the defect (Å) | Offset x, y, z (Å) | Moved (Å) |
|---|---|---|---|
| Na21 (the defect's) | 0.00 | 0.00 0.00 0.00 | 0.45 |
| Cl53 | 2.64 | −0.53 −2.56 −0.33 | 0.38 |
| Cl40 | 2.65 | 0.79 2.51 −0.35 | 0.30 |
| Cl36 | 2.72 | −1.87 0.82 1.80 | 0.16 |
| Cl51 | 2.74 | −1.40 0.41 −2.32 | 0.05 |
| Cl57 | 2.76 | 2.17 −0.58 −1.61 | 0.12 |
| Cl34 | 2.89 | 1.21 −0.75 2.52 | 0.24 |
| Li2 | 3.68 | −2.06 −2.05 −2.26 | 0.06 |
| Na23 | 3.69 | 3.44 −1.00 0.86 | 0.21 |
| Li5 | 3.70 | 0.66 −0.15 −3.64 | 0.04 |
| Li7 | 3.73 | −0.75 2.90 −2.23 | 0.01 |
| K59 | 3.74 | 1.80 2.24 2.40 | 0.04 |
| Li6 | 3.76 | 2.81 1.95 −1.57 | 0.10 |
| Li1 | 3.78 | 1.42 −3.07 −1.70 | 0.12 |

VASP's levels round the last filled one were these, in eV.

```
 k-point     1 :       0.2300    0.2700   -0.3750
  band No.  band energies     occupation
    172       2.1398      2.00000
    173       2.2209      2.00000
    174       2.2522      2.00000
    175       2.3477      2.00000
    176       2.5376      2.00000
    177       2.6072      2.00000
    178       5.7982      0.00000
    179       6.2150      0.00000
    180       6.6706      0.00000
    181       6.9223      0.00000
    182       7.0361      0.00000
    183       7.3763      0.00000
```

The mean potential at the atoms differs from the perfect cell's so that +0.007 eV is added to each, and the perfect cell's highest filled level, 2.663 eV, is taken away. The shares are from VASP's projections on the atoms.

| Band | Level (eV) | Filling | Atoms spanned | Largest shares |
|---|---|---|---|---|
| 177 | −0.05 | 1.00 | 1.5 | Cu60 83%, Cl43 3%, Cl47 3% |
| 178 | 3.14 | 0.00 | 11.4 | Ag63 21%, Ag64 17%, Cl49 4% |

E_defect − E_perfect = −451.8209 − (−455.8332) = 4.012 eV.

With the second sampling of k the same atoms gave this.

```
   1 F= -.45183509E+03 E0= -.45183509E+03  d E =-.530619E-37
```

There the difference is −451.8351 − (−455.8319) = 3.997 eV. The error bar is √(0.015² + 0.002²), which is rounded to 0.02 eV.

Against the pure elements, with E_F = 0, E_f = 4.012 − (−3.274) + (−10.538) = −3.25 ± 0.02 eV. It becomes −3.25 − (−3.02) + (0.04) = −0.19 eV when fixed by the rival phases.

##### Its transition levels

Only charge 0 counts as a state of its own, so no level is found.

#### The Na-on-Ag antisite, on site Ag2

##### Charge 0

VASP printed this energy after each step of the relaxation, in eV, and then these last iterations.

```
   1 F= -.44102486E+03 E0= -.44102486E+03  d E =-.262210E-31
   1 F= -.44103626E+03 E0= -.44103626E+03  d E =-.441036E+03
   2 F= -.44103939E+03 E0= -.44103939E+03  d E =-.441039E+03
   3 F= -.44104081E+03 E0= -.44104081E+03  d E =-.441041E+03
   4 F= -.44104220E+03 E0= -.44104220E+03  d E =-.441042E+03
   5 F= -.44103675E+03 E0= -.44103675E+03  d E =-.441037E+03
   6 F= -.44104448E+03 E0= -.44104448E+03  d E =-.441044E+03
   7 F= -.44104333E+03 E0= -.44104333E+03  d E =-.441043E+03
   8 F= -.44104548E+03 E0= -.44104548E+03  d E =-.441045E+03
   1 F= -.44104568E+03 E0= -.44104568E+03  d E =-.250213E-25

       N       E                     dE             d eps       ncg     rms          rms(c)
DAV:   1    -0.441060483654E+03   -0.44106E+03   -0.94568E-01   416   0.215E+00    0.166E+00
DAV:   2    -0.441049825816E+03    0.10658E-01   -0.56576E-02   472   0.952E-01    0.533E-01
DAV:   3    -0.441045426235E+03    0.43996E-02   -0.17049E-02   520   0.414E-01    0.175E-01
DAV:   4    -0.441045666167E+03   -0.23993E-03   -0.68248E-03   536   0.262E-01    0.157E-01
DAV:   5    -0.441045677291E+03   -0.11125E-04   -0.52673E-04   312   0.180E-01
   1 F= -.44104568E+03 E0= -.44104568E+03  d E =-.250213E-25

  free  energy   TOTEN  =      -441.04567729 eV
  energy  without entropy=     -441.04567729  energy(sigma->0) =     -441.04567729
```

At this charge every ion could keep its nominal one. It started from PET-MAD's structure, slightly shaken. In 10 steps F fell by 0.02 eV, E0 ended at −441.0457 eV, and the largest force ended at 0.020 eV/Å. Its electrons are even in number, and this run had no unpaired spins. The relaxation and the second sampling of k took 7 min of wall time on 16 CPU cores.

Its atoms are Li 1 to 19, Na 20 to 25, Cl 26 to 57, K 58 to 59, Cu 60 to 63 and Ag 64. These are the relaxed atoms nearest to the defect, and any others that moved far.

| Atom | From the defect (Å) | Offset x, y, z (Å) | Moved (Å) |
|---|---|---|---|
| Na22 (the defect's) | 0.00 | 0.00 0.00 0.00 | 0.07 |
| Cl45 | 2.60 | 0.66 2.51 0.07 | 0.05 |
| Cl32 | 2.60 | −0.82 −2.46 0.22 | 0.04 |
| Cl31 | 2.80 | 1.36 −0.42 2.41 | 0.04 |
| Cl36 | 2.83 | 2.37 −0.23 −1.51 | 0.05 |
| Cl41 | 2.84 | −2.20 0.52 1.71 | 0.07 |
| Cl38 | 2.84 | −1.30 0.47 −2.48 | 0.07 |
| Cu62 | 3.60 | 2.38 2.06 −1.74 | 0.11 |
| Li19 | 3.78 | −2.83 −1.89 1.65 | 0.05 |
| Na24 | 3.81 | −1.48 3.12 1.59 | 0.05 |
| Li18 | 3.81 | 0.62 −2.84 2.46 | 0.04 |
| Li11 | 3.81 | 2.02 2.06 2.49 | 0.02 |
| Li17 | 3.81 | 3.52 −0.92 1.14 | 0.03 |
| Na23 | 3.86 | −2.30 −2.00 −2.37 | 0.01 |

VASP's levels round the last filled one were these, in eV.

```
 k-point     1 :       0.2300    0.2700   -0.3750
  band No.  band energies     occupation
    172       2.1868      2.00000
    173       2.2258      2.00000
    174       2.3300      2.00000
    175       2.4839      2.00000
    176       2.5549      2.00000
    177       2.5858      2.00000
    178       5.4472      0.00000
    179       6.4994      0.00000
    180       6.7093      0.00000
    181       6.8319      0.00000
    182       6.9539      0.00000
    183       7.4289      0.00000
```

The mean potential at the atoms differs from the perfect cell's so that +0.078 eV is added to each, and the perfect cell's highest filled level, 2.663 eV, is taken away. The shares are from VASP's projections on the atoms.

| Band | Level (eV) | Filling | Atoms spanned | Largest shares |
|---|---|---|---|---|
| 177 | 0.00 | 1.00 | 2.1 | Cu61 68%, Cu62 9%, Cu60 9% |
| 178 | 2.86 | 0.00 | 4.6 | Ag64 44%, Cu61 8%, Cl49 5% |

E_defect − E_perfect = −441.0457 − (−455.8332) = 14.788 eV.

With the second sampling of k the same atoms gave this.

```
   1 F= -.44104686E+03 E0= -.44104686E+03  d E =-.260125E-32
```

There the difference is −441.0469 − (−455.8319) = 14.785 eV. The error bar is √(0.002² + 0.000²), which is rounded to 0.01 eV.

Against the pure elements, with E_F = 0, E_f = 14.788 − (−3.274) + (−21.045) = −2.98 ± 0.01 eV. It becomes −2.98 − (−3.02) + (−0.02) = 0.01 eV when fixed by the rival phases.

##### Its transition levels

Only charge 0 counts as a state of its own, so no level is found.

#### The Li vacancy, on site Li16

##### Charge +1

VASP printed this energy after each step of the relaxation, in eV, and then these last iterations.

```
   1 F= -.45180946E+03 E0= -.45180929E+03  d E =-.334898E-03  mag=     2.0000
   1 F= -.45234920E+03 E0= -.45234902E+03  d E =-.452349E+03  mag=     2.0000
   2 F= -.45252959E+03 E0= -.45252956E+03  d E =-.452530E+03  mag=     2.0000
   3 F= -.45263222E+03 E0= -.45263219E+03  d E =-.452632E+03  mag=     2.0000
   4 F= -.45240097E+03 E0= -.45240090E+03  d E =-.452401E+03  mag=     2.0000
   5 F= -.45269593E+03 E0= -.45269590E+03  d E =-.452696E+03  mag=     2.0000
   6 F= -.45270911E+03 E0= -.45270908E+03  d E =-.452709E+03  mag=     2.0000
   7 F= -.45271518E+03 E0= -.45271516E+03  d E =-.452715E+03  mag=     2.0000
   8 F= -.45274692E+03 E0= -.45274690E+03  d E =-.452747E+03  mag=     2.0000
   9 F= -.45242811E+03 E0= -.45242810E+03  d E =-.452428E+03  mag=     2.0000
  10 F= -.45276677E+03 E0= -.45276676E+03  d E =-.452767E+03  mag=     2.0000
  11 F= -.45278485E+03 E0= -.45278484E+03  d E =-.452785E+03  mag=     2.0000
  12 F= -.45273398E+03 E0= -.45273398E+03  d E =-.452734E+03  mag=     2.0000
  13 F= -.45280472E+03 E0= -.45280472E+03  d E =-.452805E+03  mag=     2.0000
  14 F= -.45281948E+03 E0= -.45281948E+03  d E =-.452819E+03  mag=     2.0000
  15 F= -.45269773E+03 E0= -.45269773E+03  d E =-.452698E+03  mag=     2.0000
  16 F= -.45282030E+03 E0= -.45282030E+03  d E =-.452820E+03  mag=     2.0000
  17 F= -.45282382E+03 E0= -.45282382E+03  d E =-.452824E+03  mag=     2.0000
  18 F= -.45271140E+03 E0= -.45271140E+03  d E =-.452711E+03  mag=     2.0000
  19 F= -.45282257E+03 E0= -.45282257E+03  d E =-.452823E+03  mag=     2.0000
  20 F= -.45282918E+03 E0= -.45282918E+03  d E =-.452829E+03  mag=     2.0000
  21 F= -.45280236E+03 E0= -.45280236E+03  d E =-.452802E+03  mag=     2.0000
  22 F= -.45283200E+03 E0= -.45283200E+03  d E =-.452832E+03  mag=     2.0000
  23 F= -.45283667E+03 E0= -.45283667E+03  d E =-.452837E+03  mag=     2.0000
  24 F= -.45283799E+03 E0= -.45283799E+03  d E =-.452838E+03  mag=     2.0000
  25 F= -.45282891E+03 E0= -.45282891E+03  d E =-.452829E+03  mag=     2.0000
  26 F= -.45282234E+03 E0= -.45282234E+03  d E =-.452822E+03  mag=     2.0000
  27 F= -.45274383E+03 E0= -.45274383E+03  d E =-.452744E+03  mag=     2.0000
  28 F= -.45282067E+03 E0= -.45282067E+03  d E =-.452821E+03  mag=     2.0000
  29 F= -.45281476E+03 E0= -.45281476E+03  d E =-.452815E+03  mag=     2.0000
  30 F= -.45281111E+03 E0= -.45281111E+03  d E =-.452811E+03  mag=     2.0000
   1 F= -.45281405E+03 E0= -.45281405E+03  d E =-.491164E-06  mag=     2.0000
   1 F= -.45283927E+03 E0= -.45283927E+03  d E =-.599694E-06  mag=     2.0000

       N       E                     dE             d eps       ncg     rms          rms(c)
DAV:   1    -0.452839202958E+03   -0.45284E+03   -0.30802E-04   432   0.353E-01    0.703E-02
DAV:   2    -0.452839253577E+03   -0.50618E-04   -0.55668E-04   432   0.107E-01    0.596E-02
DAV:   3    -0.452839265553E+03   -0.11976E-04   -0.17353E-04   432   0.590E-02
   1 F= -.45283927E+03 E0= -.45283927E+03  d E =-.599694E-06  mag=     2.0000

  free  energy   TOTEN  =      -452.83926555 eV
  energy  without entropy=     -452.83926495  energy(sigma->0) =     -452.83926525
```

It has 2 holes more than the nominal charges would give. It started from the perfect crystal's positions, with the bonds round one or two ions bent to hold the extra charge, slightly shaken. In 33 steps F fell by 1.03 eV, E0 ended at −452.8393 eV, and the largest force ended at 0.044 eV/Å. The cell's moment is 2.00 μB. The relaxation and the second sampling of k took 136 min of wall time on 16 CPU cores.

Its atoms are Li 1 to 18, Na 19 to 23, Cl 24 to 55, K 56 to 57, Cu 58 to 61 and Ag 62 to 63. These are the relaxed atoms nearest to the defect, and any others that moved far or hold much spin, with the moments that VASP found in their spheres.

| Atom | From the defect (Å) | Offset x, y, z (Å) | Moved (Å) | Moment (μB) |
|---|---|---|---|---|
| Cl24 | 2.35 | −1.87 0.66 1.27 | 0.05 | 0.00 |
| Cl54 | 2.60 | 1.54 −0.28 2.07 | 0.09 | 0.00 |
| Cl33 | 2.73 | −0.78 −2.62 0.04 | 0.24 | 0.00 |
| Cl47 | 2.85 | −1.07 −0.08 −2.65 | 0.30 | 0.02 |
| Cl28 | 2.92 | 0.97 2.75 −0.01 | 0.26 | 0.02 |
| Cl37 | 3.25 | 2.49 0.19 −2.07 | 0.14 | 0.02 |
| Li12 | 3.30 | −0.52 0.26 3.25 | 0.17 | 0.00 |
| Li11 | 3.41 | −2.53 −1.82 1.38 | 0.18 | 0.00 |
| Li15 | 3.43 | 0.76 −2.72 1.94 | 0.18 | 0.00 |
| Na20 | 3.47 | −3.15 0.99 −1.07 | 0.20 | 0.00 |
| K57 | 3.52 | 1.35 −2.62 −1.92 | 0.17 | 0.00 |
| Li17 | 3.60 | −1.26 3.11 1.31 | 0.10 | 0.00 |
| Na22 | 3.69 | 3.58 −0.81 0.43 | 0.08 | 0.00 |
| Li14 | 3.70 | 2.15 2.17 2.09 | 0.05 | 0.00 |
| Cu61 | 3.93 | 2.91 2.26 −1.35 | 0.13 | 0.30 |
| Cu60 | 4.14 | −2.26 −1.98 −2.85 | 0.17 | 0.26 |
| Cl34 | 5.73 | −2.26 −4.20 −3.16 | 0.45 | 0.07 |
| Cu58 | 5.93 | −2.58 1.03 −5.24 | 0.32 | 0.40 |
| Cu59 | 6.84 | −0.42 −4.96 −4.69 | 0.46 | 0.41 |

VASP's levels round the last filled one were these, in eV.

```
 spin component 1
 k-point     1 :       0.2300    0.2700   -0.3750
  band No.  band energies     occupation
    174       0.8664      1.00000
    175       0.9333      1.00000
    176       0.9445      1.00000
    177       0.9882      1.00000
    178       1.0438      1.00000
    179       1.1431      1.00000
    180       5.3698      0.00000
    181       5.9271      0.00000
    182       6.3537      0.00000
    183       6.6552      0.00000
    184       6.7587      0.00000
    185       6.8164      0.00000
 spin component 2
 k-point     1 :       0.2300    0.2700   -0.3750
  band No.  band energies     occupation
    172       0.9890      1.00000
    173       1.0519      1.00000
    174       1.1724      1.00000
    175       1.2310      1.00000
    176       1.6456      1.00000
    177       1.7027      1.00000
    178       1.8281      0.00000
    179       1.9260      0.00000
    180       5.3866      0.00000
    181       5.9431      0.00000
    182       6.4215      0.00000
    183       6.7119      0.00000
```

The mean potential at the atoms differs from the perfect cell's so that +0.159 eV is added to each, and the perfect cell's highest filled level, 2.663 eV, is taken away. The shares are from VASP's projections on the atoms.

| Spin | Band | Level (eV) | Filling | Atoms spanned | Largest shares |
|---|---|---|---|---|---|
| up | 179 | −1.36 | 1.00 | 6.1 | Cu60 29%, Cu61 21%, Ag62 17% |
| up | 180 | 2.87 | 0.00 | 8 | Ag62 30%, Ag63 12%, Cu59 10% |
| down | 177 | −0.80 | 1.00 | 3.3 | Cu61 46%, Cu58 30%, Cl32 3% |
| down | 178 | −0.68 | 0.00 | 3.7 | Cu58 42%, Cu61 30%, Cl41 4% |

An extra carrier sits on Cu58, 5.9 Å away, so this state is a polaron at a distance from the defect, and a nearer ion might bind it more strongly.

VASP's potentials at the atoms were these, in eV.

```
       1 -29.2969       2 -29.2559       3 -29.3361       4 -29.4464       5 -29.2026
       6 -29.2827       7 -29.2363       8 -29.3837       9 -29.2553      10 -29.2947
      11 -29.0529      12 -29.0519      13 -29.0734      14 -29.1095      15 -29.0152
      16 -28.8654      17 -29.2950      18 -29.3019      19 -51.1177      20 -51.2474
      21 -51.1915      22 -51.2406      23 -50.7844      24 -95.7448      25 -96.2024
      26 -96.4161      27 -96.2041      28 -96.2080      29 -96.1013      30 -96.4423
      31 -96.2038      32 -96.5416      33 -95.5157      34 -96.9782      35 -96.1288
      36 -96.1801      37 -96.7545      38 -96.6091      39 -96.1437      40 -96.6835
      41 -96.5902      42 -96.5044      43 -96.8582      44 -96.8076      45 -96.4542
      46 -96.3537      47 -96.5744      48 -96.1195      49 -96.3383      50 -96.1857
      51 -96.6563      52 -96.1629      53 -96.1245      54 -95.8081      55 -96.5669
      56 -14.1032      57 -13.9685      58 -74.2880      59 -74.3951      60 -73.6546
      61 -73.7824      62 -80.4089      63 -80.1878
```

Cu59, 6.8 Å away, lies 2.3 V from the far atoms' median, and its moment has gone from 0.00 to 0.41 μB, so it holds a carrier. So the alignment leaves out Cu59, Cl34, Cl38, Cl49, Cl51 and Cl55. Cu58, 5.9 Å away, lies 2.2 V from the far atoms' median, and its moment has gone from 0.00 to 0.40 μB, so it holds a carrier. So the alignment leaves out Cu58, Cl40, Cl41, Cl44, Cl45 and Cl46.

The point-charge model gives +0.138 eV for the images. Beyond 4.89 Å the 27 remaining far atoms' potentials differ from the model's by +0.043 V, with a scatter of 0.182 V. So E_corr = 0.138 − (+1)(0.043) = +0.096 eV.

E_defect − E_perfect = −452.8393 − (−455.8332) = 2.994 eV.

With the second sampling of k the same atoms gave this.

```
   1 F= -.45281619E+03 E0= -.45281619E+03  d E =-.147104E-05  mag=     2.0000
```

There the difference is −452.8162 − (−455.8319) = 3.016 eV. The error bar is √(0.022² + 0.182² + 0.002²), which is rounded to 0.19 eV.

Against the pure elements, with E_F = 0, E_f = 2.994 + (0.096) + (−2.320) + (+1)(1.530) = 2.30 ± 0.19 eV. It becomes 2.30 + (−2.95) = −0.65 eV when fixed by the rival phases.

##### Charge 0

VASP printed this energy after each step of the relaxation, in eV, and then these last iterations.

```
   1 F= -.45050485E+03 E0= -.45050084E+03  d E =-.801519E-02  mag=     1.0004
   1 F= -.45072649E+03 E0= -.45072258E+03  d E =-.780892E-02  mag=     1.0000
   1 F= -.45078194E+03 E0= -.45077838E+03  d E =-.711912E-02  mag=     1.0000
   1 F= -.45079331E+03 E0= -.45078998E+03  d E =-.667147E-02  mag=     1.0000
   1 F= -.45080334E+03 E0= -.45080040E+03  d E =-.587279E-02  mag=     1.0000
   1 F= -.45080885E+03 E0= -.45080605E+03  d E =-.559465E-02  mag=     1.0000
   1 F= -.45081488E+03 E0= -.45081224E+03  d E =-.528534E-02  mag=     1.0000
   1 F= -.45081493E+03 E0= -.45081252E+03  d E =-.480872E-02  mag=     1.0000
   1 F= -.45082006E+03 E0= -.45081759E+03  d E =-.494006E-02  mag=     1.0000
   1 F= -.45082313E+03 E0= -.45082083E+03  d E =-.460637E-02  mag=     1.0000
   1 F= -.45082412E+03 E0= -.45082196E+03  d E =-.431510E-02  mag=     1.0000
   1 F= -.45082664E+03 E0= -.45082438E+03  d E =-.452486E-02  mag=     1.0000

       N       E                     dE             d eps       ncg     rms          rms(c)
...
DAV:  13    -0.450819206968E+03   -0.12639E-01   -0.48693E-03   888   0.358E-01    0.207E+00
DAV:  14    -0.450820095548E+03   -0.88858E-03   -0.50503E-02   800   0.684E-01    0.142E+00
DAV:  15    -0.450824915811E+03   -0.48203E-02   -0.14418E-02   944   0.471E-01    0.466E-01
DAV:  16    -0.450826341123E+03   -0.14253E-02   -0.35554E-03   744   0.350E-01    0.324E-01
DAV:  17    -0.450826612839E+03   -0.27172E-03   -0.21418E-03   696   0.156E-01    0.282E-01
DAV:  18    -0.450826640415E+03   -0.27575E-04   -0.19415E-04   472   0.113E-01
   1 F= -.45082664E+03 E0= -.45082438E+03  d E =-.452486E-02  mag=     1.0000

  free  energy   TOTEN  =      -450.82664041 eV
  energy  without entropy=     -450.82211556  energy(sigma->0) =     -450.82437799
```

It has 1 hole more than the nominal charges would give. It started from PET-MAD's structure, with the bonds round one or two ions bent to hold the extra charge, slightly shaken. In 12 steps F fell by 0.32 eV, E0 ended at −450.8244 eV, and the largest force ended at 0.044 eV/Å. The cell's moment is 1.00 μB. The relaxation and the second sampling of k took 147 min of wall time on 16 CPU cores.

Its atoms are Li 1 to 18, Na 19 to 23, Cl 24 to 55, K 56 to 57, Cu 58 to 61 and Ag 62 to 63. These are the relaxed atoms nearest to the defect, and any others that moved far or hold much spin, with the moments that VASP found in their spheres.

| Atom | From the defect (Å) | Offset x, y, z (Å) | Moved (Å) | Moment (μB) |
|---|---|---|---|---|
| Cl24 | 2.38 | −1.89 0.66 1.27 | 0.03 | 0.00 |
| Cl54 | 2.62 | 1.55 −0.28 2.09 | 0.11 | 0.00 |
| Cl33 | 2.72 | −0.76 −2.60 0.10 | 0.21 | 0.00 |
| Cl47 | 2.84 | −1.05 −0.13 −2.63 | 0.28 | 0.01 |
| Cl28 | 2.90 | 0.90 2.76 0.03 | 0.21 | 0.01 |
| Cl37 | 3.26 | 2.50 0.20 −2.09 | 0.15 | 0.01 |
| Li12 | 3.32 | −0.53 0.27 3.27 | 0.15 | 0.00 |
| Li11 | 3.41 | −2.55 −1.81 1.38 | 0.17 | 0.00 |
| Li15 | 3.45 | 0.77 −2.73 1.97 | 0.15 | 0.00 |
| K57 | 3.48 | 1.30 −2.59 −1.92 | 0.20 | 0.00 |
| Na20 | 3.48 | −3.15 0.99 −1.12 | 0.18 | 0.00 |
| Li17 | 3.60 | −1.25 3.11 1.31 | 0.10 | 0.00 |
| Na22 | 3.69 | 3.57 −0.81 0.43 | 0.09 | 0.00 |
| Li14 | 3.70 | 2.15 2.18 2.08 | 0.05 | 0.00 |
| Cu61 | 3.88 | 2.89 2.26 −1.29 | 0.10 | 0.14 |
| Cu60 | 4.19 | −2.34 −1.96 −2.87 | 0.20 | 0.17 |
| Cl34 | 5.68 | −2.35 −4.22 −3.01 | 0.30 | 0.03 |
| Cu58 | 6.04 | −2.56 1.17 −5.34 | 0.15 | 0.23 |
| Cu59 | 6.79 | −0.60 −4.93 −4.62 | 0.27 | 0.22 |

VASP's levels round the last filled one were these, in eV.

```
 spin component 1
 k-point     1 :       0.2300    0.2700   -0.3750
  band No.  band energies     occupation
    174       1.4161      1.00000
    175       1.4540      1.00000
    176       1.4826      1.00000
    177       1.5657      1.00000
    178       1.6164      1.00000
    179       1.7175      1.00000
    180       5.3852      0.00000
    181       5.9679      0.00000
    182       6.4880      0.00000
    183       6.7207      0.00000
    184       6.8574      0.00000
    185       6.9287      0.00000
 spin component 2
 k-point     1 :       0.2300    0.2700   -0.3750
  band No.  band energies     occupation
    173       1.5633      1.00000
    174       1.5792      1.00000
    175       1.7182      1.00000
    176       1.9792      1.00000
    177       2.0616      1.00000
    178       2.1443      0.91179
    179       2.1825      0.08821
    180       5.3949      0.00000
    181       5.9753      0.00000
    182       6.5249      0.00000
    183       6.7520      0.00000
    184       6.8841      0.00000
```

The mean potential at the atoms differs from the perfect cell's so that +0.119 eV is added to each, and the perfect cell's highest filled level, 2.663 eV, is taken away. The shares are from VASP's projections on the atoms.

| Spin | Band | Level (eV) | Filling | Atoms spanned | Largest shares |
|---|---|---|---|---|---|
| up | 179 | −0.83 | 1.00 | 2 | Cu61 70%, Cl26 4%, Cl32 4% |
| up | 180 | 2.84 | 0.00 | 7.4 | Ag62 32%, Cu59 10%, Ag63 10% |
| down | 178 | −0.40 | 0.91 | 5.3 | Cu58 29%, Cu59 23%, Cu61 21% |
| down | 179 | −0.36 | 0.09 | 5.9 | Cu58 24%, Cu59 23%, Cu60 19% |

E_defect − E_perfect = −450.8244 − (−455.8332) = 5.009 eV.

With the second sampling of k the same atoms gave this.

```
   1 F= -.45082047E+03 E0= -.45081922E+03  d E =-.250209E-02  mag=     1.0000
```

There the difference is −450.8192 − (−455.8319) = 5.013 eV. The error bar is √(0.004² + 0.002²), which is rounded to 0.01 eV.

Against the pure elements, with E_F = 0, E_f = 5.009 + (−2.320) = 2.69 ± 0.01 eV. It becomes 2.69 + (−2.95) = −0.26 eV when fixed by the rival phases.

##### Charge −1

VASP printed this energy after each step of the relaxation, in eV, and then these last iterations.

```
   1 F= -.44810603E+03 E0= -.44810603E+03  d E =-.174074E-24
   1 F= -.44833873E+03 E0= -.44833873E+03  d E =-.448339E+03
   2 F= -.44843434E+03 E0= -.44843434E+03  d E =-.448434E+03
   3 F= -.44845307E+03 E0= -.44845307E+03  d E =-.448453E+03
   4 F= -.44846472E+03 E0= -.44846472E+03  d E =-.448465E+03
   5 F= -.44846971E+03 E0= -.44846971E+03  d E =-.448470E+03
   6 F= -.44847249E+03 E0= -.44847249E+03  d E =-.448472E+03
   7 F= -.44847411E+03 E0= -.44847411E+03  d E =-.448474E+03
   8 F= -.44847589E+03 E0= -.44847589E+03  d E =-.448476E+03
   1 F= -.44847676E+03 E0= -.44847676E+03  d E =-.301859E-31

       N       E                     dE             d eps       ncg     rms          rms(c)
DAV:   1    -0.448507300943E+03   -0.44851E+03   -0.12298E+00   432   0.250E+00    0.245E+00
DAV:   2    -0.448485467541E+03    0.21833E-01   -0.85921E-02   528   0.113E+00    0.739E-01
DAV:   3    -0.448475934882E+03    0.95327E-02   -0.35881E-02   464   0.514E-01    0.177E-01
DAV:   4    -0.448476768728E+03   -0.83385E-03   -0.13593E-02   536   0.368E-01    0.245E-01
DAV:   5    -0.448476757832E+03    0.10896E-04   -0.43340E-04   296   0.168E-01
   1 F= -.44847676E+03 E0= -.44847676E+03  d E =-.301859E-31

  free  energy   TOTEN  =      -448.47675783 eV
  energy  without entropy=     -448.47675783  energy(sigma->0) =     -448.47675783
```

At this charge every ion could keep its nominal one. It started from the perfect crystal's positions, slightly shaken. In 10 steps F fell by 0.37 eV, E0 ended at −448.4768 eV, and the largest force ended at 0.021 eV/Å. Its electrons are even in number, and this run had no unpaired spins. The relaxation and the second sampling of k took 9 min of wall time on 16 CPU cores.

Its atoms are Li 1 to 18, Na 19 to 23, Cl 24 to 55, K 56 to 57, Cu 58 to 61 and Ag 62 to 63. These are the relaxed atoms nearest to the defect, and any others that moved far.

| Atom | From the defect (Å) | Offset x, y, z (Å) | Moved (Å) |
|---|---|---|---|
| Cl24 | 2.38 | −1.89 0.67 1.28 | 0.04 |
| Cl54 | 2.63 | 1.57 −0.29 2.10 | 0.12 |
| Cl33 | 2.71 | −0.73 −2.60 0.16 | 0.18 |
| Cl47 | 2.74 | −0.99 −0.18 −2.55 | 0.20 |
| Cl28 | 2.89 | 0.87 2.76 0.04 | 0.20 |
| Cl37 | 3.32 | 2.55 0.20 −2.11 | 0.18 |
| Li12 | 3.32 | −0.54 0.26 3.27 | 0.14 |
| Li11 | 3.44 | −2.61 −1.83 1.29 | 0.10 |
| K57 | 3.45 | 1.27 −2.57 −1.93 | 0.23 |
| Na20 | 3.48 | −3.14 0.98 −1.13 | 0.19 |
| Li15 | 3.49 | 0.78 −2.75 2.00 | 0.11 |
| Li17 | 3.60 | −1.25 3.11 1.30 | 0.10 |
| Na22 | 3.67 | 3.56 −0.81 0.39 | 0.11 |
| Li14 | 3.69 | 2.16 2.18 2.05 | 0.05 |

VASP's levels round the last filled one were these, in eV.

```
 k-point     1 :       0.2300    0.2700   -0.3750
  band No.  band energies     occupation
    174       2.1365      2.00000
    175       2.1962      2.00000
    176       2.3632      2.00000
    177       2.4711      2.00000
    178       2.5170      2.00000
    179       2.5383      2.00000
    180       5.4282      0.00000
    181       6.0052      0.00000
    182       6.6025      0.00000
    183       6.8386      0.00000
    184       6.9032      0.00000
    185       7.0255      0.00000
```

The mean potential at the atoms differs from the perfect cell's so that +0.082 eV is added to each, and the perfect cell's highest filled level, 2.663 eV, is taken away. The shares are from VASP's projections on the atoms.

| Band | Level (eV) | Filling | Atoms spanned | Largest shares |
|---|---|---|---|---|
| 179 | −0.04 | 1.00 | 3.6 | Cu59 40%, Cu58 33%, Cu60 12% |
| 180 | 2.85 | 0.00 | 6.9 | Ag62 34%, Ag63 9%, Cu59 9% |

VASP's potentials at the atoms were these, in eV.

```
       1 -29.4383       2 -29.3902       3 -29.2618       4 -29.2844       5 -29.4084
       6 -29.3819       7 -29.3098       8 -29.4922       9 -29.5057      10 -29.4743
      11 -29.2183      12 -29.3019      13 -29.2714      14 -29.3245      15 -29.1599
      16 -29.1536      17 -29.4208      18 -29.4213      19 -51.1857      20 -51.3710
      21 -51.3711      22 -51.3202      23 -50.9856      24 -95.9213      25 -96.3362
      26 -96.4302      27 -96.3209      28 -96.2026      29 -96.2115      30 -96.4990
      31 -96.3399      32 -96.4162      33 -95.5930      34 -96.7382      35 -96.2780
      36 -96.2763      37 -96.5662      38 -96.3622      39 -96.2643      40 -96.3807
      41 -96.3511      42 -96.5102      43 -96.4973      44 -96.7718      45 -96.3171
      46 -96.5012      47 -96.3517      48 -96.3318      49 -96.3869      50 -96.2871
      51 -96.3925      52 -96.2661      53 -96.3070      54 -96.0086      55 -96.1384
      56 -14.1926      57 -14.0460      58 -72.1542      59 -72.1533      60 -72.1818
      61 -72.2570      62 -80.2714      63 -80.1303
```

The point-charge model gives +0.138 eV for the images. Beyond 4.89 Å the 39 far atoms' potentials differ from the model's by +0.070 V, with a scatter of 0.081 V. So E_corr = 0.138 − (−1)(0.070) = +0.208 eV.

E_defect − E_perfect = −448.4768 − (−455.8332) = 7.356 eV.

With the second sampling of k the same atoms gave this.

```
   1 F= -.44847458E+03 E0= -.44847458E+03  d E =-.697148E-34
```

There the difference is −448.4746 − (−455.8319) = 7.357 eV. The error bar is √(0.001² + 0.081² + 0.001²), which is rounded to 0.08 eV.

Against the pure elements, with E_F = 0, E_f = 7.356 + (0.208) + (−2.320) + (−1)(1.530) = 3.71 ± 0.08 eV. It becomes 3.71 + (−2.95) = 0.77 eV when fixed by the rival phases.

##### Its transition levels

Its lowest states cross where E_F = (2.69 − (2.30))/1 = 0.39 eV, from +1 to 0 and E_F = (3.71 − (2.69))/1 = 1.03 eV, from 0 to −1.

#### The Li interstitial, from void 4

##### Charge +1

VASP printed this energy after each step of the relaxation, in eV, and then these last iterations.

```
   1 F= -.46245793E+03 E0= -.46245793E+03  d E =-.888431E-16
   1 F= -.46250453E+03 E0= -.46250453E+03  d E =-.462505E+03
   2 F= -.46252279E+03 E0= -.46252279E+03  d E =-.462523E+03
   3 F= -.46253007E+03 E0= -.46253007E+03  d E =-.462530E+03
   4 F= -.46253638E+03 E0= -.46253638E+03  d E =-.462536E+03
   5 F= -.46253889E+03 E0= -.46253889E+03  d E =-.462539E+03
   6 F= -.46254053E+03 E0= -.46254053E+03  d E =-.462541E+03
   7 F= -.46254171E+03 E0= -.46254171E+03  d E =-.462542E+03
   8 F= -.46254225E+03 E0= -.46254225E+03  d E =-.462542E+03
   1 F= -.46254276E+03 E0= -.46254276E+03  d E =-.161007E-32

       N       E                     dE             d eps       ncg     rms          rms(c)
DAV:   1    -0.462570275295E+03   -0.46257E+03   -0.18141E+00   400   0.306E+00    0.237E+00
DAV:   2    -0.462552281332E+03    0.17994E-01   -0.12200E-01   432   0.120E+00    0.791E-01
DAV:   3    -0.462542548456E+03    0.97329E-02   -0.32471E-02   560   0.628E-01    0.277E-01
DAV:   4    -0.462542805171E+03   -0.25672E-03   -0.16858E-02   544   0.544E-01    0.221E-01
DAV:   5    -0.462542842767E+03   -0.37596E-04   -0.22901E-03   448   0.350E-01    0.175E-01
DAV:   6    -0.462542763342E+03    0.79425E-04   -0.38331E-04   296   0.805E-02
   1 F= -.46254276E+03 E0= -.46254276E+03  d E =-.161007E-32

  free  energy   TOTEN  =      -462.54276334 eV
  energy  without entropy=     -462.54276334  energy(sigma->0) =     -462.54276334
```

At this charge every ion could keep its nominal one. It started from PET-MAD's structure, slightly shaken. In 10 steps F fell by 0.08 eV, E0 ended at −462.5428 eV, and the largest force ended at 0.028 eV/Å. Its electrons are even in number, and this run had no unpaired spins. The relaxation and the second sampling of k took 8 min of wall time on 16 CPU cores.

Its atoms are Li 1 to 20, Na 21 to 25, Cl 26 to 57, K 58 to 59, Cu 60 to 63 and Ag 64 to 65. These are the relaxed atoms nearest to the defect, and any others that moved far.

| Atom | From the defect (Å) | Offset x, y, z (Å) | Moved (Å) |
|---|---|---|---|
| Li20 (the defect's) | 0.00 | 0.00 0.00 0.00 |  |
| Cl53 | 2.26 | −1.44 1.48 −0.92 | 0.12 |
| Cl39 | 2.30 | −0.76 −1.29 1.75 | 0.07 |
| Cl43 | 2.34 | 2.34 0.02 0.11 | 0.11 |
| Cl44 | 2.52 | −0.20 −1.64 −1.90 | 0.35 |
| Li1 | 2.78 | 0.42 0.79 −2.63 | 0.41 |
| Cu63 | 2.86 | −0.52 0.79 2.69 | 0.22 |
| Na21 | 2.87 | 1.39 −2.50 0.30 | 0.32 |
| Ag64 | 3.08 | −2.59 −1.56 −0.62 | 0.31 |
| Na23 | 3.53 | 2.32 2.64 0.29 | 0.10 |
| Cl34 | 3.54 | 0.19 2.85 2.09 | 0.10 |
| Cl57 | 3.98 | 1.25 3.01 −2.29 | 0.04 |
| K58 | 4.13 | −3.69 1.52 1.06 | 0.02 |
| Cu61 | 4.18 | −1.53 3.82 −0.73 | 0.14 |

These pairs are much closer than any of their kind in the perfect crystal: Li–Li at 2.78 Å, Na–Li at 2.87 Å and Ag–Li at 3.08 Å.

VASP's levels round the last filled one were these, in eV.

```
 k-point     1 :       0.2300    0.2700   -0.3750
  band No.  band energies     occupation
    174       2.2337      2.00000
    175       2.3180      2.00000
    176       2.3522      2.00000
    177       2.5752      2.00000
    178       2.6273      2.00000
    179       2.6439      2.00000
    180       5.4362      0.00000
    181       6.1332      0.00000
    182       6.4792      0.00000
    183       6.8082      0.00000
    184       6.9336      0.00000
    185       7.0179      0.00000
```

The mean potential at the atoms differs from the perfect cell's so that −0.069 eV is added to each, and the perfect cell's highest filled level, 2.663 eV, is taken away. The shares are from VASP's projections on the atoms.

| Band | Level (eV) | Filling | Atoms spanned | Largest shares |
|---|---|---|---|---|
| 179 | −0.09 | 1.00 | 2.8 | Cu61 53%, Cu60 26%, Cu62 7% |
| 180 | 2.70 | 0.00 | 5.6 | Ag64 40%, Cl49 6%, Cu61 6% |

VASP's potentials at the atoms were these, in eV.

```
       1 -29.0635       2 -29.0625       3 -28.9319       4 -29.0863       5 -29.3166
       6 -29.1261       7 -28.9570       8 -29.2558       9 -29.3951      10 -29.1312
      11 -29.0061      12 -29.1186      13 -29.0055      14 -29.0729      15 -28.8508
      16 -29.2297      17 -29.3852      18 -29.1977      19 -29.1134      20 -29.1801
      21 -51.1204      22 -51.1259      23 -51.1585      24 -51.0236      25 -50.7204
      26 -96.1303      27 -96.0563      28 -96.2926      29 -96.1398      30 -96.3137
      31 -96.0768      32 -96.2201      33 -96.0567      34 -96.2665      35 -95.7995
      36 -96.5877      37 -96.0917      38 -96.1459      39 -96.8746      40 -96.2604
      41 -96.0063      42 -96.1687      43 -96.5640      44 -96.3776      45 -96.3095
      46 -96.5086      47 -96.1710      48 -96.3692      49 -96.6015      50 -96.1974
      51 -96.2474      52 -96.0066      53 -96.4589      54 -96.0239      55 -96.0839
      56 -96.1017      57 -95.9339      58 -13.9327      59 -13.8882      60 -71.9790
      61 -72.0331      62 -72.0563      63 -72.4050      64 -80.2174      65 -79.8701
```

The point-charge model gives +0.138 eV for the images. Beyond 4.89 Å the 37 far atoms' potentials differ from the model's by −0.064 V, with a scatter of 0.055 V. So E_corr = 0.138 − (+1)(−0.064) = +0.203 eV.

E_defect − E_perfect = −462.5428 − (−455.8332) = −6.710 eV.

With the second sampling of k the same atoms gave this.

```
   1 F= -.46254280E+03 E0= -.46254280E+03  d E =-.547302E-24
```

There the difference is −462.5428 − (−455.8319) = −6.711 eV. The error bar is √(0.001² + 0.055² + 0.001²), which is rounded to 0.06 eV.

Against the pure elements, with E_F = 0, E_f = −6.710 + (0.203) − (−2.320) + (+1)(1.530) = −2.66 ± 0.06 eV. It becomes −2.66 − (−2.95) = 0.29 eV when fixed by the rival phases.

##### Charge 0

VASP printed this energy after each step of the relaxation, in eV, and then these last iterations.

```
   1 F= -.45692276E+03 E0= -.45692276E+03  d E =-.826586E-15  mag=     1.0000
   1 F= -.45730961E+03 E0= -.45730961E+03  d E =-.457310E+03  mag=     1.0000
   2 F= -.45750847E+03 E0= -.45750847E+03  d E =-.457508E+03  mag=     1.0000
   3 F= -.45758857E+03 E0= -.45758857E+03  d E =-.457589E+03  mag=     1.0000
   4 F= -.45761337E+03 E0= -.45761337E+03  d E =-.457613E+03  mag=     1.0000
   5 F= -.45764864E+03 E0= -.45764864E+03  d E =-.457649E+03  mag=     1.0000
   6 F= -.45766656E+03 E0= -.45766656E+03  d E =-.457667E+03  mag=     1.0000
   7 F= -.45769189E+03 E0= -.45769189E+03  d E =-.457692E+03  mag=     1.0000
   8 F= -.45772835E+03 E0= -.45772835E+03  d E =-.457728E+03  mag=     1.0000
   9 F= -.45776027E+03 E0= -.45776027E+03  d E =-.457760E+03  mag=     1.0000
  10 F= -.45779121E+03 E0= -.45779121E+03  d E =-.457791E+03  mag=     1.0000
  11 F= -.45782429E+03 E0= -.45782429E+03  d E =-.457824E+03  mag=     1.0000
  12 F= -.45779444E+03 E0= -.45779444E+03  d E =-.457794E+03  mag=     1.0000
  13 F= -.45785150E+03 E0= -.45785150E+03  d E =-.457851E+03  mag=     1.0000
  14 F= -.45786705E+03 E0= -.45786705E+03  d E =-.457867E+03  mag=     1.0000
  15 F= -.45788000E+03 E0= -.45788000E+03  d E =-.457880E+03  mag=     1.0000
  16 F= -.45789399E+03 E0= -.45789399E+03  d E =-.457894E+03  mag=     1.0000
  17 F= -.45791439E+03 E0= -.45791439E+03  d E =-.457914E+03  mag=     1.0000
  18 F= -.45792170E+03 E0= -.45792170E+03  d E =-.457922E+03  mag=     1.0000
  19 F= -.45793944E+03 E0= -.45793944E+03  d E =-.457939E+03  mag=     1.0000
  20 F= -.45795809E+03 E0= -.45795809E+03  d E =-.457958E+03  mag=     1.0000
  21 F= -.45796856E+03 E0= -.45796856E+03  d E =-.457969E+03  mag=     1.0000
  22 F= -.45796836E+03 E0= -.45796836E+03  d E =-.457968E+03  mag=     1.0000
  23 F= -.45798407E+03 E0= -.45798407E+03  d E =-.457984E+03  mag=     1.0000
  24 F= -.45798772E+03 E0= -.45798772E+03  d E =-.457988E+03  mag=     1.0000
  25 F= -.45799190E+03 E0= -.45799190E+03  d E =-.457992E+03  mag=     1.0000
  26 F= -.45799371E+03 E0= -.45799371E+03  d E =-.457994E+03  mag=     1.0000
   1 F= -.45799569E+03 E0= -.45799569E+03  d E =-.234788E-29  mag=     1.0000

       N       E                     dE             d eps       ncg     rms          rms(c)
DAV:   1    -0.458059110188E+03   -0.45806E+03   -0.29093E+00   824   0.385E+00    0.349E+00
DAV:   2    -0.458014394176E+03    0.44716E-01   -0.20963E-01  1024   0.182E+00    0.108E+00
DAV:   3    -0.457994780646E+03    0.19614E-01   -0.76957E-02  1080   0.869E-01    0.315E-01
DAV:   4    -0.457995729456E+03   -0.94881E-03   -0.25462E-02  1088   0.684E-01    0.355E-01
DAV:   5    -0.457995817964E+03   -0.88508E-04   -0.22859E-03  1024   0.372E-01    0.252E-01
DAV:   6    -0.457995693491E+03    0.12447E-03   -0.27430E-04   544   0.105E-01
   1 F= -.45799569E+03 E0= -.45799569E+03  d E =-.234788E-29  mag=     1.0000

  free  energy   TOTEN  =      -457.99569349 eV
  energy  without entropy=     -457.99569349  energy(sigma->0) =     -457.99569349
```

It has 1 electron more than the nominal charges would give. It started from PET-MAD's structure, with the bonds round one or two ions bent to hold the extra charge, slightly shaken. In 28 steps F fell by 1.07 eV, E0 ended at −457.9957 eV, and the largest force ended at 0.034 eV/Å. The cell's moment is 1.00 μB. The relaxation and the second sampling of k took 27 min of wall time on 16 CPU cores.

Its atoms are Li 1 to 20, Na 21 to 25, Cl 26 to 57, K 58 to 59, Cu 60 to 63 and Ag 64 to 65. These are the relaxed atoms nearest to the defect, and any others that moved far or hold much spin, with the moments that VASP found in their spheres.

| Atom | From the defect (Å) | Offset x, y, z (Å) | Moved (Å) | Moment (μB) |
|---|---|---|---|---|
| Li20 (the defect's) | 0.00 | 0.00 0.00 0.00 |  | 0.04 |
| Cl53 | 2.30 | 0.18 2.26 −0.38 | 0.13 | 0.01 |
| Cl44 | 2.33 | 1.30 −1.05 −1.62 | 0.07 | 0.00 |
| Cl39 | 2.36 | 0.76 −0.44 2.19 | 0.15 | 0.01 |
| Ag64 | 2.65 | −2.42 −1.06 −0.14 | 1.64 | 0.22 |
| Li1 | 3.16 | 2.08 1.49 −1.85 | 0.20 | 0.00 |
| Na21 | 3.24 | 2.78 −1.52 0.67 | 0.10 | 0.00 |
| K58 | 3.48 | −2.22 2.20 1.53 | 0.12 | 0.02 |
| Cl46 | 3.53 | −2.28 0.03 −2.69 | 0.58 | 0.08 |
| Cu63 | 3.60 | 1.03 1.64 3.03 | 0.08 | 0.00 |
| Li2 | 3.75 | −1.53 2.40 −2.43 | 0.13 | 0.00 |
| Cl40 | 3.87 | −1.47 −3.55 −0.45 | 0.19 | 0.02 |
| Li9 | 3.87 | −0.14 −0.70 −3.80 | 0.07 | 0.00 |
| Cl49 | 3.89 | −2.94 −0.61 2.47 | 0.57 | 0.06 |

These pairs are much closer than any of their kind in the perfect crystal: Cu–Ag at 2.60 Å, Ag–Li at 2.65 Å, Cu–Ag at 2.70 Å and Li–Ag at 2.96 Å.

VASP's levels round the last filled one were these, in eV.

```
 spin component 1
 k-point     1 :       0.2300    0.2700   -0.3750
  band No.  band energies     occupation
    175       2.2098      1.00000
    176       2.2621      1.00000
    177       2.3719      1.00000
    178       2.4451      1.00000
    179       2.5465      1.00000
    180       4.0219      1.00000
    181       5.9237      0.00000
    182       6.0297      0.00000
    183       6.3492      0.00000
    184       6.7931      0.00000
    185       6.9811      0.00000
    186       7.3488      0.00000
 spin component 2
 k-point     1 :       0.2300    0.2700   -0.3750
  band No.  band energies     occupation
    174       2.2107      1.00000
    175       2.2527      1.00000
    176       2.2939      1.00000
    177       2.3779      1.00000
    178       2.5505      1.00000
    179       2.5770      1.00000
    180       4.7419      0.00000
    181       5.9878      0.00000
    182       6.3710      0.00000
    183       6.4539      0.00000
    184       6.8243      0.00000
    185       7.0438      0.00000
```

The mean potential at the atoms differs from the perfect cell's so that −0.063 eV is added to each, and the perfect cell's highest filled level, 2.663 eV, is taken away. The shares are from VASP's projections on the atoms.

| Spin | Band | Level (eV) | Filling | Atoms spanned | Largest shares |
|---|---|---|---|---|---|
| up | 180 | 1.30 | 1.00 | 5.4 | Ag64 36%, Cu60 18%, Cl46 11% |
| up | 181 | 3.20 | 0.00 | 11.6 | Ag65 24%, Cu62 8%, Cu60 7% |
| down | 179 | −0.15 | 1.00 | 1.7 | Cu60 77%, Cu61 5%, Cl47 3% |
| down | 180 | 2.02 | 0.00 | 5.6 | Ag64 36%, Cu60 16%, Cl46 10% |

E_defect − E_perfect = −457.9957 − (−455.8332) = −2.162 eV.

With the second sampling of k the same atoms gave this.

```
   1 F= -.45800100E+03 E0= -.45800100E+03  d E =-.104595E-15  mag=     1.0000
```

There the difference is −458.0010 − (−455.8319) = −2.169 eV. The error bar is √(0.007² + 0.003²), which is rounded to 0.01 eV.

Against the pure elements, with E_F = 0, E_f = −2.162 − (−2.320) = 0.16 ± 0.01 eV. It becomes 0.16 − (−2.95) = 3.10 eV when fixed by the rival phases.

##### Charge −1

VASP printed this energy after each step of the relaxation, in eV, and then these last iterations.

```
   1 F= -.45116811E+03 E0= -.45116811E+03  d E =-.135522E-14
   1 F= -.45177553E+03 E0= -.45177553E+03  d E =-.451776E+03
   2 F= -.45229802E+03 E0= -.45229802E+03  d E =-.452298E+03
   3 F= -.45249922E+03 E0= -.45249922E+03  d E =-.452499E+03
   4 F= -.45268179E+03 E0= -.45268179E+03  d E =-.452682E+03
   5 F= -.45283531E+03 E0= -.45283531E+03  d E =-.452835E+03
   6 F= -.45302746E+03 E0= -.45302746E+03  d E =-.453027E+03
   7 F= -.45309514E+03 E0= -.45309514E+03  d E =-.453095E+03
   8 F= -.45325321E+03 E0= -.45325321E+03  d E =-.453253E+03
   9 F= -.45340075E+03 E0= -.45340075E+03  d E =-.453401E+03
  10 F= -.45343499E+03 E0= -.45343499E+03  d E =-.453435E+03
  11 F= -.45352831E+03 E0= -.45352831E+03  d E =-.453528E+03
  12 F= -.45355995E+03 E0= -.45355995E+03  d E =-.453560E+03
  13 F= -.45360206E+03 E0= -.45360206E+03  d E =-.453602E+03
  14 F= -.45364136E+03 E0= -.45364136E+03  d E =-.453641E+03
  15 F= -.45371746E+03 E0= -.45371746E+03  d E =-.453717E+03
  16 F= -.45378157E+03 E0= -.45378157E+03  d E =-.453782E+03
  17 F= -.45386739E+03 E0= -.45386739E+03  d E =-.453867E+03
  18 F= -.45391994E+03 E0= -.45391994E+03  d E =-.453920E+03
  19 F= -.45401104E+03 E0= -.45401104E+03  d E =-.454011E+03
  20 F= -.45412398E+03 E0= -.45412398E+03  d E =-.454124E+03
  21 F= -.45420666E+03 E0= -.45420666E+03  d E =-.454207E+03
  22 F= -.45429086E+03 E0= -.45429086E+03  d E =-.454291E+03
  23 F= -.45439098E+03 E0= -.45439098E+03  d E =-.454391E+03
  24 F= -.45445040E+03 E0= -.45445040E+03  d E =-.454450E+03
  25 F= -.45448952E+03 E0= -.45448952E+03  d E =-.454490E+03
  26 F= -.45452022E+03 E0= -.45452022E+03  d E =-.454520E+03
  27 F= -.45454125E+03 E0= -.45454125E+03  d E =-.454541E+03
  28 F= -.45455772E+03 E0= -.45455772E+03  d E =-.454558E+03
  29 F= -.45457513E+03 E0= -.45457513E+03  d E =-.454575E+03
  30 F= -.45458566E+03 E0= -.45458566E+03  d E =-.454586E+03
  31 F= -.45459669E+03 E0= -.45459669E+03  d E =-.454597E+03
  32 F= -.45460442E+03 E0= -.45460442E+03  d E =-.454604E+03
  33 F= -.45461022E+03 E0= -.45461022E+03  d E =-.454610E+03
  34 F= -.45461522E+03 E0= -.45461522E+03  d E =-.454615E+03
  35 F= -.45461912E+03 E0= -.45461912E+03  d E =-.454619E+03
  36 F= -.45462559E+03 E0= -.45462559E+03  d E =-.454626E+03
  37 F= -.45463282E+03 E0= -.45463282E+03  d E =-.454633E+03
  38 F= -.45464005E+03 E0= -.45464005E+03  d E =-.454640E+03
  39 F= -.45464298E+03 E0= -.45464298E+03  d E =-.454643E+03
  40 F= -.45465383E+03 E0= -.45465383E+03  d E =-.454654E+03
  41 F= -.45466049E+03 E0= -.45466049E+03  d E =-.454660E+03
  42 F= -.45466699E+03 E0= -.45466699E+03  d E =-.454667E+03
  43 F= -.45467449E+03 E0= -.45467449E+03  d E =-.454674E+03
  44 F= -.45468033E+03 E0= -.45468033E+03  d E =-.454680E+03
  45 F= -.45468247E+03 E0= -.45468247E+03  d E =-.454682E+03
  46 F= -.45468570E+03 E0= -.45468570E+03  d E =-.454686E+03
  47 F= -.45468805E+03 E0= -.45468805E+03  d E =-.454688E+03
  48 F= -.45468940E+03 E0= -.45468940E+03  d E =-.454689E+03
   1 F= -.45469072E+03 E0= -.45469072E+03  d E =-.611285E-22

       N       E                     dE             d eps       ncg     rms          rms(c)
DAV:   1    -0.454766942810E+03   -0.45477E+03   -0.40319E+00   416   0.432E+00    0.367E+00
DAV:   2    -0.454709919681E+03    0.57023E-01   -0.24196E-01   528   0.180E+00    0.110E+00
DAV:   3    -0.454689254405E+03    0.20665E-01   -0.91148E-02   552   0.106E+00    0.348E-01
DAV:   4    -0.454690726727E+03   -0.14723E-02   -0.28943E-02   536   0.787E-01    0.379E-01
DAV:   5    -0.454690816068E+03   -0.89341E-04   -0.30545E-03   544   0.500E-01    0.273E-01
DAV:   6    -0.454690724235E+03    0.91832E-04   -0.38789E-04   280   0.127E-01
   1 F= -.45469072E+03 E0= -.45469072E+03  d E =-.611285E-22

  free  energy   TOTEN  =      -454.69072424 eV
  energy  without entropy=     -454.69072424  energy(sigma->0) =     -454.69072424
```

It has 2 electrons more than the nominal charges would give. It started from PET-MAD's structure, slightly shaken. In 50 steps F fell by 3.52 eV, E0 ended at −454.6907 eV, and the largest force ended at 0.027 eV/Å. Its electrons are even in number, and this run had no unpaired spins. The relaxation and the second sampling of k took 28 min of wall time on 16 CPU cores.

Its atoms are Li 1 to 20, Na 21 to 25, Cl 26 to 57, K 58 to 59, Cu 60 to 63 and Ag 64 to 65. These are the relaxed atoms nearest to the defect, and any others that moved far.

| Atom | From the defect (Å) | Offset x, y, z (Å) | Moved (Å) |
|---|---|---|---|
| Li20 (the defect's) | 0.00 | 0.00 0.00 0.00 |  |
| Cl43 | 2.27 | 2.26 0.12 0.21 | 0.36 |
| Cl53 | 2.27 | −1.23 1.61 −1.02 | 0.14 |
| Cl39 | 2.28 | −0.72 −1.18 1.82 | 0.15 |
| Cl44 | 2.50 | −0.04 −1.61 −1.91 | 0.39 |
| Li1 | 2.83 | 0.58 0.89 −2.62 | 0.30 |
| Cu63 | 2.87 | −0.40 0.94 2.68 | 0.30 |
| Na21 | 2.93 | 1.58 −2.43 0.44 | 0.55 |
| Ag64 | 2.96 | −2.45 −1.27 −1.07 | 0.48 |
| Cl34 | 3.55 | 0.33 2.95 1.95 | 0.17 |
| Na23 | 3.65 | 2.45 2.70 0.16 | 0.17 |
| K58 | 3.91 | −3.54 1.33 1.00 | 0.35 |
| Cu61 | 4.17 | −1.43 3.86 −0.65 | 0.21 |
| Cl57 | 4.19 | 1.39 3.15 −2.39 | 0.08 |
| Cl45 | 4.76 | 2.50 −2.83 2.90 | 0.34 |
| Cu60 | 4.80 | −4.50 0.06 −1.65 | 1.25 |
| Cl49 | 4.96 | −4.34 −1.42 1.95 | 0.66 |
| Cu62 | 5.07 | −4.74 −1.78 −0.27 | 1.78 |
| Li9 | 5.14 | −1.58 −1.41 −4.69 | 0.30 |
| Cl46 | 5.25 | −3.61 −0.57 −3.77 | 1.06 |
| Cl36 | 5.29 | −2.85 4.31 1.11 | 0.34 |
| Li16 | 5.39 | −3.33 −1.39 4.00 | 0.37 |
| Li7 | 5.85 | −4.27 −2.89 −2.77 | 0.49 |
| Cl37 | 6.33 | −0.19 3.29 5.41 | 0.42 |

These pairs are much closer than any of their kind in the perfect crystal: Cu–Cu at 2.31 Å, Cu–Ag at 2.48 Å, Cu–Ag at 2.51 Å and Li–Cu at 2.77 Å.

VASP's levels round the last filled one were these, in eV.

```
 k-point     1 :       0.2300    0.2700   -0.3750
  band No.  band energies     occupation
    175       2.3309      2.00000
    176       2.3952      2.00000
    177       2.4674      2.00000
    178       2.6190      2.00000
    179       2.6469      2.00000
    180       3.3585      2.00000
    181       5.7834      0.00000
    182       6.0958      0.00000
    183       6.5882      0.00000
    184       6.6768      0.00000
    185       7.1815      0.00000
    186       7.3547      0.00000
```

The mean potential at the atoms differs from the perfect cell's so that −0.052 eV is added to each, and the perfect cell's highest filled level, 2.663 eV, is taken away. The shares are from VASP's projections on the atoms.

| Band | Level (eV) | Filling | Atoms spanned | Largest shares |
|---|---|---|---|---|
| 180 | 0.64 | 1.00 | 5.3 | Cu62 33%, Cu60 22%, Ag64 14% |
| 181 | 3.07 | 0.00 | 8.9 | Ag64 24%, Cu60 16%, Cu62 13% |

VASP's potentials at the atoms were these, in eV.

```
       1 -29.2462       2 -29.2027       3 -28.9384       4 -29.3535       5 -29.4928
       6 -29.2886       7 -29.2362       8 -29.3623       9 -29.2646      10 -28.8884
      11 -29.0961      12 -29.0899      13 -29.2116      14 -29.2655      15 -29.1155
      16 -29.0024      17 -29.4487      18 -29.3305      19 -29.0741      20 -28.9456
      21 -51.2057      22 -50.9265      23 -51.2352      24 -51.0528      25 -50.9752
      26 -96.2366      27 -96.2090      28 -96.4114      29 -96.2142      30 -96.3875
      31 -96.2995      32 -96.3171      33 -96.1888      34 -96.3952      35 -95.8536
      36 -96.1163      37 -96.0375      38 -96.3220      39 -96.7241      40 -96.0802
      41 -96.1128      42 -96.2750      43 -95.9037      44 -96.5218      45 -96.0453
      46 -96.1730      47 -96.4828      48 -96.1225      49 -95.7070      50 -96.4357
      51 -96.1375      52 -96.0025      53 -96.4916      54 -96.1516      55 -96.2813
      56 -96.2840      57 -96.0485      58 -13.6931      59 -14.0077      60 -72.0230
      61 -72.0339      62 -71.9975      63 -72.4968      64 -79.9257      65 -79.9139
```

The point-charge model gives +0.138 eV for the images. Beyond 4.89 Å the 38 far atoms' potentials differ from the model's by −0.124 V, with a scatter of 0.206 V. So E_corr = 0.138 − (−1)(−0.124) = +0.014 eV.

E_defect − E_perfect = −454.6907 − (−455.8332) = 1.142 eV.

With the second sampling of k the same atoms gave this.

```
   1 F= -.45466544E+03 E0= -.45466544E+03  d E =-.870006E-17
```

There the difference is −454.6654 − (−455.8319) = 1.166 eV. The error bar is √(0.024² + 0.206² + 0.002²), which is rounded to 0.21 eV.

Against the pure elements, with E_F = 0, E_f = 1.142 + (0.014) − (−2.320) + (−1)(1.530) = 1.95 ± 0.21 eV. It becomes 1.95 − (−2.95) = 4.89 eV when fixed by the rival phases.

##### Its transition levels

Its lowest states cross where E_F = (1.95 − (−2.66))/2 = 2.30 eV, from +1 to −1.

#### The Li-on-K antisite, on site K2

##### Charge 0

VASP printed this energy after each step of the relaxation, in eV, and then these last iterations.

```
   1 F= -.45190671E+03 E0= -.45190671E+03  d E =-.262119E-23
   1 F= -.45193512E+03 E0= -.45193512E+03  d E =-.451935E+03
   2 F= -.45194545E+03 E0= -.45194545E+03  d E =-.451945E+03
   3 F= -.45195080E+03 E0= -.45195080E+03  d E =-.451951E+03
   4 F= -.45195609E+03 E0= -.45195609E+03  d E =-.451956E+03
   5 F= -.45195520E+03 E0= -.45195520E+03  d E =-.451955E+03
   6 F= -.45195940E+03 E0= -.45195940E+03  d E =-.451959E+03
   1 F= -.45196029E+03 E0= -.45196029E+03  d E =-.162225E-16

       N       E                     dE             d eps       ncg     rms          rms(c)
...
DAV:   3    -0.451961047951E+03    0.44380E-01   -0.13632E-01   456   0.112E+00    0.577E-01
DAV:   4    -0.451961149393E+03   -0.10144E-03   -0.96614E-02   528   0.928E-01    0.403E-01
DAV:   5    -0.451961412755E+03   -0.26336E-03   -0.15201E-02   528   0.492E-01    0.417E-01
DAV:   6    -0.451960890103E+03    0.52265E-03   -0.11971E-03   464   0.167E-01    0.220E-01
DAV:   7    -0.451960398922E+03    0.49118E-03   -0.18000E-03   488   0.152E-01    0.833E-02
DAV:   8    -0.451960285453E+03    0.11347E-03   -0.52408E-04   288   0.122E-01
   1 F= -.45196029E+03 E0= -.45196029E+03  d E =-.162225E-16

  free  energy   TOTEN  =      -451.96028545 eV
  energy  without entropy=     -451.96028545  energy(sigma->0) =     -451.96028545
```

At this charge every ion could keep its nominal one. It started from PET-MAD's structure, slightly shaken. In 8 steps F fell by 0.05 eV, E0 ended at −451.9603 eV, and the largest force ended at 0.024 eV/Å. Its electrons are even in number, and this run had no unpaired spins. The relaxation and the second sampling of k took 7 min of wall time on 16 CPU cores.

Its atoms are Li 1 to 20, Na 21 to 25, Cl 26 to 57, K 58, Cu 59 to 62 and Ag 63 to 64. These are the relaxed atoms nearest to the defect, and any others that moved far.

| Atom | From the defect (Å) | Offset x, y, z (Å) | Moved (Å) |
|---|---|---|---|
| Li9 (the defect's) | 0.00 | 0.00 0.00 0.00 | 0.48 |
| Cl35 | 2.49 | −1.59 0.70 1.78 | 0.36 |
| Cl34 | 2.49 | −0.40 −2.44 0.28 | 0.06 |
| Cl40 | 2.52 | −0.81 0.35 −2.36 | 0.45 |
| Cl41 | 2.91 | 1.65 −0.23 2.38 | 0.14 |
| Cl38 | 2.97 | 2.47 −0.24 −1.62 | 0.22 |
| Li18 | 3.42 | −2.31 −1.68 1.88 | 0.04 |
| Cl39 | 3.46 | 1.21 3.24 −0.01 | 0.14 |
| Na23 | 3.58 | 1.63 −2.74 −1.63 | 0.03 |
| Cu60 | 3.66 | −2.00 −1.70 −2.55 | 0.06 |
| Cu61 | 3.71 | −3.31 1.30 −1.06 | 0.07 |
| Li20 | 3.75 | 1.09 −2.63 2.44 | 0.01 |
| Li17 | 3.80 | −1.07 3.20 1.76 | 0.19 |
| Cl36 | 3.80 | −3.58 −0.97 −0.85 | 0.16 |

VASP's levels round the last filled one were these, in eV.

```
 k-point     1 :       0.2300    0.2700   -0.3750
  band No.  band energies     occupation
    171       2.3377      2.00000
    172       2.3628      2.00000
    173       2.4242      2.00000
    174       2.6712      2.00000
    175       2.6822      2.00000
    176       2.7105      2.00000
    177       5.5623      0.00000
    178       6.2262      0.00000
    179       6.4873      0.00000
    180       6.9235      0.00000
    181       7.0051      0.00000
    182       7.1014      0.00000
```

The mean potential at the atoms differs from the perfect cell's so that 0.000 eV is added to each, and the perfect cell's highest filled level, 2.663 eV, is taken away. The shares are from VASP's projections on the atoms.

| Band | Level (eV) | Filling | Atoms spanned | Largest shares |
|---|---|---|---|---|
| 176 | 0.05 | 1.00 | 2.1 | Cu61 67%, Cu60 12%, Cu59 8% |
| 177 | 2.90 | 0.00 | 6.7 | Ag63 36%, Cu60 8%, Ag64 6% |

E_defect − E_perfect = −451.9603 − (−455.8332) = 3.873 eV.

With the second sampling of k the same atoms gave this.

```
   1 F= -.45194735E+03 E0= -.45194735E+03  d E =-.314162E-13
```

There the difference is −451.9473 − (−455.8319) = 3.885 eV. The error bar is √(0.012² + 0.001²), which is rounded to 0.01 eV.

Against the pure elements, with E_F = 0, E_f = 3.873 + (−5.709) − (−2.320) = 0.48 ± 0.01 eV. It becomes 0.48 + (−3.25) − (−2.95) = 0.18 eV when fixed by the rival phases.

##### Charge −1

VASP printed this energy after each step of the relaxation, in eV, and then these last iterations.

```
   1 F= -.44547663E+03 E0= -.44547663E+03  d E =-.622634E-13  mag=     1.0000
   1 F= -.44605044E+03 E0= -.44605044E+03  d E =-.446050E+03  mag=     1.0000
   2 F= -.44653886E+03 E0= -.44653886E+03  d E =-.446539E+03  mag=     1.0000
   3 F= -.44664379E+03 E0= -.44664379E+03  d E =-.446644E+03  mag=     1.0000
   4 F= -.44672844E+03 E0= -.44672844E+03  d E =-.446728E+03  mag=     1.0000
   5 F= -.44674855E+03 E0= -.44674855E+03  d E =-.446749E+03  mag=     1.0000
   6 F= -.44676683E+03 E0= -.44676683E+03  d E =-.446767E+03  mag=     1.0000
   7 F= -.44677205E+03 E0= -.44677205E+03  d E =-.446772E+03  mag=     1.0000
   8 F= -.44677614E+03 E0= -.44677614E+03  d E =-.446776E+03  mag=     1.0000
   9 F= -.44677962E+03 E0= -.44677962E+03  d E =-.446780E+03  mag=     1.0000
  10 F= -.44678128E+03 E0= -.44678128E+03  d E =-.446781E+03  mag=     1.0000
   1 F= -.44678251E+03 E0= -.44678251E+03  d E =-.301548E-30  mag=     1.0000

       N       E                     dE             d eps       ncg     rms          rms(c)
...
DAV:   3    -0.446783408086E+03    0.26918E-01   -0.89130E-02  1056   0.101E+00    0.450E-01
DAV:   4    -0.446783171431E+03    0.23666E-03   -0.44087E-02  1088   0.671E-01    0.380E-01
DAV:   5    -0.446783304045E+03   -0.13261E-03   -0.74653E-03  1064   0.490E-01    0.294E-01
DAV:   6    -0.446782942023E+03    0.36202E-03   -0.60444E-04   600   0.148E-01    0.159E-01
DAV:   7    -0.446782590486E+03    0.35154E-03   -0.20032E-03  1040   0.180E-01    0.105E-01
DAV:   8    -0.446782505925E+03    0.84561E-04   -0.33958E-04   560   0.153E-01
   1 F= -.44678251E+03 E0= -.44678251E+03  d E =-.301548E-30  mag=     1.0000

  free  energy   TOTEN  =      -446.78250592 eV
  energy  without entropy=     -446.78250592  energy(sigma->0) =     -446.78250592
```

It has 1 electron more than the nominal charges would give. It started from the perfect crystal's positions, with the bonds round one or two ions bent to hold the extra charge, slightly shaken. In 12 steps F fell by 1.31 eV, E0 ended at −446.7825 eV, and the largest force ended at 0.025 eV/Å. The cell's moment is 1.00 μB. The relaxation and the second sampling of k took 13 min of wall time on 16 CPU cores.

Its atoms are Li 1 to 20, Na 21 to 25, Cl 26 to 57, K 58, Cu 59 to 62 and Ag 63 to 64. These are the relaxed atoms nearest to the defect, and any others that moved far or hold much spin, with the moments that VASP found in their spheres.

| Atom | From the defect (Å) | Offset x, y, z (Å) | Moved (Å) | Moment (μB) |
|---|---|---|---|---|
| Li9 (the defect's) | 0.00 | 0.00 0.00 0.00 | 0.46 | 0.00 |
| Cl40 | 2.37 | −0.67 −0.22 −2.26 | 0.49 | 0.03 |
| Cl35 | 2.42 | −1.33 0.35 1.99 | 0.32 | 0.00 |
| Cl34 | 2.82 | −0.14 −2.78 0.50 | 0.06 | 0.00 |
| Cl38 | 3.19 | 2.73 −0.55 −1.54 | 0.18 | 0.00 |
| Cl39 | 3.28 | 1.42 2.92 0.44 | 0.40 | 0.03 |
| Cl41 | 3.32 | 1.94 −0.56 2.64 | 0.05 | 0.00 |
| Ag63 | 3.41 | −0.03 2.61 −2.19 | 0.30 | 0.29 |
| Cu61 | 3.45 | −3.20 0.97 −0.82 | 0.14 | 0.00 |
| Li18 | 3.54 | −2.09 −2.02 2.01 | 0.05 | 0.00 |
| Cl49 | 3.55 | −2.14 2.83 −0.13 | 0.32 | 0.03 |
| Li17 | 3.57 | −0.79 2.89 1.95 | 0.18 | 0.00 |
| Cu60 | 3.64 | −1.78 −2.19 −2.31 | 0.23 | 0.03 |
| Cl36 | 3.69 | −3.37 −1.36 −0.61 | 0.22 | 0.00 |
| Na21 | 4.14 | 3.29 2.05 −1.46 | 0.31 | 0.00 |

VASP's levels round the last filled one were these, in eV.

```
 spin component 1
 k-point     1 :       0.2300    0.2700   -0.3750
  band No.  band energies     occupation
    172       2.3062      1.00000
    173       2.3396      1.00000
    174       2.5752      1.00000
    175       2.6279      1.00000
    176       2.6490      1.00000
    177       4.6394      1.00000
    178       6.0200      0.00000
    179       6.3469      0.00000
    180       6.6919      0.00000
    181       6.8997      0.00000
    182       7.0378      0.00000
    183       7.3891      0.00000
 spin component 2
 k-point     1 :       0.2300    0.2700   -0.3750
  band No.  band energies     occupation
    171       2.2808      1.00000
    172       2.3128      1.00000
    173       2.3455      1.00000
    174       2.5911      1.00000
    175       2.6333      1.00000
    176       2.6555      1.00000
    177       5.2648      0.00000
    178       6.0967      0.00000
    179       6.3981      0.00000
    180       6.7843      0.00000
    181       6.9618      0.00000
    182       7.1197      0.00000
```

The mean potential at the atoms differs from the perfect cell's so that 0.000 eV is added to each, and the perfect cell's highest filled level, 2.663 eV, is taken away. The shares are from VASP's projections on the atoms.

| Spin | Band | Level (eV) | Filling | Atoms spanned | Largest shares |
|---|---|---|---|---|---|
| up | 177 | 1.98 | 1.00 | 3.2 | Ag63 54%, Cu60 6%, Cl44 6% |
| up | 178 | 3.36 | 0.00 | 9.5 | Ag64 28%, Cu62 11%, Ag63 5% |
| down | 176 | −0.01 | 1.00 | 2.8 | Cu61 55%, Cu60 17%, Cu59 14% |
| down | 177 | 2.60 | 0.00 | 4.1 | Ag63 48%, Cu60 6%, Cl44 5% |

VASP's potentials at the atoms were these, in eV.

```
       1 -29.2320       2 -29.3340       3 -29.0751       4 -29.2468       5 -29.4193
       6 -29.4442       7 -29.4761       8 -29.1658       9 -30.1332      10 -29.4970
      11 -29.1908      12 -29.4877      13 -29.2066      14 -29.2526      15 -29.3798
      16 -29.1997      17 -29.4088      18 -29.5125      19 -29.4108      20 -29.2405
      21 -51.2028      22 -51.1918      23 -51.3227      24 -50.9788      25 -51.0605
      26 -96.2021      27 -96.2474      28 -96.3948      29 -96.1860      30 -96.3672
      31 -96.2203      32 -96.3573      33 -96.1946      34 -96.5446      35 -96.2195
      36 -96.5196      37 -96.2642      38 -96.2225      39 -96.3651      40 -96.3985
      41 -96.1156      42 -96.2867      43 -96.3299      44 -95.9967      45 -96.3382
      46 -96.3991      47 -96.1880      48 -96.3007      49 -96.0953      50 -96.2683
      51 -96.1882      52 -96.1712      53 -96.2015      54 -96.1662      55 -96.2987
      56 -96.2334      57 -95.9211      58 -13.9564      59 -72.0430      60 -72.0549
      61 -71.9824      62 -72.3334      63 -79.2336      64 -79.9049
```

The point-charge model gives +0.138 eV for the images. Beyond 4.89 Å the 41 far atoms' potentials differ from the model's by −0.044 V, with a scatter of 0.099 V. So E_corr = 0.138 − (−1)(−0.044) = +0.094 eV.

E_defect − E_perfect = −446.7825 − (−455.8332) = 9.051 eV.

With the second sampling of k the same atoms gave this.

```
   1 F= -.44673984E+03 E0= -.44673984E+03  d E =-.229489E-14  mag=     1.0000
```

There the difference is −446.7398 − (−455.8319) = 9.092 eV. The error bar is √(0.041² + 0.099² + 0.002²), which is rounded to 0.11 eV.

Against the pure elements, with E_F = 0, E_f = 9.051 + (0.094) + (−5.709) − (−2.320) + (−1)(1.530) = 4.23 ± 0.11 eV. It becomes 4.23 + (−3.25) − (−2.95) = 3.92 eV when fixed by the rival phases.

##### Charge −2

VASP printed this energy after each step of the relaxation, in eV, and then these last iterations.

```
   1 F= -.44011995E+03 E0= -.44011995E+03  d E =-.531106E-23
   1 F= -.44074085E+03 E0= -.44074085E+03  d E =-.440741E+03
   2 F= -.44118994E+03 E0= -.44118994E+03  d E =-.441190E+03
   3 F= -.44133610E+03 E0= -.44133610E+03  d E =-.441336E+03
   4 F= -.44160908E+03 E0= -.44160908E+03  d E =-.441609E+03
   5 F= -.44169209E+03 E0= -.44169209E+03  d E =-.441692E+03
   6 F= -.44182755E+03 E0= -.44182755E+03  d E =-.441828E+03
   7 F= -.44191326E+03 E0= -.44191326E+03  d E =-.441913E+03
   8 F= -.44199431E+03 E0= -.44199431E+03  d E =-.441994E+03
   9 F= -.44210793E+03 E0= -.44210793E+03  d E =-.442108E+03
  10 F= -.44217811E+03 E0= -.44217811E+03  d E =-.442178E+03
  11 F= -.44223274E+03 E0= -.44223274E+03  d E =-.442233E+03
  12 F= -.44230161E+03 E0= -.44230161E+03  d E =-.442302E+03
  13 F= -.44234646E+03 E0= -.44234646E+03  d E =-.442346E+03
  14 F= -.44238453E+03 E0= -.44238453E+03  d E =-.442385E+03
  15 F= -.44240053E+03 E0= -.44240053E+03  d E =-.442401E+03
  16 F= -.44241648E+03 E0= -.44241648E+03  d E =-.442416E+03
  17 F= -.44242557E+03 E0= -.44242557E+03  d E =-.442426E+03
  18 F= -.44243401E+03 E0= -.44243401E+03  d E =-.442434E+03
  19 F= -.44244023E+03 E0= -.44244023E+03  d E =-.442440E+03
  20 F= -.44244525E+03 E0= -.44244525E+03  d E =-.442445E+03
  21 F= -.44244811E+03 E0= -.44244811E+03  d E =-.442448E+03
  22 F= -.44245149E+03 E0= -.44245149E+03  d E =-.442451E+03
   1 F= -.44245361E+03 E0= -.44245361E+03  d E =-.447627E-34

       N       E                     dE             d eps       ncg     rms          rms(c)
...
DAV:   3    -0.442450379767E+03    0.71998E-01   -0.26577E-01   480   0.137E+00    0.675E-01
DAV:   4    -0.442454460731E+03   -0.40810E-02   -0.10709E-01   544   0.120E+00    0.645E-01
DAV:   5    -0.442454713315E+03   -0.25258E-03   -0.10295E-02   536   0.653E-01    0.477E-01
DAV:   6    -0.442454125564E+03    0.58775E-03   -0.11297E-03   488   0.249E-01    0.259E-01
DAV:   7    -0.442453670195E+03    0.45537E-03   -0.27347E-03   520   0.166E-01    0.125E-01
DAV:   8    -0.442453606035E+03    0.64160E-04   -0.38462E-04   296   0.125E-01
   1 F= -.44245361E+03 E0= -.44245361E+03  d E =-.447627E-34

  free  energy   TOTEN  =      -442.45360603 eV
  energy  without entropy=     -442.45360603  energy(sigma->0) =     -442.45360603
```

It has 2 electrons more than the nominal charges would give. It started from the perfect crystal's positions, slightly shaken. In 24 steps F fell by 2.33 eV, E0 ended at −442.4536 eV, and the largest force ended at 0.045 eV/Å. Its electrons are even in number, and this run had no unpaired spins. The relaxation and the second sampling of k took 16 min of wall time on 16 CPU cores.

Its atoms are Li 1 to 20, Na 21 to 25, Cl 26 to 57, K 58, Cu 59 to 62 and Ag 63 to 64. These are the relaxed atoms nearest to the defect, and any others that moved far.

| Atom | From the defect (Å) | Offset x, y, z (Å) | Moved (Å) |
|---|---|---|---|
| Li9 (the defect's) | 0.00 | 0.00 0.00 0.00 | 1.53 |
| Cl40 | 2.38 | −0.14 −1.87 −1.46 | 1.06 |
| Cl49 | 2.38 | −1.81 1.50 0.38 | 0.48 |
| Cl39 | 2.56 | 1.73 1.57 1.03 | 0.64 |
| Ag63 | 2.57 | 0.54 1.29 −2.15 | 0.52 |
| Cl35 | 2.72 | −0.85 −0.84 2.45 | 0.31 |
| Cu61 | 3.05 | −3.02 −0.40 −0.24 | 0.48 |
| Li17 | 3.08 | −0.40 1.66 2.56 | 0.07 |
| Li7 | 3.51 | −1.20 −0.45 −3.26 | 0.92 |
| Li6 | 3.55 | 1.68 −1.10 −2.93 | 0.66 |
| Na21 | 3.77 | 3.49 0.95 −1.06 | 0.59 |
| Cl38 | 4.02 | 3.40 −1.75 −1.25 | 0.10 |
| Cl36 | 4.04 | −2.97 −2.73 0.02 | 0.42 |
| Li18 | 4.23 | −1.67 −3.18 2.24 | 0.25 |
| Cu60 | 4.25 | −1.13 −3.78 −1.57 | 0.72 |
| K58 | 4.32 | −0.88 4.22 −0.29 | 0.35 |
| Cl53 | 4.90 | 1.46 4.16 −2.14 | 0.30 |
| Cl44 | 4.99 | 3.08 1.23 −3.73 | 0.56 |
| Cl46 | 4.99 | −1.18 2.35 −4.24 | 0.39 |
| Ag64 | 5.04 | 4.31 −2.32 1.23 | 0.33 |

These pairs are much closer than any of their kind in the perfect crystal: Ag–Li at 2.57 Å, Li–Ag at 2.71 Å and Li–Ag at 2.76 Å.

VASP's levels round the last filled one were these, in eV.

```
 k-point     1 :       0.2300    0.2700   -0.3750
  band No.  band energies     occupation
    172       2.1447      2.00000
    173       2.1932      2.00000
    174       2.3018      2.00000
    175       2.4535      2.00000
    176       2.5745      2.00000
    177       3.9209      2.00000
    178       5.9132      0.00000
    179       6.2923      0.00000
    180       6.6184      0.00000
    181       6.7088      0.00000
    182       6.9626      0.00000
    183       7.2180      0.00000
```

The mean potential at the atoms differs from the perfect cell's so that +0.015 eV is added to each, and the perfect cell's highest filled level, 2.663 eV, is taken away. The shares are from VASP's projections on the atoms.

| Band | Level (eV) | Filling | Atoms spanned | Largest shares |
|---|---|---|---|---|
| 177 | 1.27 | 1.00 | 3.3 | Ag63 54%, Cl44 6%, Cl46 5% |
| 178 | 3.27 | 0.00 | 11.4 | Ag64 25%, Cu62 10%, Cu59 4% |

VASP's potentials at the atoms were these, in eV.

```
       1 -29.1974       2 -29.2495       3 -29.0884       4 -29.1608       5 -29.4333
       6 -29.2226       7 -29.1444       8 -29.0794       9 -28.8184      10 -29.6606
      11 -29.0774      12 -29.5074      13 -29.1424      14 -29.2381      15 -29.4504
      16 -29.2278      17 -29.4584      18 -29.5440      19 -29.3135      20 -29.2460
      21 -51.3259      22 -51.3765      23 -51.4455      24 -51.0870      25 -51.0992
      26 -96.2003      27 -96.1285      28 -96.4560      29 -96.1210      30 -96.3451
      31 -96.2025      32 -96.3719      33 -96.1453      34 -96.4610      35 -96.0721
      36 -96.5260      37 -96.2503      38 -96.1858      39 -96.6470      40 -96.3046
      41 -96.1286      42 -96.3891      43 -96.4140      44 -95.9208      45 -96.5503
      46 -96.2493      47 -96.1307      48 -96.2976      49 -96.2122      50 -96.2865
      51 -96.0403      52 -96.1977      53 -96.4620      54 -96.1595      55 -96.3211
      56 -96.3401      57 -95.8773      58 -14.1229      59 -72.1248      60 -72.3181
      61 -72.2086      62 -72.5360      63 -79.1485      64 -79.9958
```

The point-charge model gives +0.553 eV for the images. Beyond 4.89 Å the 40 far atoms' potentials differ from the model's by −0.091 V, with a scatter of 0.157 V. So E_corr = 0.553 − (−2)(−0.091) = +0.371 eV.

E_defect − E_perfect = −442.4536 − (−455.8332) = 13.380 eV.

With the second sampling of k the same atoms gave this.

```
   1 F= -.44239414E+03 E0= -.44239414E+03  d E =-.683128E-14
```

There the difference is −442.3941 − (−455.8319) = 13.438 eV. The error bar is √(0.058² + 0.313² + 0.002²), which is rounded to 0.32 eV.

Against the pure elements, with E_F = 0, E_f = 13.380 + (0.371) + (−5.709) − (−2.320) + (−2)(1.530) = 7.30 ± 0.32 eV. It becomes 7.30 + (−3.25) − (−2.95) = 7.00 eV when fixed by the rival phases.

##### Its transition levels

Its lowest states cross where E_F = (7.30 − (0.48))/2 = 3.41 eV, from 0 to −2.

#### The Li-on-Na antisite, on site Na5

##### Charge 0

VASP printed this energy after each step of the relaxation, in eV, and then these last iterations.

```
   1 F= -.45490451E+03 E0= -.45490451E+03  d E =-.154615E-30
   1 F= -.45491599E+03 E0= -.45491599E+03  d E =-.454916E+03
   2 F= -.45491991E+03 E0= -.45491991E+03  d E =-.454920E+03
   3 F= -.45492195E+03 E0= -.45492195E+03  d E =-.454922E+03
   1 F= -.45492369E+03 E0= -.45492369E+03  d E =-.121001E-22

       N       E                     dE             d eps       ncg     rms          rms(c)
...
DAV:   4    -0.454924150386E+03    0.52047E-02   -0.84683E-02   496   0.875E-01    0.264E-01
DAV:   5    -0.454925452017E+03   -0.13016E-02   -0.27723E-02   512   0.473E-01    0.455E-01
DAV:   6    -0.454924760272E+03    0.69174E-03   -0.17263E-03   472   0.151E-01    0.239E-01
DAV:   7    -0.454924005560E+03    0.75471E-03   -0.31786E-03   480   0.190E-01    0.129E-01
DAV:   8    -0.454923716434E+03    0.28913E-03   -0.82825E-04   392   0.174E-01    0.177E-01
DAV:   9    -0.454923689844E+03    0.26590E-04   -0.10342E-03   368   0.758E-02
   1 F= -.45492369E+03 E0= -.45492369E+03  d E =-.121001E-22

  free  energy   TOTEN  =      -454.92368984 eV
  energy  without entropy=     -454.92368984  energy(sigma->0) =     -454.92368984
```

At this charge every ion could keep its nominal one. It started from PET-MAD's structure, slightly shaken. In 5 steps F fell by 0.02 eV, E0 ended at −454.9237 eV, and the largest force ended at 0.019 eV/Å. Its electrons are even in number, and this run had no unpaired spins. The relaxation and the second sampling of k took 7 min of wall time on 16 CPU cores.

Its atoms are Li 1 to 20, Na 21 to 24, Cl 25 to 56, K 57 to 58, Cu 59 to 62 and Ag 63 to 64. These are the relaxed atoms nearest to the defect, and any others that moved far.

| Atom | From the defect (Å) | Offset x, y, z (Å) | Moved (Å) |
|---|---|---|---|
| Li16 (the defect's) | 0.00 | 0.00 0.00 0.00 | 0.02 |
| Cl27 | 2.51 | −1.33 0.47 −2.08 | 0.11 |
| Cl28 | 2.52 | 1.40 −0.33 2.07 | 0.12 |
| Cl54 | 2.54 | −2.07 0.58 1.36 | 0.12 |
| Cl25 | 2.59 | 2.09 −0.56 −1.44 | 0.08 |
| Cl53 | 2.60 | −0.61 −2.53 −0.06 | 0.10 |
| Cl26 | 2.61 | 0.72 2.51 −0.05 | 0.07 |
| Li6 | 3.54 | −0.70 0.05 3.47 | 0.04 |
| Li9 | 3.56 | −1.29 3.03 1.34 | 0.05 |
| Li3 | 3.64 | 0.78 −2.87 2.09 | 0.03 |
| Li5 | 3.65 | −2.75 −1.94 1.42 | 0.04 |
| Li12 | 3.65 | 3.46 −0.95 0.66 | 0.03 |
| Li8 | 3.66 | 2.12 2.11 2.10 | 0.02 |
| Li19 | 3.67 | 2.76 1.96 −1.41 | 0.02 |

VASP's levels round the last filled one were these, in eV.

```
 k-point     1 :       0.2300    0.2700   -0.3750
  band No.  band energies     occupation
    171       2.2356      2.00000
    172       2.2846      2.00000
    173       2.3486      2.00000
    174       2.5206      2.00000
    175       2.5964      2.00000
    176       2.6412      2.00000
    177       5.4198      0.00000
    178       6.0352      0.00000
    179       6.5960      0.00000
    180       6.8301      0.00000
    181       6.9032      0.00000
    182       7.0284      0.00000
```

The mean potential at the atoms differs from the perfect cell's so that +0.031 eV is added to each, and the perfect cell's highest filled level, 2.663 eV, is taken away. The shares are from VASP's projections on the atoms.

| Band | Level (eV) | Filling | Atoms spanned | Largest shares |
|---|---|---|---|---|
| 176 | 0.01 | 1.00 | 1.7 | Cu60 77%, Cu61 6%, Cl35 3% |
| 177 | 2.79 | 0.00 | 6.4 | Ag63 36%, Cu60 8%, Ag64 8% |

E_defect − E_perfect = −454.9237 − (−455.8332) = 0.910 eV.

With the second sampling of k the same atoms gave this.

```
   1 F= -.45492455E+03 E0= -.45492455E+03  d E =-.290302E-26
```

There the difference is −454.9246 − (−455.8319) = 0.907 eV. The error bar is √(0.002² + 0.002²), which is rounded to 0.01 eV.

Against the pure elements, with E_F = 0, E_f = 0.910 + (−3.274) − (−2.320) = −0.04 ± 0.01 eV. It becomes −0.04 + (−3.02) − (−2.95) = −0.11 eV when fixed by the rival phases.

##### Charge −1

VASP printed this energy after each step of the relaxation, in eV, and then these last iterations.

```
   1 F= -.44878896E+03 E0= -.44878896E+03  d E =-.209364E-13  mag=     1.0015
   1 F= -.44946302E+03 E0= -.44946302E+03  d E =-.124513E-15  mag=    -0.9996
   1 F= -.44977421E+03 E0= -.44977421E+03  d E =-.571160E-14  mag=     1.0000
   1 F= -.44983776E+03 E0= -.44983776E+03  d E =-.868997E-34  mag=     1.0000
   1 F= -.44987484E+03 E0= -.44987484E+03  d E =-.139702E-37  mag=     0.9999
   1 F= -.44988772E+03 E0= -.44988772E+03  d E =-.115706E-20  mag=     1.0000
   1 F= -.44989430E+03 E0= -.44989430E+03  d E =-.956884E-19  mag=     1.0000
   1 F= -.44989733E+03 E0= -.44989733E+03  d E =-.209426E-23  mag=     1.0000
   1 F= -.44990261E+03 E0= -.44990261E+03  d E =-.937212E-25  mag=     1.0000
   1 F= -.44990396E+03 E0= -.44990396E+03  d E =-.154713E-29  mag=     1.0000
   1 F= -.44991364E+03 E0= -.44991364E+03  d E =-.586861E-31  mag=     1.0000
   1 F= -.44990358E+03 E0= -.44990358E+03  d E =-.293883E-21  mag=     1.0000
   1 F= -.44992520E+03 E0= -.44992520E+03  d E =-.175337E-19  mag=     1.0000
   1 F= -.44995828E+03 E0= -.44995828E+03  d E =-.376343E-35  mag=     1.0000
   1 F= -.45002717E+03 E0= -.45002717E+03  d E =-.739457E-36  mag=     1.0000
   1 F= -.44973067E+03 E0= -.44973067E+03  d E =-.792002E-30  mag=     1.0000
   1 F= -.45007095E+03 E0= -.45007095E+03  d E =-.457736E-31  mag=     0.9998
   1 F= -.45010609E+03 E0= -.45010609E+03  d E =-.438630E-17  mag=     1.0000
   1 F= -.45012182E+03 E0= -.45012182E+03  d E =-.536708E-14  mag=     1.0000
   1 F= -.45013792E+03 E0= -.45013792E+03  d E =-.176687E-19  mag=     1.0000
   1 F= -.45014672E+03 E0= -.45014672E+03  d E =-.103194E-29  mag=     1.0000
   1 F= -.45015881E+03 E0= -.45015881E+03  d E =-.466747E-30  mag=     1.0000
   1 F= -.45016251E+03 E0= -.45016251E+03  d E =-.261921E-31  mag=     1.0000
   1 F= -.45018317E+03 E0= -.45018317E+03  d E =-.418093E-16  mag=     1.0000
   1 F= -.45019713E+03 E0= -.45019713E+03  d E =-.109484E-15  mag=     1.0000
   1 F= -.45022237E+03 E0= -.45022237E+03  d E =-.891485E-21  mag=     1.0000
   1 F= -.45025727E+03 E0= -.45025727E+03  d E =-.247029E-13  mag=     1.0000
   1 F= -.45028508E+03 E0= -.45028508E+03  d E =-.844152E-22  mag=     1.0000
   1 F= -.45027029E+03 E0= -.45027029E+03  d E =-.907854E-24  mag=     0.9995
   1 F= -.45036938E+03 E0= -.45036938E+03  d E =-.539242E-20  mag=     1.0000
   1 F= -.45038677E+03 E0= -.45038677E+03  d E =-.547011E-31  mag=     1.0000
   1 F= -.45041656E+03 E0= -.45041656E+03  d E =-.458304E-18  mag=     1.0000
   1 F= -.45045337E+03 E0= -.45045337E+03  d E =-.668233E-37  mag=     1.0000
   1 F= -.45049618E+03 E0= -.45049618E+03  d E =-.772160E-25  mag=     1.0000
   1 F= -.45054599E+03 E0= -.45054599E+03  d E =-.208250E-22  mag=     1.0000
   1 F= -.45057593E+03 E0= -.45057593E+03  d E =-.594060E-31  mag=     1.0000
   1 F= -.45060315E+03 E0= -.45060315E+03  d E =-.101744E-11  mag=     1.0000
   1 F= -.45063569E+03 E0= -.45063569E+03  d E =-.140571E-23  mag=     1.0000
   1 F= -.45065305E+03 E0= -.45065305E+03  d E =-.890385E-30  mag=     1.0000
   1 F= -.45066593E+03 E0= -.45066593E+03  d E =-.788348E-26  mag=     1.0000
   1 F= -.45065595E+03 E0= -.45065595E+03  d E =-.916522E-14  mag=     1.0000
   1 F= -.45068544E+03 E0= -.45068544E+03  d E =-.507654E-31  mag=     1.0000
   1 F= -.45069256E+03 E0= -.45069256E+03  d E =-.119905E-29  mag=     1.0000
   1 F= -.45069871E+03 E0= -.45069871E+03  d E =-.187586E-31  mag=     1.0000
   1 F= -.45070439E+03 E0= -.45070439E+03  d E =-.377159E-34  mag=     1.0000

       N       E                     dE             d eps       ncg     rms          rms(c)
...
DAV:   5    -0.450710582136E+03   -0.38358E-02   -0.17686E-01  1352   0.300E+00    0.832E-01
DAV:   6    -0.450709143727E+03    0.14384E-02   -0.36291E-02  1160   0.177E+00    0.597E-01
DAV:   7    -0.450705580792E+03    0.35629E-02   -0.10620E-02  1104   0.983E-01    0.223E-01
DAV:   8    -0.450704479130E+03    0.11017E-02   -0.55885E-03  1104   0.435E-01    0.160E-01
DAV:   9    -0.450704387904E+03    0.91225E-04   -0.24107E-03  1072   0.235E-01    0.125E-01
DAV:  10    -0.450704387193E+03    0.71115E-06   -0.45110E-04   632   0.101E-01
   1 F= -.45070439E+03 E0= -.45070439E+03  d E =-.377159E-34  mag=     1.0000

  free  energy   TOTEN  =      -450.70438719 eV
  energy  without entropy=     -450.70438719  energy(sigma->0) =     -450.70438719
```

It has 1 electron more than the nominal charges would give. It started from the perfect crystal's positions, with the bonds round one or two ions bent to hold the extra charge, slightly shaken. In 45 steps F fell by 1.92 eV, E0 ended at −450.7044 eV, and the largest force ended at 0.069 eV/Å. The cell's moment is 1.00 μB. The relaxation and the second sampling of k took 115 min of wall time on 16 CPU cores.

Its atoms are Li 1 to 20, Na 21 to 24, Cl 25 to 56, K 57 to 58, Cu 59 to 62 and Ag 63 to 64. These are the relaxed atoms nearest to the defect, and any others that moved far or hold much spin, with the moments that VASP found in their spheres.

| Atom | From the defect (Å) | Offset x, y, z (Å) | Moved (Å) | Moment (μB) |
|---|---|---|---|---|
| Li16 (the defect's) | 0.00 | 0.00 0.00 0.00 | 0.10 | 0.00 |
| Cl25 | 2.50 | 2.01 −0.54 −1.40 | 0.26 | 0.00 |
| Cl28 | 2.54 | 1.39 −0.32 2.10 | 0.12 | 0.00 |
| Cl27 | 2.54 | −1.36 0.47 −2.10 | 0.17 | 0.00 |
| Cl54 | 2.55 | −2.10 0.56 1.33 | 0.09 | 0.00 |
| Cl26 | 2.59 | 0.66 2.50 −0.06 | 0.16 | 0.00 |
| Cl53 | 2.61 | −0.67 −2.52 −0.08 | 0.14 | 0.00 |
| Li6 | 3.53 | −0.67 0.10 3.47 | 0.06 | 0.00 |
| Li12 | 3.58 | 3.38 −0.96 0.67 | 0.17 | 0.00 |
| Li9 | 3.59 | −1.37 3.05 1.31 | 0.11 | 0.00 |
| Li5 | 3.63 | −2.72 −1.97 1.39 | 0.06 | 0.00 |
| Li19 | 3.65 | 2.71 1.95 −1.47 | 0.12 | 0.00 |
| Li8 | 3.68 | 2.13 2.15 2.09 | 0.07 | 0.00 |
| Li3 | 3.70 | 0.77 −2.97 2.07 | 0.11 | 0.00 |
| Li17 | 4.85 | 3.92 −1.32 −2.53 | 0.36 | 0.00 |
| Cl45 | 5.68 | −3.62 3.68 2.35 | 0.55 | 0.08 |
| Cl48 | 5.71 | 3.00 −1.31 −4.67 | 0.54 | 0.07 |
| Ag63 | 6.47 | −2.20 3.63 4.88 | 0.46 | 0.15 |
| Cu61 | 7.20 | −4.23 2.18 5.41 | 1.60 | 0.13 |
| Cu59 | 7.51 | 2.27 −5.69 4.35 | 0.90 | 0.15 |

These pairs are much closer than any of their kind in the perfect crystal: Cu–Ag at 2.55 Å.

VASP's levels round the last filled one were these, in eV.

```
 spin component 1
 k-point     1 :       0.2300    0.2700   -0.3750
  band No.  band energies     occupation
    172       2.0928      1.00000
    173       2.1572      1.00000
    174       2.2478      1.00000
    175       2.2957      1.00000
    176       2.5305      1.00000
    177       3.5865      1.00000
    178       5.8421      0.00000
    179       6.1113      0.00000
    180       6.5156      0.00000
    181       6.7754      0.00000
    182       7.1341      0.00000
    183       7.3789      0.00000
 spin component 2
 k-point     1 :       0.2300    0.2700   -0.3750
  band No.  band energies     occupation
    171       1.9976      1.00000
    172       2.1402      1.00000
    173       2.1888      1.00000
    174       2.2770      1.00000
    175       2.4155      1.00000
    176       2.5441      1.00000
    177       4.1203      0.00000
    178       5.8947      0.00000
    179       6.2252      0.00000
    180       6.6643      0.00000
    181       6.8070      0.00000
    182       7.1857      0.00000
```

The mean potential at the atoms differs from the perfect cell's so that +0.051 eV is added to each, and the perfect cell's highest filled level, 2.663 eV, is taken away. The shares are from VASP's projections on the atoms.

| Spin | Band | Level (eV) | Filling | Atoms spanned | Largest shares |
|---|---|---|---|---|---|
| up | 177 | 0.97 | 1.00 | 6.6 | Cu59 22%, Ag63 21%, Cu61 20% |
| up | 178 | 3.23 | 0.00 | 10.1 | Ag64 26%, Ag63 9%, Cu60 9% |
| down | 176 | −0.07 | 1.00 | 1.5 | Cu60 80%, Cl35 3%, Cl39 3% |
| down | 177 | 1.51 | 0.00 | 6.5 | Ag63 23%, Cu59 21%, Cu61 20% |

VASP's potentials at the atoms were these, in eV.

```
       1 -29.3697       2 -29.3876       3 -29.0989       4 -29.3871       5 -29.4948
       6 -29.4392       7 -29.3745       8 -29.3992       9 -29.4767      10 -29.1283
      11 -29.3057      12 -29.2877      13 -29.3027      14 -29.3218      15 -29.1555
      16 -29.3773      17 -29.1777      18 -29.5305      19 -29.4580      20 -29.2311
      21 -51.1869      22 -51.1807      23 -51.4085      24 -51.1345      25 -96.3754
      26 -96.2800      27 -96.4207      28 -96.2563      29 -96.3398      30 -96.3076
      31 -96.4260      32 -96.2693      33 -96.4948      34 -95.9275      35 -96.0876
      36 -96.1917      37 -96.3607      38 -96.4427      39 -96.6554      40 -96.1466
      41 -96.3313      42 -96.0619      43 -96.3342      44 -96.0742      45 -96.4717
      46 -96.2975      47 -96.0836      48 -96.0787      49 -96.3876      50 -96.4053
      51 -96.1586      52 -96.3585      53 -96.2221      54 -96.3950      55 -96.3452
      56 -96.0360      57 -13.8681      58 -14.1910      59 -72.4330      60 -72.1527
      61 -72.6209      62 -72.3541      63 -80.0944      64 -79.9894
```

The point-charge model gives +0.138 eV for the images. Beyond 4.89 Å the 36 far atoms' potentials differ from the model's by +0.016 V, with a scatter of 0.219 V. So E_corr = 0.138 − (−1)(0.016) = +0.155 eV.

E_defect − E_perfect = −450.7044 − (−455.8332) = 5.129 eV.

With the second sampling of k the same atoms gave this.

```
   1 F= -.45069243E+03 E0= -.45069243E+03  d E =-.511496E-22  mag=     1.0000
```

There the difference is −450.6924 − (−455.8319) = 5.139 eV. The error bar is √(0.011² + 0.219² + 0.003²), which is rounded to 0.22 eV.

Against the pure elements, with E_F = 0, E_f = 5.129 + (0.155) + (−3.274) − (−2.320) + (−1)(1.530) = 2.80 ± 0.22 eV. It becomes 2.80 + (−3.02) − (−2.95) = 2.73 eV when fixed by the rival phases.

##### Charge −2

VASP printed this energy after each step of the relaxation, in eV, and then these last iterations.

```
   1 F= -.44344237E+03 E0= -.44344237E+03  d E =-.677158E-12
   1 F= -.44415298E+03 E0= -.44415298E+03  d E =-.444153E+03
   2 F= -.44453611E+03 E0= -.44453611E+03  d E =-.444536E+03
   3 F= -.44461834E+03 E0= -.44461834E+03  d E =-.444618E+03
   4 F= -.44478729E+03 E0= -.44478729E+03  d E =-.444787E+03
   5 F= -.44485149E+03 E0= -.44485149E+03  d E =-.444851E+03
   6 F= -.44500694E+03 E0= -.44500694E+03  d E =-.445007E+03
   7 F= -.44518411E+03 E0= -.44518411E+03  d E =-.445184E+03
   8 F= -.44510549E+03 E0= -.44510549E+03  d E =-.445105E+03
   9 F= -.44535407E+03 E0= -.44535407E+03  d E =-.445354E+03
  10 F= -.44564696E+03 E0= -.44564696E+03  d E =-.445647E+03
  11 F= -.44574047E+03 E0= -.44574047E+03  d E =-.445740E+03
  12 F= -.44584215E+03 E0= -.44584215E+03  d E =-.445842E+03
  13 F= -.44598399E+03 E0= -.44598399E+03  d E =-.445984E+03
  14 F= -.44609247E+03 E0= -.44609247E+03  d E =-.446092E+03
  15 F= -.44615186E+03 E0= -.44615186E+03  d E =-.446152E+03
  16 F= -.44628970E+03 E0= -.44628970E+03  d E =-.446290E+03
  17 F= -.44644119E+03 E0= -.44644119E+03  d E =-.446441E+03
  18 F= -.44650136E+03 E0= -.44650136E+03  d E =-.446501E+03
  19 F= -.44655551E+03 E0= -.44655551E+03  d E =-.446556E+03
  20 F= -.44660768E+03 E0= -.44660768E+03  d E =-.446608E+03
  21 F= -.44668361E+03 E0= -.44668361E+03  d E =-.446684E+03
  22 F= -.44674698E+03 E0= -.44674698E+03  d E =-.446747E+03
  23 F= -.44682398E+03 E0= -.44682398E+03  d E =-.446824E+03
  24 F= -.44687382E+03 E0= -.44687382E+03  d E =-.446874E+03
  25 F= -.44691068E+03 E0= -.44691068E+03  d E =-.446911E+03
  26 F= -.44694335E+03 E0= -.44694335E+03  d E =-.446943E+03
  27 F= -.44695186E+03 E0= -.44695186E+03  d E =-.446952E+03
  28 F= -.44697291E+03 E0= -.44697291E+03  d E =-.446973E+03
  29 F= -.44698199E+03 E0= -.44698199E+03  d E =-.446982E+03
  30 F= -.44699175E+03 E0= -.44699175E+03  d E =-.446992E+03
  31 F= -.44699712E+03 E0= -.44699712E+03  d E =-.446997E+03
  32 F= -.44700629E+03 E0= -.44700629E+03  d E =-.447006E+03
  33 F= -.44700971E+03 E0= -.44700971E+03  d E =-.447010E+03
  34 F= -.44701490E+03 E0= -.44701490E+03  d E =-.447015E+03
  35 F= -.44701558E+03 E0= -.44701558E+03  d E =-.447016E+03
  36 F= -.44701982E+03 E0= -.44701982E+03  d E =-.447020E+03
  37 F= -.44701798E+03 E0= -.44701798E+03  d E =-.447018E+03
  38 F= -.44702292E+03 E0= -.44702292E+03  d E =-.447023E+03
  39 F= -.44702292E+03 E0= -.44702292E+03  d E =-.447023E+03
   1 F= -.44702505E+03 E0= -.44702505E+03  d E =-.259438E-22

       N       E                     dE             d eps       ncg     rms          rms(c)
...
DAV:   3    -0.447024902049E+03    0.27764E-01   -0.19897E-01   544   0.294E+00    0.654E-01
DAV:   4    -0.447025046462E+03   -0.14441E-03   -0.66602E-02   560   0.220E+00    0.492E-01
DAV:   5    -0.447025575283E+03   -0.52882E-03   -0.12711E-02   592   0.788E-01    0.305E-01
DAV:   6    -0.447025282452E+03    0.29283E-03   -0.16191E-03   448   0.233E-01    0.185E-01
DAV:   7    -0.447025048393E+03    0.23406E-03   -0.10914E-03   424   0.249E-01    0.479E-02
DAV:   8    -0.447025054170E+03   -0.57771E-05   -0.43313E-04   312   0.114E-01
   1 F= -.44702505E+03 E0= -.44702505E+03  d E =-.259438E-22

  free  energy   TOTEN  =      -447.02505417 eV
  energy  without entropy=     -447.02505417  energy(sigma->0) =     -447.02505417
```

It has 2 electrons more than the nominal charges would give. It started from the perfect crystal's positions, slightly shaken. In 41 steps F fell by 3.58 eV, E0 ended at −447.0251 eV, and the largest force ended at 0.039 eV/Å. Its electrons are even in number, and this run had no unpaired spins. The relaxation and the second sampling of k took 26 min of wall time on 16 CPU cores.

Its atoms are Li 1 to 20, Na 21 to 24, Cl 25 to 56, K 57 to 58, Cu 59 to 62 and Ag 63 to 64. These are the relaxed atoms nearest to the defect, and any others that moved far.

| Atom | From the defect (Å) | Offset x, y, z (Å) | Moved (Å) |
|---|---|---|---|
| Li16 (the defect's) | 0.00 | 0.00 0.00 0.00 | 0.10 |
| Cl25 | 2.45 | 2.01 −0.51 −1.30 | 0.31 |
| Cl54 | 2.50 | −2.09 0.52 1.28 | 0.18 |
| Cl28 | 2.52 | 1.34 −0.32 2.11 | 0.16 |
| Cl27 | 2.53 | −1.28 0.49 −2.13 | 0.16 |
| Cl53 | 2.61 | −0.66 −2.52 −0.10 | 0.09 |
| Cl26 | 2.63 | 0.72 2.53 −0.07 | 0.13 |
| Li6 | 3.55 | −0.73 0.16 3.47 | 0.09 |
| Li9 | 3.57 | −1.29 3.08 1.25 | 0.05 |
| Li12 | 3.57 | 3.37 −0.93 0.74 | 0.21 |
| Li3 | 3.67 | 0.73 −2.94 2.07 | 0.13 |
| Li14 | 3.67 | −3.44 1.03 −0.75 | 0.06 |
| Li19 | 3.67 | 2.76 1.95 −1.44 | 0.11 |
| Li5 | 3.69 | −2.78 −1.97 1.42 | 0.10 |
| Cl36 | 4.40 | −2.63 3.38 −1.01 | 0.33 |
| Li17 | 4.76 | 3.88 −1.36 −2.40 | 0.49 |
| Cl45 | 5.41 | −3.43 3.66 2.03 | 0.92 |
| Cl48 | 5.58 | 3.11 −1.21 −4.48 | 0.70 |
| Ag63 | 6.57 | −2.42 3.84 4.76 | 0.73 |
| Cu61 | 7.04 | −4.31 2.30 5.06 | 1.82 |
| Cu59 | 7.54 | 2.12 −5.48 4.72 | 1.00 |
| K58 | 7.62 | −4.59 −3.69 −4.83 | 0.37 |

These pairs are much closer than any of their kind in the perfect crystal: Cu–Ag at 2.46 Å, Li–Cu at 2.67 Å and Li–Ag at 3.07 Å.

VASP's levels round the last filled one were these, in eV.

```
 k-point     1 :       0.2300    0.2700   -0.3750
  band No.  band energies     occupation
    172       2.2487      2.00000
    173       2.3439      2.00000
    174       2.3831      2.00000
    175       2.5220      2.00000
    176       2.8999      2.00000
    177       3.2369      2.00000
    178       5.8018      0.00000
    179       6.1106      0.00000
    180       6.5104      0.00000
    181       6.7232      0.00000
    182       7.1121      0.00000
    183       7.2242      0.00000
```

The mean potential at the atoms differs from the perfect cell's so that +0.038 eV is added to each, and the perfect cell's highest filled level, 2.663 eV, is taken away. The shares are from VASP's projections on the atoms.

| Band | Level (eV) | Filling | Atoms spanned | Largest shares |
|---|---|---|---|---|
| 176 | 0.28 | 1.00 | 2.6 | Cu59 52%, Cu61 34%, Ag63 6% |
| 177 | 0.61 | 1.00 | 6.6 | Cu61 24%, Ag63 20%, Cu59 19% |
| 178 | 3.18 | 0.00 | 7.1 | Ag64 34%, Cu60 8%, Ag63 6% |

VASP's potentials at the atoms were these, in eV.

```
       1 -29.4348       2 -29.5460       3 -29.1772       4 -29.4599       5 -29.5175
       6 -29.5139       7 -29.3990       8 -29.4369       9 -29.2521      10 -29.0936
      11 -29.3804      12 -29.3308      13 -29.4211      14 -29.4209      15 -29.2831
      16 -29.4145      17 -28.8422      18 -29.5447      19 -29.5686      20 -29.2122
      21 -51.2073      22 -51.2125      23 -51.4311      24 -51.1971      25 -96.4269
      26 -96.3758      27 -96.4465      28 -96.3472      29 -96.3600      30 -96.4187
      31 -96.5661      32 -96.3428      33 -96.5806      34 -96.0334      35 -96.1955
      36 -96.1057      37 -96.4472      38 -96.3035      39 -96.5739      40 -96.2270
      41 -96.3175      42 -96.1384      43 -96.2422      44 -96.1480      45 -95.8232
      46 -96.4706      47 -96.2032      48 -95.2912      49 -96.3643      50 -96.3482
      51 -96.2138      52 -96.3509      53 -96.3153      54 -96.4727      55 -96.4272
      56 -96.0754      57 -13.7924      58 -14.2141      59 -71.8334      60 -72.1808
      61 -72.0570      62 -72.4020      63 -79.7369      64 -80.1190
```

The point-charge model gives +0.553 eV for the images. Beyond 4.89 Å the 36 far atoms' potentials differ from the model's by −0.072 V, with a scatter of 0.335 V. So E_corr = 0.553 − (−2)(−0.072) = +0.410 eV.

E_defect − E_perfect = −447.0251 − (−455.8332) = 8.808 eV.

With the second sampling of k the same atoms gave this.

```
   1 F= -.44701387E+03 E0= -.44701387E+03  d E =-.359911E-22
```

There the difference is −447.0139 − (−455.8319) = 8.818 eV. The error bar is √(0.010² + 0.670² + 0.001²), which is rounded to 0.67 eV.

Against the pure elements, with E_F = 0, E_f = 8.808 + (0.410) + (−3.274) − (−2.320) + (−2)(1.530) = 5.20 ± 0.67 eV. It becomes 5.20 + (−3.02) − (−2.95) = 5.14 eV when fixed by the rival phases.

##### Its transition levels

Its lowest states cross where E_F = (5.20 − (−0.04))/2 = 2.62 eV, from 0 to −2.

#### The Li-on-Cu antisite, on site Cu2

##### Charge 0

VASP printed this energy after each step of the relaxation, in eV, and then these last iterations.

```
   1 F= -.45077763E+03 E0= -.45077763E+03  d E =-.280370E-22
   1 F= -.45079193E+03 E0= -.45079193E+03  d E =-.450792E+03
   2 F= -.45079593E+03 E0= -.45079593E+03  d E =-.450796E+03
   3 F= -.45079888E+03 E0= -.45079888E+03  d E =-.450799E+03
   1 F= -.45080042E+03 E0= -.45080042E+03  d E =-.511634E-30
   1 F= -.45079580E+03 E0= -.45079580E+03  d E =-.785860E-33
   1 F= -.45080263E+03 E0= -.45080263E+03  d E =-.294983E-32

       N       E                     dE             d eps       ncg     rms          rms(c)
...
DAV:   8    -0.450803057778E+03    0.36972E-02   -0.90186E-03   472   0.526E-01    0.571E-01
DAV:   9    -0.450802703193E+03    0.35459E-03   -0.10568E-02   456   0.237E-01    0.365E-01
DAV:  10    -0.450802871954E+03   -0.16876E-03   -0.73268E-04   336   0.988E-02    0.278E-01
DAV:  11    -0.450802591467E+03    0.28049E-03   -0.86751E-04   408   0.155E-01    0.125E-01
DAV:  12    -0.450802625539E+03   -0.34072E-04   -0.12905E-03   432   0.903E-02    0.114E-01
DAV:  13    -0.450802627812E+03   -0.22734E-05   -0.11661E-04   224   0.383E-02
   1 F= -.45080263E+03 E0= -.45080263E+03  d E =-.294983E-32

  free  energy   TOTEN  =      -450.80262781 eV
  energy  without entropy=     -450.80262781  energy(sigma->0) =     -450.80262781
```

At this charge every ion could keep its nominal one. It started from PET-MAD's structure, slightly shaken. In 7 steps F fell by 0.02 eV, E0 ended at −450.8026 eV, and the largest force ended at 0.023 eV/Å. Its electrons are even in number, and this run had no unpaired spins. The relaxation and the second sampling of k took 7 min of wall time on 16 CPU cores.

Its atoms are Li 1 to 20, Na 21 to 25, Cl 26 to 57, K 58 to 59, Cu 60 to 62 and Ag 63 to 64. These are the relaxed atoms nearest to the defect, and any others that moved far.

| Atom | From the defect (Å) | Offset x, y, z (Å) | Moved (Å) |
|---|---|---|---|
| Li3 (the defect's) | 0.00 | 0.00 0.00 0.00 | 0.33 |
| Cl51 | 2.44 | −1.28 0.36 −2.05 | 0.07 |
| Cl53 | 2.48 | −0.39 −2.45 −0.03 | 0.21 |
| Cl40 | 2.50 | 0.85 2.34 −0.10 | 0.18 |
| Cl36 | 2.61 | −1.73 0.75 1.80 | 0.10 |
| Cl57 | 2.67 | 2.23 −0.61 −1.34 | 0.17 |
| Cl34 | 3.25 | 1.29 −0.78 2.88 | 0.13 |
| Li2 | 3.48 | −1.95 −2.09 −1.98 | 0.04 |
| Li6 | 3.50 | 0.79 −0.21 −3.40 | 0.04 |
| Li8 | 3.53 | −0.63 2.86 −1.98 | 0.03 |
| Li5 | 3.60 | −3.42 0.97 −0.56 | 0.05 |
| Li7 | 3.70 | 2.91 1.87 −1.30 | 0.08 |
| Li1 | 3.71 | 1.51 −3.08 −1.42 | 0.08 |
| Cu61 | 3.78 | −1.60 3.02 1.62 | 0.08 |

VASP's levels round the last filled one were these, in eV.

```
 k-point     1 :       0.2300    0.2700   -0.3750
  band No.  band energies     occupation
    169       2.1122      2.00000
    170       2.1943      2.00000
    171       2.2535      2.00000
    172       2.3434      2.00000
    173       2.5145      2.00000
    174       2.6221      2.00000
    175       5.6660      0.00000
    176       6.0613      0.00000
    177       6.6204      0.00000
    178       6.8783      0.00000
    179       7.0164      0.00000
    180       7.3267      0.00000
```

The mean potential at the atoms differs from the perfect cell's so that +0.038 eV is added to each, and the perfect cell's highest filled level, 2.663 eV, is taken away. The shares are from VASP's projections on the atoms.

| Band | Level (eV) | Filling | Atoms spanned | Largest shares |
|---|---|---|---|---|
| 174 | 0.00 | 1.00 | 1.4 | Cu60 83%, Cl47 3%, Cl43 3% |
| 175 | 3.04 | 0.00 | 8.4 | Ag63 29%, Ag64 15%, Cl49 4% |

E_defect − E_perfect = −450.8026 − (−455.8332) = 5.031 eV.

With the second sampling of k the same atoms gave this.

```
   1 F= -.45081771E+03 E0= -.45081771E+03  d E =-.145730E-31
```

There the difference is −450.8177 − (−455.8319) = 5.014 eV. The error bar is √(0.016² + 0.001²), which is rounded to 0.02 eV.

Against the pure elements, with E_F = 0, E_f = 5.031 − (−2.320) + (−10.538) = −3.19 ± 0.02 eV. It becomes −3.19 − (−2.95) + (0.04) = −0.20 eV when fixed by the rival phases.

##### Its transition levels

Only charge 0 counts as a state of its own, so no level is found.

#### The Li-on-Ag antisite, on site Ag2

##### Charge 0

VASP printed this energy after each step of the relaxation, in eV, and then these last iterations.

```
   1 F= -.43997253E+03 E0= -.43997253E+03  d E =-.154940E-26
   1 F= -.43998492E+03 E0= -.43998492E+03  d E =-.439985E+03
   2 F= -.43998841E+03 E0= -.43998841E+03  d E =-.439988E+03
   3 F= -.43999046E+03 E0= -.43999046E+03  d E =-.439990E+03
   1 F= -.43999184E+03 E0= -.43999184E+03  d E =-.322584E-26

       N       E                     dE             d eps       ncg     rms          rms(c)
...
DAV:   3    -0.439993575159E+03    0.34726E-01   -0.96436E-02   440   0.103E+00    0.523E-01
DAV:   4    -0.439992703746E+03    0.87141E-03   -0.78125E-02   520   0.789E-01    0.334E-01
DAV:   5    -0.439992941930E+03   -0.23818E-03   -0.14533E-02   520   0.503E-01    0.394E-01
DAV:   6    -0.439992439670E+03    0.50226E-03   -0.11113E-03   448   0.146E-01    0.201E-01
DAV:   7    -0.439991940426E+03    0.49924E-03   -0.18244E-03   472   0.140E-01    0.863E-02
DAV:   8    -0.439991835048E+03    0.10538E-03   -0.38354E-04   288   0.948E-02
   1 F= -.43999184E+03 E0= -.43999184E+03  d E =-.322584E-26

  free  energy   TOTEN  =      -439.99183505 eV
  energy  without entropy=     -439.99183505  energy(sigma->0) =     -439.99183505
```

At this charge every ion could keep its nominal one. It started from PET-MAD's structure, slightly shaken. In 5 steps F fell by 0.02 eV, E0 ended at −439.9918 eV, and the largest force ended at 0.023 eV/Å. Its electrons are even in number, and this run had no unpaired spins. The relaxation and the second sampling of k took 7 min of wall time on 16 CPU cores.

Its atoms are Li 1 to 20, Na 21 to 25, Cl 26 to 57, K 58 to 59, Cu 60 to 63 and Ag 64. These are the relaxed atoms nearest to the defect, and any others that moved far.

| Atom | From the defect (Å) | Offset x, y, z (Å) | Moved (Å) |
|---|---|---|---|
| Li9 (the defect's) | 0.00 | 0.00 0.00 0.00 | 0.27 |
| Cl45 | 2.46 | 0.71 2.35 −0.13 | 0.08 |
| Cl32 | 2.48 | −0.70 −2.38 0.00 | 0.11 |
| Cl41 | 2.59 | −2.08 0.48 1.47 | 0.12 |
| Cl31 | 2.60 | 1.41 −0.44 2.14 | 0.10 |
| Cl38 | 2.90 | −1.19 0.42 −2.62 | 0.15 |
| Cl36 | 2.98 | 2.43 −0.29 −1.70 | 0.08 |
| Li14 | 3.63 | −0.71 0.15 3.56 | 0.02 |
| Li20 | 3.63 | −2.74 −1.92 1.42 | 0.08 |
| Li12 | 3.66 | 2.07 2.01 2.24 | 0.04 |
| Na24 | 3.67 | −1.41 3.09 1.38 | 0.05 |
| Li19 | 3.68 | 0.69 −2.86 2.22 | 0.07 |
| Cu62 | 3.72 | 2.45 2.01 −1.94 | 0.12 |
| Li18 | 3.81 | 3.58 −0.95 0.87 | 0.06 |

VASP's levels round the last filled one were these, in eV.

```
 k-point     1 :       0.2300    0.2700   -0.3750
  band No.  band energies     occupation
    169       2.1728      2.00000
    170       2.2238      2.00000
    171       2.3163      2.00000
    172       2.4891      2.00000
    173       2.5311      2.00000
    174       2.5713      2.00000
    175       5.4211      0.00000
    176       6.4818      0.00000
    177       6.6787      0.00000
    178       6.8031      0.00000
    179       6.9456      0.00000
    180       7.4151      0.00000
```

The mean potential at the atoms differs from the perfect cell's so that +0.110 eV is added to each, and the perfect cell's highest filled level, 2.663 eV, is taken away. The shares are from VASP's projections on the atoms.

| Band | Level (eV) | Filling | Atoms spanned | Largest shares |
|---|---|---|---|---|
| 174 | 0.02 | 1.00 | 2.2 | Cu61 65%, Cu62 16%, Cu60 5% |
| 175 | 2.87 | 0.00 | 4.5 | Ag64 45%, Cu61 7%, Cl49 5% |

E_defect − E_perfect = −439.9918 − (−455.8332) = 15.841 eV.

With the second sampling of k the same atoms gave this.

```
   1 F= -.43999153E+03 E0= -.43999153E+03  d E =-.155139E-18
```

There the difference is −439.9915 − (−455.8319) = 15.840 eV. The error bar is √(0.001² + 0.001²), which is rounded to 0.01 eV.

Against the pure elements, with E_F = 0, E_f = 15.841 − (−2.320) + (−21.045) = −2.88 ± 0.01 eV. It becomes −2.88 − (−2.95) + (−0.02) = 0.04 eV when fixed by the rival phases.

##### Its transition levels

Only charge 0 counts as a state of its own, so no level is found.

#### The Cu vacancy, on site Cu2

##### Charge +1

VASP printed this energy after each step of the relaxation, in eV, and then these last iterations.

```
   1 F= -.44627588E+03 E0= -.44627325E+03  d E =-.526168E-02  mag=     2.0000
   1 F= -.44688174E+03 E0= -.44687818E+03  d E =-.711556E-02  mag=     2.0000
   1 F= -.44710652E+03 E0= -.44710334E+03  d E =-.635350E-02  mag=     2.0000
   1 F= -.44715473E+03 E0= -.44715180E+03  d E =-.586092E-02  mag=     2.0000
   1 F= -.44718694E+03 E0= -.44718396E+03  d E =-.596786E-02  mag=     2.0019
   1 F= -.44712074E+03 E0= -.44711687E+03  d E =-.772728E-02  mag=     1.5702
   1 F= -.44719337E+03 E0= -.44718842E+03  d E =-.990006E-02  mag=     0.3457
   1 F= -.44721125E+03 E0= -.44720600E+03  d E =-.104948E-01  mag=     0.3635
   1 F= -.44723861E+03 E0= -.44723377E+03  d E =-.969444E-02  mag=     0.3538
   1 F= -.44724960E+03 E0= -.44724493E+03  d E =-.933182E-02  mag=     0.3022
   1 F= -.44726154E+03 E0= -.44725707E+03  d E =-.893571E-02  mag=     0.2766
   1 F= -.44729650E+03 E0= -.44729355E+03  d E =-.589088E-02  mag=     2.0000
   1 F= -.44729748E+03 E0= -.44729442E+03  d E =-.611462E-02  mag=     2.0000
   1 F= -.44730391E+03 E0= -.44730088E+03  d E =-.604835E-02  mag=     2.0000
   1 F= -.44730733E+03 E0= -.44730434E+03  d E =-.598621E-02  mag=     2.0001

       N       E                     dE             d eps       ncg     rms          rms(c)
...
DAV:  21    -0.447306318672E+03   -0.68082E-03   -0.10518E-04   440   0.471E-02    0.788E-01
DAV:  22    -0.447306132956E+03    0.18572E-03   -0.23776E-04   416   0.669E-02    0.565E-01
DAV:  23    -0.447306760544E+03   -0.62759E-03   -0.20855E-04   408   0.433E-02    0.774E-01
DAV:  24    -0.447306351008E+03    0.40954E-03   -0.39520E-03   496   0.253E-01    0.243E-01
DAV:  25    -0.447307327818E+03   -0.97681E-03   -0.17086E-03   880   0.178E-01    0.204E-01
DAV:  26    -0.447307334309E+03   -0.64916E-05   -0.16621E-04   432   0.767E-02
   1 F= -.44730733E+03 E0= -.44730434E+03  d E =-.598621E-02  mag=     2.0001

  free  energy   TOTEN  =      -447.30733431 eV
  energy  without entropy=     -447.30134810  energy(sigma->0) =     -447.30434121
```

It has 2 holes more than the nominal charges would give. It started from the perfect crystal's positions, with the bonds round one or two ions bent to hold the extra charge, slightly shaken. In 15 steps F fell by 1.03 eV, E0 ended at −447.3043 eV, and the largest force ended at 0.044 eV/Å. The cell's moment is 2.00 μB. The relaxation and the second sampling of k took 198 min of wall time on 16 CPU cores.

Its atoms are Li 1 to 19, Na 20 to 24, Cl 25 to 56, K 57 to 58, Cu 59 to 61 and Ag 62 to 63. These are the relaxed atoms nearest to the defect, and any others that moved far or hold much spin, with the moments that VASP found in their spheres.

| Atom | From the defect (Å) | Offset x, y, z (Å) | Moved (Å) | Moment (μB) |
|---|---|---|---|---|
| Cl50 | 2.35 | −1.05 0.31 −2.08 | 0.17 | 0.00 |
| Cl35 | 2.41 | −1.54 0.88 1.64 | 0.24 | 0.04 |
| Cl52 | 2.73 | −0.04 −2.73 −0.07 | 0.40 | 0.02 |
| Cl39 | 2.77 | 1.17 2.51 −0.15 | 0.41 | 0.02 |
| Cl56 | 3.07 | 2.57 −0.67 −1.52 | 0.11 | 0.00 |
| Li4 | 3.20 | −2.99 0.91 −0.69 | 0.16 | 0.00 |
| Li2 | 3.34 | −1.53 −2.14 −2.05 | 0.10 | 0.00 |
| Cl33 | 3.36 | 1.50 −0.92 2.87 | 0.13 | 0.03 |
| Li7 | 3.40 | −0.26 2.68 −2.09 | 0.12 | 0.00 |
| K57 | 3.49 | −2.21 −2.03 1.79 | 0.22 | 0.00 |
| Li5 | 3.53 | 1.02 −0.26 −3.37 | 0.17 | 0.00 |
| Cu60 | 3.78 | −1.31 3.07 1.76 | 0.28 | 0.40 |
| K58 | 3.89 | 2.27 1.95 2.48 | 0.17 | 0.00 |
| Li6 | 3.90 | 3.17 1.77 −1.41 | 0.05 | 0.00 |
| Cl41 | 4.21 | −2.17 3.57 −0.53 | 0.41 | 0.08 |
| Cl46 | 4.29 | −3.81 −1.82 −0.74 | 0.38 | 0.06 |
| Cu61 | 4.54 | 0.96 −3.04 3.23 | 0.09 | 0.34 |
| Cu59 | 6.13 | −4.48 −4.10 −0.82 | 0.30 | 0.51 |

VASP's levels round the last filled one were these, in eV.

```
 spin component 1
 k-point     1 :       0.2300    0.2700   -0.3750
  band No.  band energies     occupation
    169       0.4762      1.00000
    170       0.5737      1.00000
    171       0.6374      1.00000
    172       0.7111      1.00000
    173       1.0098      1.00000
    174       1.2618      1.00000
    175       5.7471      0.00000
    176       6.1839      0.00000
    177       6.4336      0.00000
    178       6.7162      0.00000
    179       6.7373      0.00000
    180       7.2669      0.00000
 spin component 2
 k-point     1 :       0.2300    0.2700   -0.3750
  band No.  band energies     occupation
    167       0.6871      1.00000
    168       0.7389      1.00000
    169       0.8521      1.00000
    170       1.0156      1.00000
    171       1.3316      1.00000
    172       1.5009      0.86991
    173       1.5327      0.13009
    174       1.6571      0.00000
    175       5.7774      0.00000
    176       6.2164      0.00000
    177       6.5053      0.00000
    178       6.7958      0.00000
```

The mean potential at the atoms differs from the perfect cell's so that +0.197 eV is added to each, and the perfect cell's highest filled level, 2.663 eV, is taken away. The shares are from VASP's projections on the atoms.

| Spin | Band | Level (eV) | Filling | Atoms spanned | Largest shares |
|---|---|---|---|---|---|
| up | 174 | −1.20 | 1.00 | 3.1 | Ag62 54%, Cl39 12%, Cl52 12% |
| up | 175 | 3.28 | 0.00 | 11.7 | Ag63 25%, Ag62 8%, Cu61 5% |
| down | 172 | −0.96 | 0.87 | 4.8 | Cu61 35%, Cu60 26%, Cu59 11% |
| down | 173 | −0.93 | 0.13 | 4.5 | Cu60 39%, Cu61 24%, Ag62 6% |

VASP's potentials at the atoms were these, in eV.

```
       1 -29.1027       2 -29.2347       3 -29.0963       4 -29.5862       5 -29.3044
       6 -29.1843       7 -29.1006       8 -29.2384       9 -29.4284      10 -29.2595
      11 -29.2163      12 -29.1208      13 -29.1900      14 -29.2774      15 -29.1565
      16 -29.4868      17 -29.5670      18 -29.4624      19 -29.3298      20 -51.2980
      21 -51.2881      22 -51.3120      23 -51.2155      24 -50.9960      25 -96.2349
      26 -96.3631      27 -96.6710      28 -96.1875      29 -96.5894      30 -96.3084
      31 -96.4030      32 -96.2430      33 -96.7268      34 -96.1599      35 -96.5995
      36 -96.2924      37 -96.2449      38 -96.9413      39 -96.0393      40 -96.1813
      41 -96.9905      42 -96.7494      43 -96.1802      44 -96.8155      45 -96.7572
      46 -96.6503      47 -96.3638      48 -96.8229      49 -96.2194      50 -95.9805
      51 -96.1275      52 -96.0061      53 -96.1771      54 -96.2298      55 -96.2203
      56 -95.8523      57 -14.1101      58 -14.1030      59 -75.0762      60 -74.4882
      61 -74.2078      62 -80.2539      63 -80.0687
```

Cu59, 6.1 Å away, lies 3.0 V from the far atoms' median, and its moment has gone from 0.00 to 0.51 μB, so it holds a carrier. So the alignment leaves out Cu59, Cl42, Cl45 and Cl47. Cu60, 3.8 Å away, lies 2.3 V from the far atoms' median, and its moment has gone from 0.00 to 0.40 μB, so it holds a carrier. So the alignment leaves out Cl44 and Cl48. Cu61, 4.5 Å away, lies 1.9 V from the far atoms' median, and its moment has gone from 0.00 to 0.34 μB, so it holds a carrier. So the alignment leaves out Cl27, Cl29 and Cl38.

The point-charge model gives +0.138 eV for the images. Beyond 4.89 Å the 31 remaining far atoms' potentials differ from the model's by +0.096 V, with a scatter of 0.079 V. So E_corr = 0.138 − (+1)(0.096) = +0.042 eV.

E_defect − E_perfect = −447.3043 − (−455.8332) = 8.529 eV.

With the second sampling of k the same atoms gave this.

```
   1 F= -.44731332E+03 E0= -.44730977E+03  d E =-.710082E-02  mag=     2.0000
```

There the difference is −447.3098 − (−455.8319) = 8.522 eV. The error bar is √(0.007² + 0.079² + 0.001²), which is rounded to 0.08 eV.

Against the pure elements, with E_F = 0, E_f = 8.529 + (0.042) + (−10.538) + (+1)(1.530) = −0.44 ± 0.08 eV. It becomes −0.44 + (0.04) = −0.39 eV when fixed by the rival phases.

##### Charge 0

VASP printed this energy after each step of the relaxation, in eV, and then these last iterations.

```
   1 F= -.44538342E+03 E0= -.44538154E+03  d E =-.375979E-02  mag=     0.9998
   1 F= -.44552037E+03 E0= -.44551827E+03  d E =-.445520E+03  mag=     1.0000
   2 F= -.44556021E+03 E0= -.44555811E+03  d E =-.445560E+03  mag=     1.0000
   3 F= -.44556929E+03 E0= -.44556735E+03  d E =-.445569E+03  mag=     1.0000
   4 F= -.44557832E+03 E0= -.44557685E+03  d E =-.445578E+03  mag=     1.0000
   5 F= -.44558552E+03 E0= -.44558440E+03  d E =-.445586E+03  mag=     1.0000
   6 F= -.44559158E+03 E0= -.44559076E+03  d E =-.445592E+03  mag=     1.0000
   7 F= -.44559561E+03 E0= -.44559519E+03  d E =-.445596E+03  mag=     0.9998
   8 F= -.44559918E+03 E0= -.44559880E+03  d E =-.445599E+03  mag=     1.0000
   9 F= -.44560244E+03 E0= -.44560214E+03  d E =-.445602E+03  mag=     1.0000
  10 F= -.44559727E+03 E0= -.44559710E+03  d E =-.445597E+03  mag=     1.0000
  11 F= -.44560474E+03 E0= -.44560449E+03  d E =-.445605E+03  mag=     1.0000
  12 F= -.44557615E+03 E0= -.44557559E+03  d E =-.445576E+03  mag=     1.0000
  13 F= -.44560608E+03 E0= -.44560583E+03  d E =-.445606E+03  mag=     1.0000
  14 F= -.44560774E+03 E0= -.44560754E+03  d E =-.445608E+03  mag=     1.0000
   1 F= -.44560992E+03 E0= -.44560980E+03  d E =-.223990E-03  mag=     1.0000

       N       E                     dE             d eps       ncg     rms          rms(c)
...
DAV:  11    -0.445540105880E+03    0.98849E-01   -0.15484E-01  1016   0.120E+00    0.216E+00
DAV:  12    -0.445596158897E+03   -0.56053E-01   -0.18287E-02   888   0.553E-01    0.877E-01
DAV:  13    -0.445608366858E+03   -0.12208E-01   -0.25780E-02  1032   0.647E-01    0.842E-01
DAV:  14    -0.445609794413E+03   -0.14276E-02   -0.14745E-02   872   0.400E-01    0.521E-01
DAV:  15    -0.445609952979E+03   -0.15857E-03   -0.67782E-03   632   0.269E-01    0.423E-01
DAV:  16    -0.445609916814E+03    0.36165E-04   -0.58917E-04   520   0.103E-01
   1 F= -.44560992E+03 E0= -.44560980E+03  d E =-.223990E-03  mag=     1.0000

  free  energy   TOTEN  =      -445.60991681 eV
  energy  without entropy=     -445.60969282  energy(sigma->0) =     -445.60980482
```

It has 1 hole more than the nominal charges would give. It started from PET-MAD's structure, with the bonds round one or two ions bent to hold the extra charge, slightly shaken. In 16 steps F fell by 0.23 eV, E0 ended at −445.6098 eV, and the largest force ended at 0.049 eV/Å. The cell's moment is 1.00 μB. The relaxation and the second sampling of k took 22 min of wall time on 16 CPU cores.

Its atoms are Li 1 to 19, Na 20 to 24, Cl 25 to 56, K 57 to 58, Cu 59 to 61 and Ag 62 to 63. These are the relaxed atoms nearest to the defect, and any others that moved far or hold much spin, with the moments that VASP found in their spheres.

| Atom | From the defect (Å) | Offset x, y, z (Å) | Moved (Å) | Moment (μB) |
|---|---|---|---|---|
| Cl50 | 2.37 | −1.05 0.32 −2.11 | 0.13 | 0.00 |
| Cl35 | 2.44 | −1.49 0.82 1.76 | 0.13 | 0.02 |
| Cl52 | 2.70 | −0.07 −2.70 −0.12 | 0.38 | 0.00 |
| Cl39 | 2.75 | 1.17 2.48 −0.17 | 0.38 | 0.00 |
| Cl56 | 3.08 | 2.59 −0.67 −1.52 | 0.09 | 0.00 |
| Li4 | 3.20 | −3.00 0.86 −0.70 | 0.16 | 0.00 |
| Li2 | 3.35 | −1.56 −2.14 −2.05 | 0.08 | 0.00 |
| Cl33 | 3.38 | 1.55 −0.91 2.86 | 0.10 | 0.01 |
| Li7 | 3.45 | −0.27 2.72 −2.10 | 0.08 | 0.00 |
| K57 | 3.52 | −2.21 −2.08 1.79 | 0.17 | 0.00 |
| Li5 | 3.53 | 1.03 −0.26 −3.37 | 0.16 | 0.00 |
| Cu60 | 3.58 | −1.18 3.00 1.56 | 0.19 | 0.21 |
| K58 | 3.88 | 2.25 1.96 2.48 | 0.16 | 0.00 |
| Li1 | 3.91 | 1.83 −3.11 −1.51 | 0.04 | 0.00 |
| Cl41 | 4.18 | −2.21 3.50 −0.56 | 0.33 | 0.04 |
| Cu61 | 4.50 | 0.99 −3.05 3.16 | 0.11 | 0.17 |
| Cu59 | 6.14 | −4.50 −4.09 −0.84 | 0.28 | 0.36 |

VASP's levels round the last filled one were these, in eV.

```
 spin component 1
 k-point     1 :       0.2300    0.2700   -0.3750
  band No.  band energies     occupation
    169       1.0840      1.00000
    170       1.1327      1.00000
    171       1.1869      1.00000
    172       1.2621      1.00000
    173       1.3443      1.00000
    174       1.4300      1.00000
    175       5.7442      0.00000
    176       6.1745      0.00000
    177       6.4288      0.00000
    178       6.7422      0.00000
    179       6.8038      0.00000
    180       7.3140      0.00000
 spin component 2
 k-point     1 :       0.2300    0.2700   -0.3750
  band No.  band energies     occupation
    168       1.1240      1.00000
    169       1.3242      1.00000
    170       1.3421      1.00000
    171       1.3767      1.00000
    172       1.8058      1.00000
    173       1.8897      0.99744
    174       1.9689      0.00256
    175       5.7588      0.00000
    176       6.1877      0.00000
    177       6.4599      0.00000
    178       6.7771      0.00000
    179       6.8526      0.00000
```

The mean potential at the atoms differs from the perfect cell's so that +0.160 eV is added to each, and the perfect cell's highest filled level, 2.663 eV, is taken away. The shares are from VASP's projections on the atoms.

| Spin | Band | Level (eV) | Filling | Atoms spanned | Largest shares |
|---|---|---|---|---|---|
| up | 174 | −1.07 | 1.00 | 3.2 | Cu61 52%, Ag62 18%, Cl27 5% |
| up | 175 | 3.24 | 0.00 | 13.8 | Ag63 20%, Ag62 11%, Cu59 6% |
| down | 173 | −0.61 | 1.00 | 2.9 | Cu60 47%, Cu61 34% |
| down | 174 | −0.53 | 0.00 | 4.2 | Cu59 39%, Cu60 22%, Cu61 18% |

The extra carrier sits on Cu59, 6.1 Å away, so this state is a polaron at a distance from the defect, and a nearer ion might bind it more strongly.

E_defect − E_perfect = −445.6098 − (−455.8332) = 10.223 eV.

With the second sampling of k the same atoms gave this.

```
   1 F= -.44562208E+03 E0= -.44562206E+03  d E =-.307202E-04  mag=     1.0000
```

There the difference is −445.6221 − (−455.8319) = 10.210 eV. The error bar is √(0.014² + 0.001²), which is rounded to 0.02 eV.

Against the pure elements, with E_F = 0, E_f = 10.223 + (−10.538) = −0.31 ± 0.02 eV. It becomes −0.31 + (0.04) = −0.27 eV when fixed by the rival phases.

##### Charge −1

VASP printed this energy after each step of the relaxation, in eV, and then these last iterations.

```
   1 F= -.44291245E+03 E0= -.44291245E+03  d E =-.248522E-22
   1 F= -.44323563E+03 E0= -.44323563E+03  d E =-.443236E+03
   2 F= -.44336372E+03 E0= -.44336372E+03  d E =-.443364E+03
   3 F= -.44339263E+03 E0= -.44339263E+03  d E =-.443393E+03
   4 F= -.44341209E+03 E0= -.44341209E+03  d E =-.443412E+03
   5 F= -.44341845E+03 E0= -.44341845E+03  d E =-.443418E+03
   6 F= -.44342222E+03 E0= -.44342222E+03  d E =-.443422E+03
   7 F= -.44342517E+03 E0= -.44342517E+03  d E =-.443425E+03
   8 F= -.44342707E+03 E0= -.44342707E+03  d E =-.443427E+03
   1 F= -.44342806E+03 E0= -.44342806E+03  d E =-.195921E-21

       N       E                     dE             d eps       ncg     rms          rms(c)
...
DAV:   3    -0.443427836060E+03    0.20166E-01   -0.79104E-02   512   0.912E-01    0.316E-01
DAV:   4    -0.443428424599E+03   -0.58854E-03   -0.26821E-02   528   0.617E-01    0.354E-01
DAV:   5    -0.443428446600E+03   -0.22001E-04   -0.29948E-03   520   0.355E-01    0.239E-01
DAV:   6    -0.443428268517E+03    0.17808E-03   -0.24944E-04   264   0.878E-02    0.137E-01
DAV:   7    -0.443428095475E+03    0.17304E-03   -0.12475E-03   400   0.117E-01    0.910E-02
DAV:   8    -0.443428064406E+03    0.31069E-04   -0.18790E-04   224   0.659E-02
   1 F= -.44342806E+03 E0= -.44342806E+03  d E =-.195921E-21

  free  energy   TOTEN  =      -443.42806441 eV
  energy  without entropy=     -443.42806441  energy(sigma->0) =     -443.42806441
```

At this charge every ion could keep its nominal one. It started from the perfect crystal's positions, slightly shaken. In 10 steps F fell by 0.52 eV, E0 ended at −443.4281 eV, and the largest force ended at 0.029 eV/Å. Its electrons are even in number, and this run had no unpaired spins. The relaxation and the second sampling of k took 21 min of wall time on 16 CPU cores.

Its atoms are Li 1 to 19, Na 20 to 24, Cl 25 to 56, K 57 to 58, Cu 59 to 61 and Ag 62 to 63. These are the relaxed atoms nearest to the defect, and any others that moved far.

| Atom | From the defect (Å) | Offset x, y, z (Å) | Moved (Å) |
|---|---|---|---|
| Cl50 | 2.42 | −1.01 0.31 −2.18 | 0.05 |
| Cl35 | 2.53 | −1.41 0.76 1.95 | 0.18 |
| Cl52 | 2.70 | −0.07 −2.69 −0.16 | 0.38 |
| Cl39 | 2.74 | 1.18 2.46 −0.23 | 0.36 |
| Cl56 | 3.09 | 2.60 −0.68 −1.53 | 0.07 |
| Li4 | 3.22 | −3.01 0.89 −0.71 | 0.14 |
| Li2 | 3.33 | −1.58 −2.11 −2.03 | 0.07 |
| Cl33 | 3.42 | 1.61 −0.92 2.88 | 0.09 |
| Li7 | 3.43 | −0.33 2.73 −2.06 | 0.06 |
| Cu60 | 3.54 | −1.21 2.96 1.50 | 0.16 |
| Li5 | 3.56 | 1.05 −0.26 −3.39 | 0.12 |
| K57 | 3.56 | −2.22 −2.15 1.77 | 0.10 |
| K58 | 3.83 | 2.12 2.02 2.48 | 0.11 |
| Li6 | 3.91 | 3.19 1.79 −1.39 | 0.06 |

VASP's levels round the last filled one were these, in eV.

```
 k-point     1 :       0.2300    0.2700   -0.3750
  band No.  band energies     occupation
    169       2.0317      2.00000
    170       2.0946      2.00000
    171       2.1277      2.00000
    172       2.2176      2.00000
    173       2.4037      2.00000
    174       2.4874      2.00000
    175       5.7425      0.00000
    176       6.1609      0.00000
    177       6.5566      0.00000
    178       6.8326      0.00000
    179       6.9276      0.00000
    180       7.3210      0.00000
```

The mean potential at the atoms differs from the perfect cell's so that +0.122 eV is added to each, and the perfect cell's highest filled level, 2.663 eV, is taken away. The shares are from VASP's projections on the atoms.

| Band | Level (eV) | Filling | Atoms spanned | Largest shares |
|---|---|---|---|---|
| 174 | −0.05 | 1.00 | 1.5 | Cu59 82%, Cl46 3%, Cl42 3% |
| 175 | 3.20 | 0.00 | 11.7 | Ag63 22%, Ag62 14%, Cu59 4% |

VASP's potentials at the atoms were these, in eV.

```
       1 -29.3304       2 -29.2943       3 -29.2689       4 -29.3700       5 -29.5107
       6 -29.3816       7 -29.1543       8 -29.4306       9 -29.6977      10 -29.4105
      11 -29.4206      12 -29.3610      13 -29.3763      14 -29.4407      15 -29.2655
      16 -29.5854      17 -29.7193      18 -29.5619      19 -29.4296      20 -51.3111
      21 -51.3885      22 -51.4402      23 -51.2433      24 -51.1484      25 -96.4154
      26 -96.4123      27 -96.5096      28 -96.3560      29 -96.5325      30 -96.3887
      31 -96.5295      32 -96.3791      33 -96.5296      34 -96.1396      35 -96.3187
      36 -96.3784      37 -96.3456      38 -96.7380      39 -96.0074      40 -96.2819
      41 -96.4086      42 -96.4318      43 -96.2585      44 -96.3451      45 -96.5782
      46 -96.3376      47 -96.5008      48 -96.5818      49 -96.4112      50 -96.0576
      51 -96.2614      52 -95.9473      53 -96.3502      54 -96.3672      55 -96.3945
      56 -96.0578      57 -14.1628      58 -14.1660      59 -72.2005      60 -72.1523
      61 -72.4438      62 -79.9956      63 -80.0949
```

The point-charge model gives +0.138 eV for the images. Beyond 4.89 Å the 40 far atoms' potentials differ from the model's by +0.100 V, with a scatter of 0.084 V. So E_corr = 0.138 − (−1)(0.100) = +0.238 eV.

E_defect − E_perfect = −443.4281 − (−455.8332) = 12.405 eV.

With the second sampling of k the same atoms gave this.

```
   1 F= -.44344037E+03 E0= -.44344037E+03  d E =-.144591E-17
```

There the difference is −443.4404 − (−455.8319) = 12.392 eV. The error bar is √(0.014² + 0.084² + 0.001²), which is rounded to 0.09 eV.

Against the pure elements, with E_F = 0, E_f = 12.405 + (0.238) + (−10.538) + (−1)(1.530) = 0.58 ± 0.09 eV. It becomes 0.58 + (0.04) = 0.62 eV when fixed by the rival phases.

##### Its transition levels

Its lowest states cross where E_F = (−0.31 − (−0.44))/1 = 0.12 eV, from +1 to 0 and E_F = (0.58 − (−0.31))/1 = 0.89 eV, from 0 to −1.

#### The Cu interstitial, from void 4

##### Charge +1

VASP printed this energy after each step of the relaxation, in eV, and then these last iterations.

```
   1 F= -.46809206E+03 E0= -.46809206E+03  d E =-.267085E-12
   1 F= -.46814120E+03 E0= -.46814120E+03  d E =-.468141E+03
   2 F= -.46816259E+03 E0= -.46816259E+03  d E =-.468163E+03
   3 F= -.46816781E+03 E0= -.46816781E+03  d E =-.468168E+03
   4 F= -.46817404E+03 E0= -.46817404E+03  d E =-.468174E+03
   5 F= -.46817608E+03 E0= -.46817608E+03  d E =-.468176E+03
   6 F= -.46817819E+03 E0= -.46817819E+03  d E =-.468178E+03
   7 F= -.46818007E+03 E0= -.46818007E+03  d E =-.468180E+03
   8 F= -.46818081E+03 E0= -.46818081E+03  d E =-.468181E+03
   9 F= -.46818199E+03 E0= -.46818199E+03  d E =-.468182E+03
  10 F= -.46818229E+03 E0= -.46818229E+03  d E =-.468182E+03
  11 F= -.46818427E+03 E0= -.46818427E+03  d E =-.468184E+03
   1 F= -.46818484E+03 E0= -.46818484E+03  d E =-.461452E-16

       N       E                     dE             d eps       ncg     rms          rms(c)
DAV:   1    -0.468204517751E+03   -0.46820E+03   -0.17261E+00   408   0.298E+00    0.205E+00
DAV:   2    -0.468191212508E+03    0.13305E-01   -0.10058E-01   516   0.113E+00    0.708E-01
DAV:   3    -0.468184351882E+03    0.68606E-02   -0.24711E-02   560   0.681E-01    0.252E-01
DAV:   4    -0.468184866517E+03   -0.51463E-03   -0.13002E-02   576   0.637E-01    0.217E-01
DAV:   5    -0.468184887198E+03   -0.20681E-04   -0.18559E-03   448   0.417E-01    0.164E-01
DAV:   6    -0.468184838468E+03    0.48730E-04   -0.28776E-04   264   0.995E-02
   1 F= -.46818484E+03 E0= -.46818484E+03  d E =-.461452E-16

  free  energy   TOTEN  =      -468.18483847 eV
  energy  without entropy=     -468.18483847  energy(sigma->0) =     -468.18483847
```

At this charge every ion could keep its nominal one. It started from PET-MAD's structure, slightly shaken. In 13 steps F fell by 0.09 eV, E0 ended at −468.1848 eV, and the largest force ended at 0.026 eV/Å. Its electrons are even in number, and this run had no unpaired spins. The relaxation and the second sampling of k took 10 min of wall time on 16 CPU cores.

Its atoms are Li 1 to 19, Na 20 to 24, Cl 25 to 56, K 57 to 58, Cu 59 to 63 and Ag 64 to 65. These are the relaxed atoms nearest to the defect, and any others that moved far.

| Atom | From the defect (Å) | Offset x, y, z (Å) | Moved (Å) |
|---|---|---|---|
| Cu63 (the defect's) | 0.00 | 0.00 0.00 0.00 |  |
| Cl52 | 2.19 | −1.14 1.39 −1.26 | 0.16 |
| Cl38 | 2.25 | −0.48 −1.55 1.56 | 0.16 |
| Cl42 | 2.40 | 2.38 −0.10 −0.28 | 0.26 |
| Cu62 | 2.48 | −0.23 0.66 2.38 | 0.24 |
| Ag64 | 2.82 | −2.14 −1.59 −0.93 | 0.12 |
| Li1 | 2.97 | 0.75 0.57 −2.82 | 0.25 |
| Na20 | 3.03 | 1.54 −2.61 −0.11 | 0.19 |
| Cl43 | 3.14 | 0.04 −1.98 −2.44 | 0.08 |
| Cl33 | 3.29 | 0.46 2.72 1.80 | 0.06 |
| Na22 | 3.59 | 2.56 2.51 −0.07 | 0.04 |
| K57 | 3.74 | −3.37 1.44 0.75 | 0.08 |
| Cu60 | 4.13 | −1.23 3.79 −1.09 | 0.22 |
| Cl56 | 4.19 | 1.52 2.88 −2.63 | 0.01 |

These pairs are much closer than any of their kind in the perfect crystal: Cu–Cu at 2.48 Å and Ag–Cu at 2.82 Å.

VASP's levels round the last filled one were these, in eV.

```
 k-point     1 :       0.2300    0.2700   -0.3750
  band No.  band energies     occupation
    179       2.3374      2.00000
    180       2.3673      2.00000
    181       2.4535      2.00000
    182       2.6144      2.00000
    183       2.7024      2.00000
    184       2.7095      2.00000
    185       5.1894      0.00000
    186       5.8596      0.00000
    187       6.1985      0.00000
    188       6.5492      0.00000
    189       6.8579      0.00000
    190       7.1205      0.00000
```

The mean potential at the atoms differs from the perfect cell's so that −0.111 eV is added to each, and the perfect cell's highest filled level, 2.663 eV, is taken away. The shares are from VASP's projections on the atoms.

| Band | Level (eV) | Filling | Atoms spanned | Largest shares |
|---|---|---|---|---|
| 184 | −0.06 | 1.00 | 1.8 | Cu59 74%, Cu61 11%, Cl45 3% |
| 185 | 2.41 | 0.00 | 7.9 | Ag64 28%, Cu63 16%, Cl38 8% |

VASP's potentials at the atoms were these, in eV.

```
       1 -29.0621       2 -29.0717       3 -28.8591       4 -29.1123       5 -29.2002
       6 -29.0278       7 -28.9120       8 -29.1336       9 -29.2402      10 -29.0953
      11 -28.9710      12 -29.0883      13 -28.9582      14 -28.9887      15 -28.8234
      16 -29.1740      17 -29.3104      18 -29.1509      19 -29.0375      20 -51.0209
      21 -51.0915      22 -51.0528      23 -50.9447      24 -50.6701      25 -96.0484
      26 -96.0122      27 -96.2442      28 -96.0745      29 -96.3042      30 -96.0273
      31 -96.1588      32 -96.0012      33 -96.2872      34 -95.7514      35 -96.4923
      36 -96.0122      37 -96.0624      38 -97.1888      39 -96.1487      40 -95.9484
      41 -96.1236      42 -96.6414      43 -96.2228      44 -96.2777      45 -96.3785
      46 -96.1652      47 -96.3043      48 -96.4844      49 -96.0740      50 -96.2596
      51 -95.9751      52 -96.8846      53 -95.9803      54 -95.9833      55 -96.0133
      56 -95.8057      57 -13.8733      58 -13.8203      59 -71.8994      60 -72.0719
      61 -71.9181      62 -72.6147      63 -73.2093      64 -80.2058      65 -79.8014
```

The point-charge model gives +0.138 eV for the images. Beyond 4.89 Å the 39 far atoms' potentials differ from the model's by −0.124 V, with a scatter of 0.054 V. So E_corr = 0.138 − (+1)(−0.124) = +0.262 eV.

E_defect − E_perfect = −468.1848 − (−455.8332) = −12.352 eV.

With the second sampling of k the same atoms gave this.

```
   1 F= -.46818208E+03 E0= -.46818208E+03  d E =-.375474E-29
```

There the difference is −468.1821 − (−455.8319) = −12.350 eV. The error bar is √(0.001² + 0.054² + 0.001²), which is rounded to 0.06 eV.

Against the pure elements, with E_F = 0, E_f = −12.352 + (0.262) − (−10.538) + (+1)(1.530) = −0.02 ± 0.06 eV. It becomes −0.02 − (0.04) = −0.06 eV when fixed by the rival phases.

##### Charge +1, another start, from the atoms of charge 0

VASP printed this energy after each step of the relaxation, in eV, and then these last iterations.

```
   1 F= -.46717774E+03 E0= -.46717774E+03  d E =-.830798E-33
   1 F= -.46760669E+03 E0= -.46760669E+03  d E =-.467607E+03
   2 F= -.46787915E+03 E0= -.46787915E+03  d E =-.467879E+03
   3 F= -.46795994E+03 E0= -.46795994E+03  d E =-.467960E+03
   4 F= -.46803132E+03 E0= -.46803132E+03  d E =-.468031E+03
   5 F= -.46806557E+03 E0= -.46806557E+03  d E =-.468066E+03
   6 F= -.46809431E+03 E0= -.46809431E+03  d E =-.468094E+03
   7 F= -.46811142E+03 E0= -.46811142E+03  d E =-.468111E+03
   8 F= -.46812939E+03 E0= -.46812939E+03  d E =-.468129E+03
   9 F= -.46814043E+03 E0= -.46814043E+03  d E =-.468140E+03
  10 F= -.46814758E+03 E0= -.46814758E+03  d E =-.468148E+03
  11 F= -.46815225E+03 E0= -.46815225E+03  d E =-.468152E+03
  12 F= -.46815687E+03 E0= -.46815687E+03  d E =-.468157E+03
  13 F= -.46816061E+03 E0= -.46816061E+03  d E =-.468161E+03
  14 F= -.46816269E+03 E0= -.46816269E+03  d E =-.468163E+03
  15 F= -.46816428E+03 E0= -.46816428E+03  d E =-.468164E+03
   1 F= -.46816542E+03 E0= -.46816542E+03  d E =-.333421E-29
   1 F= -.46811286E+03 E0= -.46811286E+03  d E =-.616662E-27
   1 F= -.46816543E+03 E0= -.46816543E+03  d E =-.451617E-29
   1 F= -.46815368E+03 E0= -.46815368E+03  d E =-.349378E-30
   1 F= -.46816476E+03 E0= -.46816476E+03  d E =-.112041E-30

       N       E                     dE             d eps       ncg     rms          rms(c)
...
DAV:   8    -0.468178800088E+03   -0.16032E-02   -0.30565E-02   552   0.771E-01    0.218E+00
DAV:   9    -0.468168872521E+03    0.99276E-02   -0.13852E-02   584   0.460E-01    0.144E+00
DAV:  10    -0.468167133408E+03    0.17391E-02   -0.60164E-03   528   0.202E-01    0.986E-01
DAV:  11    -0.468165365033E+03    0.17684E-02   -0.26099E-03   552   0.167E-01    0.589E-01
DAV:  12    -0.468164726526E+03    0.63851E-03   -0.37028E-03   536   0.160E-01    0.226E-01
DAV:  13    -0.468164755070E+03   -0.28544E-04   -0.29115E-04   264   0.680E-02
   1 F= -.46816476E+03 E0= -.46816476E+03  d E =-.112041E-30

  free  energy   TOTEN  =      -468.16475507 eV
  energy  without entropy=     -468.16475507  energy(sigma->0) =     -468.16475507
```

At this charge every ion could keep its nominal one. It started from an earlier relaxed structure of charge 0, whose atoms had ended in other places. In 21 steps F fell by 0.99 eV, E0 ended at −468.1648 eV, and the largest force ended at 0.043 eV/Å. Its electrons are even in number, and this run had no unpaired spins. The relaxation and the second sampling of k took 18 min of wall time on 16 CPU cores.

Its atoms are Li 1 to 19, Na 20 to 24, Cl 25 to 56, K 57 to 58, Cu 59 to 63 and Ag 64 to 65. These are the relaxed atoms nearest to the defect, and any others that moved far.

| Atom | From the defect (Å) | Offset x, y, z (Å) | Moved (Å) |
|---|---|---|---|
| Cu63 (the defect's) | 0.00 | 0.00 0.00 0.00 |  |
| Cl52 | 2.22 | −1.59 0.83 −1.32 | 0.07 |
| Cl42 | 2.25 | 2.15 −0.57 −0.34 | 0.09 |
| Cu62 | 2.44 | −0.72 0.16 2.33 | 0.29 |
| Cl38 | 2.48 | −0.97 −1.89 1.27 | 0.08 |
| Cl33 | 2.69 | 0.06 2.17 1.59 | 0.19 |
| Li1 | 2.94 | 0.23 0.06 −2.93 | 0.25 |
| Na22 | 3.06 | 2.26 2.06 −0.20 | 0.21 |
| Na20 | 3.17 | 1.02 −2.99 −0.29 | 0.08 |
| Ag64 | 3.52 | −2.61 −2.14 −1.01 | 0.15 |
| Cl43 | 3.59 | −0.44 −2.45 −2.58 | 0.07 |
| Cl56 | 3.77 | 1.07 2.38 −2.72 | 0.04 |
| Cu60 | 3.82 | −1.70 3.20 −1.20 | 0.13 |
| Na21 | 3.90 | 3.00 −1.00 2.29 | 0.10 |

These pairs are much closer than any of their kind in the perfect crystal: Cu–Cu at 2.44 Å.

VASP's levels round the last filled one were these, in eV.

```
 k-point     1 :       0.2300    0.2700   -0.3750
  band No.  band energies     occupation
    179       2.3495      2.00000
    180       2.4312      2.00000
    181       2.4375      2.00000
    182       2.6259      2.00000
    183       2.6952      2.00000
    184       2.7560      2.00000
    185       5.4127      0.00000
    186       5.9970      0.00000
    187       6.2508      0.00000
    188       6.7087      0.00000
    189       6.9291      0.00000
    190       7.1344      0.00000
```

The mean potential at the atoms differs from the perfect cell's so that −0.111 eV is added to each, and the perfect cell's highest filled level, 2.663 eV, is taken away. The shares are from VASP's projections on the atoms.

| Band | Level (eV) | Filling | Atoms spanned | Largest shares |
|---|---|---|---|---|
| 184 | −0.02 | 1.00 | 1.9 | Cu61 70%, Cu60 17%, Cl35 4% |
| 185 | 2.64 | 0.00 | 11.9 | Ag64 22%, Cu63 11%, Cl38 6% |

VASP's potentials at the atoms were these, in eV.

```
       1 -29.0251       2 -29.0851       3 -28.8964       4 -29.0685       5 -29.2094
       6 -29.0259       7 -28.8862       8 -29.1238       9 -29.2326      10 -29.1252
      11 -29.0075      12 -29.0904      13 -28.9637      14 -29.0055      15 -28.8365
      16 -29.1732      17 -29.3645      18 -29.1592      19 -29.0880      20 -50.9501
      21 -51.0679      22 -51.0937      23 -50.9931      24 -50.6857      25 -96.0959
      26 -96.0336      27 -96.3092      28 -96.0526      29 -96.3628      30 -96.0339
      31 -96.1829      32 -96.0215      33 -96.4185      34 -95.7662      35 -96.4533
      36 -96.0330      37 -96.0501      38 -96.9022      39 -96.0850      40 -95.9500
      41 -96.1009      42 -96.8491      43 -96.1346      44 -96.2418      45 -96.4652
      46 -96.1915      47 -96.3347      48 -96.4021      49 -96.1092      50 -96.2151
      51 -96.0013      52 -96.8024      53 -95.9875      54 -95.9919      55 -96.0301
      56 -95.7947      57 -13.8882      58 -13.8465      59 -71.9990      60 -71.9818
      61 -71.8475      62 -72.6379      63 -72.8220      64 -80.0176      65 -79.8018
```

The point-charge model gives +0.138 eV for the images. Beyond 4.89 Å the 41 far atoms' potentials differ from the model's by −0.119 V, with a scatter of 0.044 V. So E_corr = 0.138 − (+1)(−0.119) = +0.258 eV.

E_defect − E_perfect = −468.1648 − (−455.8332) = −12.332 eV.

With the second sampling of k the same atoms gave this.

```
   1 F= -.46816478E+03 E0= -.46816478E+03  d E =-.701499E-39
```

There the difference is −468.1648 − (−455.8319) = −12.333 eV. The error bar is √(0.001² + 0.044² + 0.007²), which is rounded to 0.05 eV.

Against the pure elements, with E_F = 0, E_f = −12.332 + (0.258) − (−10.538) + (+1)(1.530) = −0.01 ± 0.05 eV. It becomes −0.01 − (0.04) = −0.05 eV when fixed by the rival phases. The first start shown for this charge has a formation energy lower by 0.015 eV, and that one counts.

##### Charge 0

VASP printed this energy after each step of the relaxation, in eV, and then these last iterations.

```
   1 F= -.46288833E+03 E0= -.46288833E+03  d E =-.147346E-28  mag=     1.0000
   1 F= -.46317590E+03 E0= -.46317590E+03  d E =-.463176E+03  mag=     1.0000
   2 F= -.46336945E+03 E0= -.46336945E+03  d E =-.463369E+03  mag=     1.0000
   3 F= -.46345893E+03 E0= -.46345893E+03  d E =-.463459E+03  mag=     1.0000
   4 F= -.46350498E+03 E0= -.46350498E+03  d E =-.463505E+03  mag=     1.0000
   5 F= -.46354923E+03 E0= -.46354923E+03  d E =-.463549E+03  mag=     1.0000
   6 F= -.46356907E+03 E0= -.46356907E+03  d E =-.463569E+03  mag=     1.0000
   7 F= -.46357996E+03 E0= -.46357996E+03  d E =-.463580E+03  mag=     1.0000
   8 F= -.46358661E+03 E0= -.46358661E+03  d E =-.463587E+03  mag=     1.0000
   9 F= -.46359155E+03 E0= -.46359155E+03  d E =-.463592E+03  mag=     1.0000
  10 F= -.46359565E+03 E0= -.46359565E+03  d E =-.463596E+03  mag=     1.0000
  11 F= -.46359972E+03 E0= -.46359972E+03  d E =-.463600E+03  mag=     1.0000
  12 F= -.46359869E+03 E0= -.46359869E+03  d E =-.463599E+03  mag=     1.0000
  13 F= -.46360956E+03 E0= -.46360956E+03  d E =-.463610E+03  mag=     1.0000
  14 F= -.46361652E+03 E0= -.46361652E+03  d E =-.463617E+03  mag=     1.0000
  15 F= -.46362645E+03 E0= -.46362645E+03  d E =-.463626E+03  mag=     1.0000
  16 F= -.46363773E+03 E0= -.46363773E+03  d E =-.463638E+03  mag=     1.0000
  17 F= -.46364498E+03 E0= -.46364498E+03  d E =-.463645E+03  mag=     1.0000
  18 F= -.46365415E+03 E0= -.46365415E+03  d E =-.463654E+03  mag=     1.0000
  19 F= -.46366412E+03 E0= -.46366412E+03  d E =-.463664E+03  mag=     1.0000
  20 F= -.46366940E+03 E0= -.46366940E+03  d E =-.463669E+03  mag=     1.0000
  21 F= -.46367346E+03 E0= -.46367346E+03  d E =-.463673E+03  mag=     1.0000
  22 F= -.46367772E+03 E0= -.46367772E+03  d E =-.463678E+03  mag=     1.0000
  23 F= -.46368000E+03 E0= -.46368000E+03  d E =-.463680E+03  mag=     1.0000
  24 F= -.46368304E+03 E0= -.46368304E+03  d E =-.463683E+03  mag=     1.0000
  25 F= -.46368367E+03 E0= -.46368367E+03  d E =-.463684E+03  mag=     1.0000
   1 F= -.46368669E+03 E0= -.46368669E+03  d E =-.565630E-20  mag=     1.0000

       N       E                     dE             d eps       ncg     rms          rms(c)
DAV:   1    -0.463778924727E+03   -0.46378E+03   -0.49460E+00   912   0.490E+00    0.453E+00
DAV:   2    -0.463714494150E+03    0.64431E-01   -0.30686E-01  1120   0.247E+00    0.149E+00
DAV:   3    -0.463685232151E+03    0.29262E-01   -0.12107E-01  1152   0.146E+00    0.431E-01
DAV:   4    -0.463686984433E+03   -0.17523E-02   -0.39721E-02  1160   0.146E+00    0.506E-01
DAV:   5    -0.463686803623E+03    0.18081E-03   -0.58624E-03  1160   0.863E-01    0.349E-01
DAV:   6    -0.463686688210E+03    0.11541E-03   -0.86913E-04   640   0.150E-01
   1 F= -.46368669E+03 E0= -.46368669E+03  d E =-.565630E-20  mag=     1.0000

  free  energy   TOTEN  =      -463.68668821 eV
  energy  without entropy=     -463.68668821  energy(sigma->0) =     -463.68668821
```

It has 1 electron more than the nominal charges would give. It started from PET-MAD's structure, with the bonds round one or two ions bent to hold the extra charge, slightly shaken. In 27 steps F fell by 0.80 eV, E0 ended at −463.6867 eV, and the largest force ended at 0.054 eV/Å. The cell's moment is 1.00 μB. The relaxation and the second sampling of k took 27 min of wall time on 16 CPU cores.

Its atoms are Li 1 to 19, Na 20 to 24, Cl 25 to 56, K 57 to 58, Cu 59 to 63 and Ag 64 to 65. These are the relaxed atoms nearest to the defect, and any others that moved far or hold much spin, with the moments that VASP found in their spheres.

| Atom | From the defect (Å) | Offset x, y, z (Å) | Moved (Å) | Moment (μB) |
|---|---|---|---|---|
| Cu63 (the defect's) | 0.00 | 0.00 0.00 0.00 |  | 0.13 |
| Cl52 | 2.25 | −1.21 1.39 −1.29 | 0.53 | 0.05 |
| Cu62 | 2.37 | −0.42 −0.13 2.33 | 0.47 | 0.13 |
| Cl42 | 2.39 | 2.35 −0.39 −0.23 | 0.21 | 0.02 |
| Ag64 | 2.58 | −1.88 −1.70 −0.44 | 0.42 | 0.13 |
| Li1 | 2.82 | 0.69 0.32 −2.71 | 0.31 | 0.00 |
| Cl33 | 2.82 | 0.35 2.06 1.89 | 0.38 | 0.03 |
| Na20 | 3.01 | 1.18 −2.77 0.10 | 0.24 | 0.00 |
| Cl38 | 3.38 | −0.96 −2.36 2.22 | 0.93 | 0.08 |
| Na22 | 3.40 | 2.60 2.20 0.02 | 0.16 | 0.00 |
| Cl43 | 3.45 | 0.00 −2.40 −2.48 | 0.13 | 0.03 |
| K57 | 3.61 | −3.34 1.10 0.84 | 0.18 | 0.01 |
| Cl56 | 3.96 | 1.51 2.65 −2.52 | 0.11 | 0.00 |
| Cu60 | 4.05 | −1.26 3.70 −1.04 | 0.46 | 0.01 |
| K58 | 5.26 | 0.82 4.96 1.54 | 0.44 | 0.01 |

These pairs are much closer than any of their kind in the perfect crystal: Cu–Cu at 2.37 Å and Ag–Cu at 2.58 Å.

VASP's levels round the last filled one were these, in eV.

```
 spin component 1
 k-point     1 :       0.2300    0.2700   -0.3750
  band No.  band energies     occupation
    180       2.3676      1.00000
    181       2.4153      1.00000
    182       2.5744      1.00000
    183       2.6964      1.00000
    184       2.7205      1.00000
    185       3.7174      1.00000
    186       5.5990      0.00000
    187       6.0594      0.00000
    188       6.4324      0.00000
    189       6.8236      0.00000
    190       7.0486      0.00000
    191       7.1989      0.00000
 spin component 2
 k-point     1 :       0.2300    0.2700   -0.3750
  band No.  band energies     occupation
    179       2.3288      1.00000
    180       2.3713      1.00000
    181       2.4254      1.00000
    182       2.6017      1.00000
    183       2.7195      1.00000
    184       2.7320      1.00000
    185       4.2829      0.00000
    186       5.7540      0.00000
    187       6.1088      0.00000
    188       6.5384      0.00000
    189       6.8823      0.00000
    190       7.1549      0.00000
```

The mean potential at the atoms differs from the perfect cell's so that −0.104 eV is added to each, and the perfect cell's highest filled level, 2.663 eV, is taken away. The shares are from VASP's projections on the atoms.

| Spin | Band | Level (eV) | Filling | Atoms spanned | Largest shares |
|---|---|---|---|---|---|
| up | 185 | 0.95 | 1.00 | 7.5 | Cu63 20%, Ag64 19%, Cu62 19% |
| up | 186 | 2.83 | 0.00 | 8.2 | Ag64 26%, Cu62 14%, Cu63 14% |
| down | 184 | −0.03 | 1.00 | 2.6 | Cu59 56%, Cu61 24%, Cu62 4% |
| down | 185 | 1.52 | 0.00 | 7.2 | Ag64 21%, Cu63 20%, Cu62 18% |

E_defect − E_perfect = −463.6867 − (−455.8332) = −7.853 eV.

With the second sampling of k the same atoms gave this.

```
   1 F= -.46368091E+03 E0= -.46368091E+03  d E =-.125367E-21  mag=     1.0000
```

There the difference is −463.6809 − (−455.8319) = −7.849 eV. The error bar is √(0.004² + 0.004²), which is rounded to 0.01 eV.

Against the pure elements, with E_F = 0, E_f = −7.853 − (−10.538) = 2.68 ± 0.01 eV. It becomes 2.68 − (0.04) = 2.64 eV when fixed by the rival phases.

##### Charge 0, another start, from the atoms of charge +1

VASP printed this energy after each step of the relaxation, in eV, and then these last iterations.

```
   1 F= -.46286087E+03 E0= -.46286087E+03  d E =-.166677E-16  mag=     1.0000
   1 F= -.46321451E+03 E0= -.46321451E+03  d E =-.463215E+03  mag=     1.0000
   2 F= -.46342579E+03 E0= -.46342579E+03  d E =-.463426E+03  mag=     1.0000
   3 F= -.46350331E+03 E0= -.46350331E+03  d E =-.463503E+03  mag=     1.0000
   4 F= -.46352923E+03 E0= -.46352923E+03  d E =-.463529E+03  mag=     1.0000
   5 F= -.46356141E+03 E0= -.46356141E+03  d E =-.463561E+03  mag=     1.0000
   6 F= -.46357080E+03 E0= -.46357080E+03  d E =-.463571E+03  mag=     1.0000
   7 F= -.46357746E+03 E0= -.46357746E+03  d E =-.463577E+03  mag=     1.0000
   8 F= -.46358204E+03 E0= -.46358204E+03  d E =-.463582E+03  mag=     1.0000
   9 F= -.46358193E+03 E0= -.46358193E+03  d E =-.463582E+03  mag=     1.0000
  10 F= -.46358510E+03 E0= -.46358510E+03  d E =-.463585E+03  mag=     1.0000
   1 F= -.46358638E+03 E0= -.46358638E+03  d E =-.278720E-21  mag=     1.0000

       N       E                     dE             d eps       ncg     rms          rms(c)
...
DAV:   3    -0.463582061911E+03    0.85980E-01   -0.32434E-01  1120   0.187E+00    0.850E-01
DAV:   4    -0.463587857565E+03   -0.57957E-02   -0.12697E-01  1144   0.195E+00    0.796E-01
DAV:   5    -0.463587598318E+03    0.25925E-03   -0.14549E-02  1104   0.118E+00    0.601E-01
DAV:   6    -0.463587109088E+03    0.48923E-03   -0.23065E-03   984   0.279E-01    0.302E-01
DAV:   7    -0.463586404609E+03    0.70448E-03   -0.40294E-03  1136   0.328E-01    0.103E-01
DAV:   8    -0.463586384808E+03    0.19801E-04   -0.65140E-04   720   0.198E-01
   1 F= -.46358638E+03 E0= -.46358638E+03  d E =-.278720E-21  mag=     1.0000

  free  energy   TOTEN  =      -463.58638481 eV
  energy  without entropy=     -463.58638481  energy(sigma->0) =     -463.58638481
```

It has 1 electron more than the nominal charges would give. It started from an earlier relaxed structure of charge +1, whose atoms had ended in other places. In 12 steps F fell by 0.73 eV, E0 ended at −463.5864 eV, and the largest force ended at 0.031 eV/Å. The cell's moment is 1.00 μB. The relaxation and the second sampling of k took 15 min of wall time on 16 CPU cores.

Its atoms are Li 1 to 19, Na 20 to 24, Cl 25 to 56, K 57 to 58, Cu 59 to 63 and Ag 64 to 65. These are the relaxed atoms nearest to the defect, and any others that moved far or hold much spin, with the moments that VASP found in their spheres.

| Atom | From the defect (Å) | Offset x, y, z (Å) | Moved (Å) | Moment (μB) |
|---|---|---|---|---|
| Cu63 (the defect's) | 0.00 | 0.00 0.00 0.00 |  | 0.18 |
| Cl52 | 2.28 | −0.76 1.78 −1.19 | 0.42 | 0.05 |
| Cu62 | 2.47 | 0.10 0.70 2.36 | 0.17 | 0.00 |
| Cl38 | 2.51 | −0.31 −1.50 1.99 | 0.53 | 0.07 |
| Ag64 | 2.51 | −1.85 −1.43 −0.91 | 0.13 | 0.18 |
| Cl42 | 2.57 | 2.55 0.02 −0.28 | 0.38 | 0.01 |
| Li1 | 2.92 | 1.04 0.64 −2.65 | 0.13 | 0.00 |
| Na20 | 2.95 | 1.65 −2.45 −0.10 | 0.17 | 0.00 |
| Cl43 | 3.38 | 0.45 −2.07 −2.64 | 0.28 | 0.04 |
| K57 | 3.44 | −3.02 1.46 0.78 | 0.11 | 0.01 |
| Cl33 | 3.49 | 0.75 2.81 1.92 | 0.07 | 0.00 |
| Na22 | 3.83 | 2.79 2.62 −0.04 | 0.04 | 0.00 |
| Cl29 | 4.24 | −1.96 1.19 3.57 | 0.07 | 0.00 |
| Cl48 | 4.26 | −3.83 −1.44 1.18 | 0.16 | 0.02 |
| Cu60 | 4.27 | −0.90 4.05 −1.00 | 0.35 | 0.03 |

These pairs are much closer than any of their kind in the perfect crystal: Cu–Cu at 2.47 Å and Ag–Cu at 2.51 Å.

VASP's levels round the last filled one were these, in eV.

```
 spin component 1
 k-point     1 :       0.2300    0.2700   -0.3750
  band No.  band energies     occupation
    180       2.3338      1.00000
    181       2.4113      1.00000
    182       2.5548      1.00000
    183       2.6839      1.00000
    184       2.6923      1.00000
    185       3.9959      1.00000
    186       5.5906      0.00000
    187       6.1129      0.00000
    188       6.4059      0.00000
    189       6.8315      0.00000
    190       6.9990      0.00000
    191       7.1607      0.00000
 spin component 2
 k-point     1 :       0.2300    0.2700   -0.3750
  band No.  band energies     occupation
    179       2.3316      1.00000
    180       2.3433      1.00000
    181       2.4162      1.00000
    182       2.5931      1.00000
    183       2.6885      1.00000
    184       2.7015      1.00000
    185       4.6317      0.00000
    186       5.6991      0.00000
    187       6.1432      0.00000
    188       6.4935      0.00000
    189       6.9184      0.00000
    190       7.1695      0.00000
```

The mean potential at the atoms differs from the perfect cell's so that −0.103 eV is added to each, and the perfect cell's highest filled level, 2.663 eV, is taken away. The shares are from VASP's projections on the atoms.

| Spin | Band | Level (eV) | Filling | Atoms spanned | Largest shares |
|---|---|---|---|---|---|
| up | 185 | 1.23 | 1.00 | 5.7 | Cu63 28%, Ag64 28%, Cl38 9% |
| up | 186 | 2.83 | 0.00 | 8.3 | Cu62 23%, Cu63 20%, Ag64 10% |
| down | 184 | −0.06 | 1.00 | 2.4 | Cu59 62%, Cu61 18%, Cu60 4% |
| down | 185 | 1.87 | 0.00 | 5.9 | Ag64 27%, Cu63 27%, Cl38 9% |

E_defect − E_perfect = −463.5864 − (−455.8332) = −7.753 eV.

With the second sampling of k the same atoms gave this.

```
   1 F= -.46356512E+03 E0= -.46356512E+03  d E =-.169049E-14  mag=     1.0000
```

There the difference is −463.5651 − (−455.8319) = −7.733 eV. The error bar is √(0.020² + 0.003²), which is rounded to 0.02 eV.

Against the pure elements, with E_F = 0, E_f = −7.753 − (−10.538) = 2.78 ± 0.02 eV. It becomes 2.78 − (0.04) = 2.74 eV when fixed by the rival phases. The first start shown for this charge has a formation energy lower by 0.100 eV, and that one counts.

##### Charge −1

VASP printed this energy after each step of the relaxation, in eV, and then these last iterations.

```
   1 F= -.45716501E+03 E0= -.45716501E+03  d E =-.312010E-33
   1 F= -.45788891E+03 E0= -.45788891E+03  d E =-.457889E+03
   2 F= -.45868007E+03 E0= -.45868007E+03  d E =-.458680E+03
   3 F= -.45886823E+03 E0= -.45886823E+03  d E =-.458868E+03
   4 F= -.45909294E+03 E0= -.45909294E+03  d E =-.459093E+03
   5 F= -.45923959E+03 E0= -.45923959E+03  d E =-.459240E+03
   6 F= -.45939490E+03 E0= -.45939490E+03  d E =-.459395E+03
   7 F= -.45944456E+03 E0= -.45944456E+03  d E =-.459445E+03
   8 F= -.45949716E+03 E0= -.45949716E+03  d E =-.459497E+03
   9 F= -.45952526E+03 E0= -.45952526E+03  d E =-.459525E+03
  10 F= -.45955638E+03 E0= -.45955638E+03  d E =-.459556E+03
  11 F= -.45958849E+03 E0= -.45958849E+03  d E =-.459588E+03
  12 F= -.45961710E+03 E0= -.45961710E+03  d E =-.459617E+03
  13 F= -.45963796E+03 E0= -.45963796E+03  d E =-.459638E+03
  14 F= -.45966872E+03 E0= -.45966872E+03  d E =-.459669E+03
  15 F= -.45970198E+03 E0= -.45970198E+03  d E =-.459702E+03
  16 F= -.45974606E+03 E0= -.45974606E+03  d E =-.459746E+03
  17 F= -.45978674E+03 E0= -.45978674E+03  d E =-.459787E+03
  18 F= -.45983935E+03 E0= -.45983935E+03  d E =-.459839E+03
  19 F= -.45989727E+03 E0= -.45989727E+03  d E =-.459897E+03
  20 F= -.45992047E+03 E0= -.45992047E+03  d E =-.459920E+03
  21 F= -.45992347E+03 E0= -.45992347E+03  d E =-.459923E+03
  22 F= -.45997092E+03 E0= -.45997092E+03  d E =-.459971E+03
  23 F= -.45998140E+03 E0= -.45998140E+03  d E =-.459981E+03
  24 F= -.46000464E+03 E0= -.46000464E+03  d E =-.460005E+03
  25 F= -.46001721E+03 E0= -.46001721E+03  d E =-.460017E+03
  26 F= -.46002516E+03 E0= -.46002516E+03  d E =-.460025E+03
  27 F= -.46003374E+03 E0= -.46003374E+03  d E =-.460034E+03
  28 F= -.46004046E+03 E0= -.46004046E+03  d E =-.460040E+03
  29 F= -.46004563E+03 E0= -.46004563E+03  d E =-.460046E+03
  30 F= -.46005187E+03 E0= -.46005187E+03  d E =-.460052E+03
  31 F= -.46005310E+03 E0= -.46005310E+03  d E =-.460053E+03
  32 F= -.46005727E+03 E0= -.46005727E+03  d E =-.460057E+03
  33 F= -.46005855E+03 E0= -.46005855E+03  d E =-.460059E+03
   1 F= -.46006041E+03 E0= -.46006041E+03  d E =-.898014E-39

       N       E                     dE             d eps       ncg     rms          rms(c)
...
DAV:   3    -0.460059319849E+03    0.31896E-01   -0.15665E-01   616   0.199E+00    0.539E-01
DAV:   4    -0.460061135545E+03   -0.18157E-02   -0.55988E-02   616   0.181E+00    0.497E-01
DAV:   5    -0.460060868719E+03    0.26683E-03   -0.10259E-02   552   0.109E+00    0.337E-01
DAV:   6    -0.460060673450E+03    0.19527E-03   -0.17887E-03   424   0.165E-01    0.162E-01
DAV:   7    -0.460060424801E+03    0.24865E-03   -0.14105E-03   536   0.263E-01    0.634E-02
DAV:   8    -0.460060405971E+03    0.18830E-04   -0.25797E-04   280   0.122E-01
   1 F= -.46006041E+03 E0= -.46006041E+03  d E =-.898014E-39

  free  energy   TOTEN  =      -460.06040597 eV
  energy  without entropy=     -460.06040597  energy(sigma->0) =     -460.06040597
```

It has 2 electrons more than the nominal charges would give. It started from PET-MAD's structure, slightly shaken. In 35 steps F fell by 2.90 eV, E0 ended at −460.0604 eV, and the largest force ended at 0.033 eV/Å. Its electrons are even in number, and this run had no unpaired spins. The relaxation and the second sampling of k took 69 min of wall time on 16 CPU cores.

Its atoms are Li 1 to 19, Na 20 to 24, Cl 25 to 56, K 57 to 58, Cu 59 to 63 and Ag 64 to 65. These are the relaxed atoms nearest to the defect, and any others that moved far.

| Atom | From the defect (Å) | Offset x, y, z (Å) | Moved (Å) |
|---|---|---|---|
| Cu63 (the defect's) | 0.00 | 0.00 0.00 0.00 |  |
| Cu62 | 2.25 | −0.62 −1.33 1.71 | 1.21 |
| Cl52 | 2.26 | −1.05 1.11 −1.67 | 0.78 |
| Cl33 | 2.33 | 0.84 1.60 1.48 | 0.44 |
| Ag64 | 2.53 | −1.39 −2.01 −0.65 | 0.86 |
| Cl42 | 2.90 | 2.68 −0.90 −0.63 | 0.11 |
| Li1 | 2.96 | 0.79 −0.36 −2.82 | 0.04 |
| K57 | 3.29 | −3.22 0.48 0.43 | 0.17 |
| Na22 | 3.33 | 2.85 1.69 −0.38 | 0.29 |
| Na20 | 3.42 | 1.28 −3.16 −0.16 | 0.35 |
| Cl29 | 3.84 | −2.09 0.14 3.22 | 0.11 |
| Cu60 | 3.89 | −1.23 3.40 −1.45 | 0.72 |
| Cl56 | 3.95 | 1.70 2.13 −2.86 | 0.17 |
| Cl27 | 4.01 | 1.27 −0.83 3.71 | 0.18 |
| Cl38 | 4.19 | −0.94 −3.44 2.21 | 1.55 |
| K58 | 4.53 | 0.60 4.38 0.99 | 0.71 |
| Li16 | 5.11 | −3.02 −2.73 3.09 | 0.34 |
| Na23 | 5.35 | 0.78 −3.46 4.00 | 0.40 |
| Cl50 | 5.36 | −2.24 3.29 −3.59 | 0.32 |
| Cl39 | 5.50 | 0.07 5.24 −1.67 | 0.46 |

These pairs are much closer than any of their kind in the perfect crystal: Cu–Cu at 2.25 Å, Ag–Cu at 2.53 Å, Ag–Cu at 2.57 Å and Na–Ag at 2.95 Å.

VASP's levels round the last filled one were these, in eV.

```
 k-point     1 :       0.2300    0.2700   -0.3750
  band No.  band energies     occupation
    180       2.5076      2.00000
    181       2.5624      2.00000
    182       2.5779      2.00000
    183       2.6254      2.00000
    184       2.7857      2.00000
    185       3.2771      2.00000
    186       5.7038      0.00000
    187       6.0629      0.00000
    188       6.3302      0.00000
    189       6.7918      0.00000
    190       7.0046      0.00000
    191       7.1617      0.00000
```

The mean potential at the atoms differs from the perfect cell's so that −0.100 eV is added to each, and the perfect cell's highest filled level, 2.663 eV, is taken away. The shares are from VASP's projections on the atoms.

| Band | Level (eV) | Filling | Atoms spanned | Largest shares |
|---|---|---|---|---|
| 185 | 0.51 | 1.00 | 4.8 | Cu62 38%, Cu63 19%, Ag64 13% |
| 186 | 2.94 | 0.00 | 10.4 | Ag64 23%, Ag65 15%, Cu63 9% |

VASP's potentials at the atoms were these, in eV.

```
       1 -29.5140       2 -29.2064       3 -28.9266       4 -29.0822       5 -29.4174
       6 -29.1122       7 -29.1015       8 -29.1193       9 -29.3387      10 -29.2975
      11 -29.1459      12 -29.1069      13 -29.0905      14 -29.0834      15 -29.0740
      16 -28.9376      17 -29.4252      18 -29.2619      19 -29.1792      20 -51.1207
      21 -51.1999      22 -51.1403      23 -50.7607      24 -50.9127      25 -96.2249
      26 -96.1487      27 -96.0113      28 -96.1655      29 -96.1340      30 -96.1418
      31 -96.3262      32 -96.1568      33 -95.9678      34 -95.8990      35 -96.5586
      36 -96.1929      37 -96.1967      38 -95.8573      39 -96.2038      40 -95.9377
      41 -96.2885      42 -96.4152      43 -96.0773      44 -96.3559      45 -96.4175
      46 -96.0919      47 -96.2991      48 -96.0954      49 -96.2083      50 -96.2604
      51 -96.1587      52 -96.4041      53 -96.1917      54 -96.1183      55 -95.9732
      56 -95.8437      57 -13.8059      58 -13.5445      59 -72.0551      60 -72.2789
      61 -72.0722      62 -71.8392      63 -72.1620      64 -79.7801      65 -80.0107
```

The point-charge model gives +0.138 eV for the images. Beyond 4.89 Å the 41 far atoms' potentials differ from the model's by −0.121 V, with a scatter of 0.109 V. So E_corr = 0.138 − (−1)(−0.121) = +0.018 eV.

E_defect − E_perfect = −460.0604 − (−455.8332) = −4.227 eV.

With the second sampling of k the same atoms gave this.

```
   1 F= -.46006745E+03 E0= -.46006745E+03  d E =-.124876E-17
```

There the difference is −460.0675 − (−455.8319) = −4.236 eV. The error bar is √(0.008² + 0.109² + 0.002²), which is rounded to 0.11 eV.

Against the pure elements, with E_F = 0, E_f = −4.227 + (0.018) − (−10.538) + (−1)(1.530) = 4.80 ± 0.11 eV. It becomes 4.80 − (0.04) = 4.76 eV when fixed by the rival phases.

##### Its transition levels

Its lowest states cross where E_F = (4.80 − (−0.02))/2 = 2.41 eV, from +1 to −1.

#### The Cu-on-K antisite, on site K2

##### Charge 0

VASP printed this energy after each step of the relaxation, in eV, and then these last iterations.

```
   1 F= -.45726411E+03 E0= -.45726411E+03  d E =-.651421E-30
   1 F= -.45730299E+03 E0= -.45730299E+03  d E =-.457303E+03
   2 F= -.45732128E+03 E0= -.45732128E+03  d E =-.457321E+03
   3 F= -.45732797E+03 E0= -.45732797E+03  d E =-.457328E+03
   4 F= -.45733256E+03 E0= -.45733256E+03  d E =-.457333E+03
   5 F= -.45733716E+03 E0= -.45733716E+03  d E =-.457337E+03
   6 F= -.45733945E+03 E0= -.45733945E+03  d E =-.457339E+03
   7 F= -.45734055E+03 E0= -.45734055E+03  d E =-.457341E+03
   1 F= -.45734142E+03 E0= -.45734142E+03  d E =-.296309E-16

       N       E                     dE             d eps       ncg     rms          rms(c)
...
DAV:   3    -0.457338621646E+03    0.35291E-01   -0.12866E-01   512   0.107E+00    0.393E-01
DAV:   4    -0.457341508921E+03   -0.28873E-02   -0.44947E-02   560   0.763E-01    0.488E-01
DAV:   5    -0.457341700224E+03   -0.19130E-03   -0.25536E-03   576   0.398E-01    0.345E-01
DAV:   6    -0.457341478542E+03    0.22168E-03   -0.33431E-04   272   0.123E-01    0.120E-01
DAV:   7    -0.457341430053E+03    0.48489E-04   -0.19020E-03   504   0.118E-01    0.683E-02
DAV:   8    -0.457341415141E+03    0.14912E-04   -0.14441E-04   232   0.519E-02
   1 F= -.45734142E+03 E0= -.45734142E+03  d E =-.296309E-16

  free  energy   TOTEN  =      -457.34141514 eV
  energy  without entropy=     -457.34141514  energy(sigma->0) =     -457.34141514
```

At this charge every ion could keep its nominal one. It started from PET-MAD's structure, slightly shaken. In 9 steps F fell by 0.08 eV, E0 ended at −457.3414 eV, and the largest force ended at 0.039 eV/Å. Its electrons are even in number, and this run had no unpaired spins. The relaxation and the second sampling of k took 25 min of wall time on 16 CPU cores.

Its atoms are Li 1 to 19, Na 20 to 24, Cl 25 to 56, K 57, Cu 58 to 62 and Ag 63 to 64. These are the relaxed atoms nearest to the defect, and any others that moved far.

| Atom | From the defect (Å) | Offset x, y, z (Å) | Moved (Å) |
|---|---|---|---|
| Cu61 (the defect's) | 0.00 | 0.00 0.00 0.00 | 1.55 |
| Cl39 | 2.23 | 0.54 0.29 −2.14 | 0.39 |
| Cl34 | 2.23 | −0.30 0.64 2.11 | 0.32 |
| Cu60 | 2.60 | −2.13 1.32 −0.71 | 0.09 |
| Cl35 | 2.61 | −2.33 −1.02 −0.60 | 0.22 |
| Cl33 | 2.65 | 0.85 −2.43 0.64 | 0.12 |
| Cu59 | 2.95 | −0.66 −1.76 −2.28 | 0.08 |
| Li17 | 3.12 | −1.01 −1.82 2.32 | 0.19 |
| Cl48 | 3.33 | −0.95 3.18 −0.20 | 0.16 |
| Li16 | 3.81 | 0.26 3.19 2.05 | 0.21 |
| Ag63 | 3.85 | 1.10 3.09 −2.00 | 0.13 |
| Na22 | 4.11 | 2.85 −2.67 −1.27 | 0.14 |
| Cl38 | 4.14 | 2.51 3.28 0.28 | 0.13 |
| Cl40 | 4.16 | 3.01 −0.29 2.86 | 0.04 |

These pairs are much closer than any of their kind in the perfect crystal: Cu–Cu at 2.60 Å and Cu–Cu at 2.95 Å.

VASP's levels round the last filled one were these, in eV.

```
 k-point     1 :       0.2300    0.2700   -0.3750
  band No.  band energies     occupation
    176       2.2798      2.00000
    177       2.4087      2.00000
    178       2.4780      2.00000
    179       2.5677      2.00000
    180       2.6267      2.00000
    181       2.7750      2.00000
    182       5.5185      0.00000
    183       6.1695      0.00000
    184       6.4314      0.00000
    185       6.6303      0.00000
    186       6.7960      0.00000
    187       7.0079      0.00000
```

The mean potential at the atoms differs from the perfect cell's so that −0.028 eV is added to each, and the perfect cell's highest filled level, 2.663 eV, is taken away. The shares are from VASP's projections on the atoms.

| Band | Level (eV) | Filling | Atoms spanned | Largest shares |
|---|---|---|---|---|
| 181 | 0.08 | 1.00 | 1.4 | Cu58 84%, Cl46 3%, Cl42 3% |
| 182 | 2.83 | 0.00 | 8.7 | Ag63 30%, Cu59 8%, Ag64 6% |

E_defect − E_perfect = −457.3414 − (−455.8332) = −1.508 eV.

With the second sampling of k the same atoms gave this.

```
   1 F= -.45732386E+03 E0= -.45732386E+03  d E =-.161978E-33
```

There the difference is −457.3239 − (−455.8319) = −1.492 eV. The error bar is √(0.016² + 0.001²), which is rounded to 0.02 eV.

Against the pure elements, with E_F = 0, E_f = −1.508 + (−5.709) − (−10.538) = 3.32 ± 0.02 eV. It becomes 3.32 + (−3.25) − (0.04) = 0.03 eV when fixed by the rival phases.

##### Charge 0, another start, from the atoms of charge −1

VASP printed this energy after each step of the relaxation, in eV, and then these last iterations.

```
   1 F= -.45629744E+03 E0= -.45629744E+03  d E =-.364720E-11
   1 F= -.45675778E+03 E0= -.45675778E+03  d E =-.456758E+03
   2 F= -.45706093E+03 E0= -.45706093E+03  d E =-.457061E+03
   3 F= -.45712032E+03 E0= -.45712032E+03  d E =-.457120E+03
   4 F= -.45716909E+03 E0= -.45716909E+03  d E =-.457169E+03
   5 F= -.45719437E+03 E0= -.45719437E+03  d E =-.457194E+03
   6 F= -.45721994E+03 E0= -.45721994E+03  d E =-.457220E+03
   7 F= -.45723646E+03 E0= -.45723646E+03  d E =-.457236E+03
   8 F= -.45723719E+03 E0= -.45723719E+03  d E =-.457237E+03
   9 F= -.45725841E+03 E0= -.45725841E+03  d E =-.457258E+03
  10 F= -.45726637E+03 E0= -.45726637E+03  d E =-.457266E+03
  11 F= -.45727613E+03 E0= -.45727613E+03  d E =-.457276E+03
  12 F= -.45728179E+03 E0= -.45728179E+03  d E =-.457282E+03
  13 F= -.45728600E+03 E0= -.45728600E+03  d E =-.457286E+03
  14 F= -.45728865E+03 E0= -.45728865E+03  d E =-.457289E+03
  15 F= -.45729050E+03 E0= -.45729050E+03  d E =-.457291E+03
  16 F= -.45729149E+03 E0= -.45729149E+03  d E =-.457291E+03
  17 F= -.45729252E+03 E0= -.45729252E+03  d E =-.457293E+03
  18 F= -.45729367E+03 E0= -.45729367E+03  d E =-.457294E+03
   1 F= -.45729428E+03 E0= -.45729428E+03  d E =-.748853E-19

       N       E                     dE             d eps       ncg     rms          rms(c)
...
DAV:   3    -0.457291975479E+03    0.32033E-01   -0.13219E-01   568   0.138E+00    0.598E-01
DAV:   4    -0.457294522643E+03   -0.25472E-02   -0.56844E-02   568   0.124E+00    0.485E-01
DAV:   5    -0.457294806639E+03   -0.28400E-03   -0.82698E-03   552   0.747E-01    0.389E-01
DAV:   6    -0.457294521678E+03    0.28496E-03   -0.74501E-04   328   0.210E-01    0.187E-01
DAV:   7    -0.457294315505E+03    0.20617E-03   -0.26817E-03   552   0.223E-01    0.824E-02
DAV:   8    -0.457294279371E+03    0.36135E-04   -0.20936E-04   248   0.115E-01
   1 F= -.45729428E+03 E0= -.45729428E+03  d E =-.748853E-19

  free  energy   TOTEN  =      -457.29427937 eV
  energy  without entropy=     -457.29427937  energy(sigma->0) =     -457.29427937
```

At this charge every ion could keep its nominal one. It started from an earlier relaxed structure of charge −1, whose atoms had ended in other places. In 20 steps F fell by 1.00 eV, E0 ended at −457.2943 eV, and the largest force ended at 0.036 eV/Å. Its electrons are even in number, and this run had no unpaired spins. The relaxation and the second sampling of k took 13 min of wall time on 16 CPU cores.

Its atoms are Li 1 to 19, Na 20 to 24, Cl 25 to 56, K 57, Cu 58 to 62 and Ag 63 to 64. These are the relaxed atoms nearest to the defect, and any others that moved far.

| Atom | From the defect (Å) | Offset x, y, z (Å) | Moved (Å) |
|---|---|---|---|
| Cu61 (the defect's) | 0.00 | 0.00 0.00 0.00 | 2.03 |
| Cl34 | 2.23 | 0.13 0.24 2.21 | 0.33 |
| Cl39 | 2.25 | 0.93 −0.04 −2.05 | 0.29 |
| Cl35 | 2.38 | −1.86 −1.38 −0.54 | 0.32 |
| Cu60 | 2.72 | −1.32 1.89 −1.43 | 1.34 |
| Cl48 | 2.99 | −0.40 2.96 0.17 | 0.37 |
| Cu59 | 3.09 | −0.33 −2.21 −2.13 | 0.15 |
| Cl33 | 3.30 | 1.28 −2.94 0.78 | 0.14 |
| Li17 | 3.32 | −0.47 −2.23 2.42 | 0.13 |
| Ag63 | 3.68 | 1.64 2.72 −1.85 | 0.10 |
| Li16 | 3.73 | 0.80 2.78 2.36 | 0.17 |
| Cl44 | 3.84 | −3.37 1.27 1.33 | 0.09 |
| Cl41 | 4.04 | −2.60 1.01 −2.93 | 0.18 |
| Li11 | 4.11 | −2.02 0.84 3.48 | 0.21 |

These pairs are much closer than any of their kind in the perfect crystal: Cu–Cu at 2.66 Å, Cu–Cu at 2.72 Å and Cu–Ag at 3.10 Å.

VASP's levels round the last filled one were these, in eV.

```
 k-point     1 :       0.2300    0.2700   -0.3750
  band No.  band energies     occupation
    176       2.1172      2.00000
    177       2.2345      2.00000
    178       2.3604      2.00000
    179       2.4544      2.00000
    180       2.5574      2.00000
    181       2.5908      2.00000
    182       5.3658      0.00000
    183       6.0506      0.00000
    184       6.1539      0.00000
    185       6.2572      0.00000
    186       6.7948      0.00000
    187       6.8952      0.00000
```

The mean potential at the atoms differs from the perfect cell's so that −0.010 eV is added to each, and the perfect cell's highest filled level, 2.663 eV, is taken away. The shares are from VASP's projections on the atoms.

| Band | Level (eV) | Filling | Atoms spanned | Largest shares |
|---|---|---|---|---|
| 181 | −0.08 | 1.00 | 3.7 | Cu59 46%, Cu62 22%, Cu61 9% |
| 182 | 2.69 | 0.00 | 7.9 | Ag63 31%, Cu60 10%, Cl48 7% |

E_defect − E_perfect = −457.2943 − (−455.8332) = −1.461 eV.

With the second sampling of k the same atoms gave this.

```
   1 F= -.45727636E+03 E0= -.45727636E+03  d E =-.577080E-11
```

There the difference is −457.2764 − (−455.8319) = −1.444 eV. The error bar is √(0.017² + 0.001²), which is rounded to 0.02 eV.

Against the pure elements, with E_F = 0, E_f = −1.461 + (−5.709) − (−10.538) = 3.37 ± 0.02 eV. It becomes 3.37 + (−3.25) − (0.04) = 0.07 eV when fixed by the rival phases. The first start shown for this charge has a formation energy lower by 0.047 eV, and that one counts.

##### Charge −1

VASP printed this energy after each step of the relaxation, in eV, and then these last iterations.

```
   1 F= -.45134518E+03 E0= -.45134518E+03  d E =-.373418E-15  mag=     1.0000
   1 F= -.45166151E+03 E0= -.45166151E+03  d E =-.451662E+03  mag=     1.0000
   2 F= -.45191526E+03 E0= -.45191526E+03  d E =-.451915E+03  mag=     1.0000
   3 F= -.45202681E+03 E0= -.45202681E+03  d E =-.452027E+03  mag=     1.0000
   4 F= -.45197650E+03 E0= -.45197650E+03  d E =-.451977E+03  mag=     1.0000
   5 F= -.45212512E+03 E0= -.45212512E+03  d E =-.452125E+03  mag=     1.0000
   6 F= -.45221069E+03 E0= -.45221069E+03  d E =-.452211E+03  mag=     1.0000
   7 F= -.45226414E+03 E0= -.45226414E+03  d E =-.452264E+03  mag=     1.0000
   8 F= -.45231105E+03 E0= -.45231105E+03  d E =-.452311E+03  mag=     1.0000
   9 F= -.45231949E+03 E0= -.45231949E+03  d E =-.452319E+03  mag=     1.0000
  10 F= -.45238422E+03 E0= -.45238422E+03  d E =-.452384E+03  mag=     1.0000
  11 F= -.45240350E+03 E0= -.45240350E+03  d E =-.452404E+03  mag=     1.0000
  12 F= -.45242327E+03 E0= -.45242327E+03  d E =-.452423E+03  mag=     1.0000
  13 F= -.45243457E+03 E0= -.45243457E+03  d E =-.452435E+03  mag=     1.0000
  14 F= -.45245056E+03 E0= -.45245056E+03  d E =-.452451E+03  mag=     1.0000
  15 F= -.45246330E+03 E0= -.45246330E+03  d E =-.452463E+03  mag=     1.0000
  16 F= -.45248525E+03 E0= -.45248525E+03  d E =-.452485E+03  mag=     1.0000
  17 F= -.45251442E+03 E0= -.45251442E+03  d E =-.452514E+03  mag=     1.0000
  18 F= -.45256387E+03 E0= -.45256387E+03  d E =-.452564E+03  mag=     1.0000
  19 F= -.45258608E+03 E0= -.45258608E+03  d E =-.452586E+03  mag=     1.0000
  20 F= -.45264060E+03 E0= -.45264060E+03  d E =-.452641E+03  mag=     1.0000
  21 F= -.45267643E+03 E0= -.45267643E+03  d E =-.452676E+03  mag=     1.0000
  22 F= -.45269716E+03 E0= -.45269716E+03  d E =-.452697E+03  mag=     1.0000
  23 F= -.45270886E+03 E0= -.45270886E+03  d E =-.452709E+03  mag=     1.0000
  24 F= -.45274695E+03 E0= -.45274695E+03  d E =-.452747E+03  mag=     1.0000
  25 F= -.45276827E+03 E0= -.45276827E+03  d E =-.452768E+03  mag=     1.0000
  26 F= -.45280641E+03 E0= -.45280641E+03  d E =-.452806E+03  mag=     1.0000
  27 F= -.45283182E+03 E0= -.45283182E+03  d E =-.452832E+03  mag=     1.0000
  28 F= -.45288115E+03 E0= -.45288115E+03  d E =-.452881E+03  mag=     1.0000
  29 F= -.45291716E+03 E0= -.45291716E+03  d E =-.452917E+03  mag=     1.0000
  30 F= -.45291941E+03 E0= -.45291941E+03  d E =-.452919E+03  mag=     1.0000
  31 F= -.45295649E+03 E0= -.45295649E+03  d E =-.452956E+03  mag=     1.0000
  32 F= -.45296529E+03 E0= -.45296529E+03  d E =-.452965E+03  mag=     1.0000
  33 F= -.45297644E+03 E0= -.45297644E+03  d E =-.452976E+03  mag=     1.0000
  34 F= -.45297725E+03 E0= -.45297725E+03  d E =-.452977E+03  mag=     1.0000
  35 F= -.45298844E+03 E0= -.45298844E+03  d E =-.452988E+03  mag=     1.0000
  36 F= -.45299021E+03 E0= -.45299021E+03  d E =-.452990E+03  mag=     1.0000
   1 F= -.45299382E+03 E0= -.45299382E+03  d E =-.562274E-33  mag=     1.0000
   1 F= -.45298424E+03 E0= -.45298424E+03  d E =-.512493E-14  mag=     1.0000
   1 F= -.45299686E+03 E0= -.45299686E+03  d E =-.561424E-35  mag=     1.0000

       N       E                     dE             d eps       ncg     rms          rms(c)
...
DAV:   5    -0.453001937149E+03   -0.71448E-02   -0.42144E-01  1280   0.707E+00    0.126E+00
DAV:   6    -0.453000660751E+03    0.12764E-02   -0.10451E-01  1272   0.297E+00    0.590E-01
DAV:   7    -0.452998282579E+03    0.23782E-02   -0.21506E-02  1176   0.102E+00    0.305E-01
DAV:   8    -0.452997128769E+03    0.11538E-02   -0.87452E-03  1096   0.745E-01    0.110E-01
DAV:   9    -0.452996912534E+03    0.21623E-03   -0.20498E-03  1072   0.342E-01    0.119E-01
DAV:  10    -0.452996864588E+03    0.47946E-04   -0.55898E-04   600   0.113E-01
   1 F= -.45299686E+03 E0= -.45299686E+03  d E =-.561424E-35  mag=     1.0000

  free  energy   TOTEN  =      -452.99686459 eV
  energy  without entropy=     -452.99686459  energy(sigma->0) =     -452.99686459
```

It has 1 electron more than the nominal charges would give. It started from the perfect crystal's positions, with the bonds round one or two ions bent to hold the extra charge, slightly shaken. In 40 steps F fell by 1.65 eV, E0 ended at −452.9969 eV, and the largest force ended at 0.039 eV/Å. The cell's moment is 1.00 μB. The relaxation and the second sampling of k took 35 min of wall time on 16 CPU cores.

Its atoms are Li 1 to 19, Na 20 to 24, Cl 25 to 56, K 57, Cu 58 to 62 and Ag 63 to 64. These are the relaxed atoms nearest to the defect, and any others that moved far or hold much spin, with the moments that VASP found in their spheres.

| Atom | From the defect (Å) | Offset x, y, z (Å) | Moved (Å) | Moment (μB) |
|---|---|---|---|---|
| Cu61 (the defect's) | 0.00 | 0.00 0.00 0.00 | 1.87 | 0.13 |
| Cl39 | 2.27 | 1.16 −1.23 −1.52 | 1.14 | 0.07 |
| Cl34 | 2.33 | −0.09 −0.04 2.33 | 0.43 | 0.00 |
| Cu60 | 2.46 | −1.25 1.67 −1.31 | 1.58 | 0.15 |
| Cl35 | 2.60 | −1.96 −1.69 −0.30 | 0.20 | 0.00 |
| Ag63 | 2.67 | 1.27 1.70 −1.62 | 0.70 | 0.15 |
| Cl48 | 3.06 | −0.97 2.84 0.57 | 0.76 | 0.08 |
| Cu59 | 3.36 | −0.50 −2.73 −1.89 | 0.24 | 0.01 |
| Li16 | 3.56 | 0.45 2.49 2.51 | 0.15 | 0.00 |
| Li17 | 3.65 | −0.71 −2.50 2.56 | 0.08 | 0.00 |
| Cl38 | 3.70 | 2.73 2.40 0.70 | 0.20 | 0.01 |
| Cl33 | 3.74 | 1.07 −3.41 1.11 | 0.17 | 0.00 |
| Cl41 | 3.97 | −2.81 0.83 −2.68 | 0.18 | 0.02 |
| Cl44 | 4.10 | −3.67 0.97 1.57 | 0.15 | 0.00 |
| Na22 | 4.56 | 2.94 −3.37 −0.89 | 0.33 | 0.00 |
| Na21 | 5.09 | −3.29 3.59 1.49 | 0.39 | 0.00 |

These pairs are much closer than any of their kind in the perfect crystal: Cu–Cu at 2.46 Å, Cu–Ag at 2.54 Å, Cu–Cu at 2.63 Å and Ag–Cu at 2.67 Å.

VASP's levels round the last filled one were these, in eV.

```
 spin component 1
 k-point     1 :       0.2300    0.2700   -0.3750
  band No.  band energies     occupation
    177       2.2059      1.00000
    178       2.3411      1.00000
    179       2.3551      1.00000
    180       2.5224      1.00000
    181       2.5325      1.00000
    182       3.5781      1.00000
    183       5.5817      0.00000
    184       5.9894      0.00000
    185       6.2331      0.00000
    186       6.5934      0.00000
    187       7.0781      0.00000
    188       7.3096      0.00000
 spin component 2
 k-point     1 :       0.2300    0.2700   -0.3750
  band No.  band energies     occupation
    176       2.1548      1.00000
    177       2.2447      1.00000
    178       2.3553      1.00000
    179       2.3750      1.00000
    180       2.5419      1.00000
    181       2.5707      1.00000
    182       4.1192      0.00000
    183       5.6815      0.00000
    184       6.0551      0.00000
    185       6.3236      0.00000
    186       6.6780      0.00000
    187       7.1331      0.00000
```

The mean potential at the atoms differs from the perfect cell's so that −0.005 eV is added to each, and the perfect cell's highest filled level, 2.663 eV, is taken away. The shares are from VASP's projections on the atoms.

| Spin | Band | Level (eV) | Filling | Atoms spanned | Largest shares |
|---|---|---|---|---|---|
| up | 182 | 0.91 | 1.00 | 6.4 | Ag63 22%, Cu60 22%, Cu61 20% |
| up | 183 | 2.91 | 0.00 | 7 | Cu58 29%, Cu60 15%, Cu61 14% |
| down | 181 | −0.10 | 1.00 | 4.5 | Cu58 37%, Cu59 25%, Cu61 9% |
| down | 182 | 1.45 | 0.00 | 6.2 | Ag63 24%, Cu60 22%, Cu61 19% |

VASP's potentials at the atoms were these, in eV.

```
       1 -29.2428       2 -29.2068       3 -29.0485       4 -29.0967       5 -29.4296
       6 -29.3517       7 -29.3755       8 -29.3314       9 -29.5345      10 -29.1960
      11 -29.3482      12 -29.2186      13 -29.1444      14 -29.2803      15 -29.2402
      16 -29.3353      17 -29.4450      18 -29.3608      19 -29.1182      20 -51.2200
      21 -51.1265      22 -51.2502      23 -50.9543      24 -50.9602      25 -96.0676
      26 -96.2411      27 -96.2816      28 -96.2060      29 -96.1944      30 -96.1797
      31 -96.2552      32 -96.2306      33 -96.2829      34 -96.3145      35 -96.1532
      36 -96.2785      37 -95.9423      38 -96.4840      39 -96.4323      40 -95.8685
      41 -96.6611      42 -96.3305      43 -96.3091      44 -96.0425      45 -96.4446
      46 -96.1666      47 -96.3133      48 -96.1800      49 -96.2123      50 -96.3833
      51 -96.1477      52 -96.1426      53 -96.0732      54 -96.2829      55 -96.2641
      56 -95.8914      57 -13.7958      58 -72.3091      59 -72.0739      60 -72.8836
      61 -72.4129      62 -72.3494      63 -80.0314      64 -79.8302
```

The point-charge model gives +0.138 eV for the images. Beyond 4.89 Å the 40 far atoms' potentials differ from the model's by −0.064 V, with a scatter of 0.105 V. So E_corr = 0.138 − (−1)(−0.064) = +0.075 eV.

E_defect − E_perfect = −452.9969 − (−455.8332) = 2.836 eV.

With the second sampling of k the same atoms gave this.

```
   1 F= -.45298747E+03 E0= -.45298747E+03  d E =-.640986E-13  mag=     1.0000
```

There the difference is −452.9875 − (−455.8319) = 2.844 eV. The error bar is √(0.008² + 0.105² + 0.002²), which is rounded to 0.11 eV.

Against the pure elements, with E_F = 0, E_f = 2.836 + (0.075) + (−5.709) − (−10.538) + (−1)(1.530) = 6.21 ± 0.11 eV. It becomes 6.21 + (−3.25) − (0.04) = 2.92 eV when fixed by the rival phases.

##### Charge −1, another start, from the atoms of charge 0

VASP printed this energy after each step of the relaxation, in eV, and then these last iterations.

```
   1 F= -.45175125E+03 E0= -.45175125E+03  d E =-.606735E-10  mag=     1.0000
   1 F= -.45192473E+03 E0= -.45192473E+03  d E =-.451925E+03  mag=     1.0000
   2 F= -.45205399E+03 E0= -.45205399E+03  d E =-.452054E+03  mag=     1.0000
   3 F= -.45209435E+03 E0= -.45209435E+03  d E =-.452094E+03  mag=     1.0000
   4 F= -.45212500E+03 E0= -.45212500E+03  d E =-.452125E+03  mag=     1.0000
   5 F= -.45213960E+03 E0= -.45213960E+03  d E =-.452140E+03  mag=     1.0000
   6 F= -.45214569E+03 E0= -.45214569E+03  d E =-.452146E+03  mag=     1.0000
   7 F= -.45215068E+03 E0= -.45215068E+03  d E =-.452151E+03  mag=     1.0000
   8 F= -.45215327E+03 E0= -.45215327E+03  d E =-.452153E+03  mag=     1.0000
   9 F= -.45215693E+03 E0= -.45215693E+03  d E =-.452157E+03  mag=     1.0000
  10 F= -.45215852E+03 E0= -.45215852E+03  d E =-.452159E+03  mag=     1.0000
  11 F= -.45216068E+03 E0= -.45216068E+03  d E =-.452161E+03  mag=     1.0000
  12 F= -.45216271E+03 E0= -.45216271E+03  d E =-.452163E+03  mag=     1.0000
  13 F= -.45216667E+03 E0= -.45216667E+03  d E =-.452167E+03  mag=     1.0000
  14 F= -.45217415E+03 E0= -.45217415E+03  d E =-.452174E+03  mag=     1.0000
  15 F= -.45219404E+03 E0= -.45219404E+03  d E =-.452194E+03  mag=     1.0000
  16 F= -.45219989E+03 E0= -.45219989E+03  d E =-.452200E+03  mag=     1.0001
  17 F= -.45222160E+03 E0= -.45222160E+03  d E =-.452222E+03  mag=     1.0000
  18 F= -.45225405E+03 E0= -.45225405E+03  d E =-.452254E+03  mag=     1.0000
  19 F= -.45226670E+03 E0= -.45226670E+03  d E =-.452267E+03  mag=     1.0000
  20 F= -.45233155E+03 E0= -.45233155E+03  d E =-.452332E+03  mag=     1.0000
  21 F= -.45237054E+03 E0= -.45237054E+03  d E =-.452371E+03  mag=     1.0000
  22 F= -.45236977E+03 E0= -.45236977E+03  d E =-.452370E+03  mag=     0.9999
  23 F= -.45244078E+03 E0= -.45244078E+03  d E =-.452441E+03  mag=     1.0000
  24 F= -.45246989E+03 E0= -.45246989E+03  d E =-.452470E+03  mag=     1.0000
  25 F= -.45253886E+03 E0= -.45253886E+03  d E =-.452539E+03  mag=     1.0000
  26 F= -.45259103E+03 E0= -.45259103E+03  d E =-.452591E+03  mag=     1.0000
  27 F= -.45257995E+03 E0= -.45257995E+03  d E =-.452580E+03  mag=     1.0000
  28 F= -.45263075E+03 E0= -.45263075E+03  d E =-.452631E+03  mag=     1.0000
  29 F= -.45267304E+03 E0= -.45267304E+03  d E =-.452673E+03  mag=     1.0000
  30 F= -.45269418E+03 E0= -.45269418E+03  d E =-.452694E+03  mag=     1.0000
  31 F= -.45268022E+03 E0= -.45268022E+03  d E =-.452680E+03  mag=     1.0000
  32 F= -.45271895E+03 E0= -.45271895E+03  d E =-.452719E+03  mag=     1.0000
  33 F= -.45272604E+03 E0= -.45272604E+03  d E =-.452726E+03  mag=     1.0000
  34 F= -.45273364E+03 E0= -.45273364E+03  d E =-.452734E+03  mag=     1.0000
  35 F= -.45273088E+03 E0= -.45273088E+03  d E =-.452731E+03  mag=     1.0000
  36 F= -.45274217E+03 E0= -.45274217E+03  d E =-.452742E+03  mag=     1.0000
  37 F= -.45275012E+03 E0= -.45275012E+03  d E =-.452750E+03  mag=     1.0000
  38 F= -.45275525E+03 E0= -.45275525E+03  d E =-.452755E+03  mag=     1.0000
  39 F= -.45277018E+03 E0= -.45277018E+03  d E =-.452770E+03  mag=     1.0000
  40 F= -.45277841E+03 E0= -.45277841E+03  d E =-.452778E+03  mag=     1.0000
  41 F= -.45277602E+03 E0= -.45277602E+03  d E =-.452776E+03  mag=     1.0000
  42 F= -.45279297E+03 E0= -.45279297E+03  d E =-.452793E+03  mag=     1.0000
  43 F= -.45279806E+03 E0= -.45279806E+03  d E =-.452798E+03  mag=     1.0000
  44 F= -.45280334E+03 E0= -.45280334E+03  d E =-.452803E+03  mag=     1.0000
  45 F= -.45278920E+03 E0= -.45278920E+03  d E =-.452789E+03  mag=     1.0000
  46 F= -.45280960E+03 E0= -.45280960E+03  d E =-.452810E+03  mag=     1.0000
  47 F= -.45281047E+03 E0= -.45281047E+03  d E =-.452810E+03  mag=     1.0000
  48 F= -.45281445E+03 E0= -.45281445E+03  d E =-.452814E+03  mag=     1.0000
  49 F= -.45280297E+03 E0= -.45280297E+03  d E =-.452803E+03  mag=     1.0000
  50 F= -.45281903E+03 E0= -.45281903E+03  d E =-.452819E+03  mag=     1.0000
  51 F= -.45282024E+03 E0= -.45282024E+03  d E =-.452820E+03  mag=     1.0000
   1 F= -.45282298E+03 E0= -.45282298E+03  d E =-.302696E-29  mag=     1.0000
   1 F= -.45282529E+03 E0= -.45282529E+03  d E =-.189176E-14  mag=     1.0000
   1 F= -.45283343E+03 E0= -.45283343E+03  d E =-.391076E-39  mag=     1.0000
   1 F= -.45284309E+03 E0= -.45284309E+03  d E =-.347589E-38  mag=     1.0000
   1 F= -.45285725E+03 E0= -.45285725E+03  d E =-.509557E-14  mag=     1.0000
   1 F= -.45287760E+03 E0= -.45287760E+03  d E =-.186976E-33  mag=     1.0000
   1 F= -.45290591E+03 E0= -.45290591E+03  d E =-.490626E-34  mag=     1.0000
   1 F= -.45293198E+03 E0= -.45293198E+03  d E =-.521858E-30  mag=     1.0000

       N       E                     dE             d eps       ncg     rms          rms(c)
...
DAV:   8    -0.452932905476E+03    0.24546E-02   -0.21427E-02  1112   0.802E-01    0.213E-01
DAV:   9    -0.452932780864E+03    0.12461E-03   -0.46978E-03  1136   0.352E-01    0.215E-01
DAV:  10    -0.452932555612E+03    0.22525E-03   -0.65307E-04   656   0.138E-01    0.120E-01
DAV:  11    -0.452931888675E+03    0.66694E-03   -0.18349E-03  1024   0.348E-01    0.666E-02
DAV:  12    -0.452932005763E+03   -0.11709E-03   -0.19209E-03  1032   0.133E-01    0.813E-02
DAV:  13    -0.452931982356E+03    0.23406E-04   -0.13070E-04   464   0.642E-02
   1 F= -.45293198E+03 E0= -.45293198E+03  d E =-.521858E-30  mag=     1.0000

  free  energy   TOTEN  =      -452.93198236 eV
  energy  without entropy=     -452.93198236  energy(sigma->0) =     -452.93198236
```

It has 1 electron more than the nominal charges would give. It started from an earlier relaxed structure of charge 0, whose atoms had ended in other places. In 60 steps F fell by 1.18 eV, E0 ended at −452.9320 eV, and the largest force ended at 0.219 eV/Å. The cell's moment is 1.00 μB. The relaxation and the second sampling of k took 47 min of wall time on 16 CPU cores.

Its atoms are Li 1 to 19, Na 20 to 24, Cl 25 to 56, K 57, Cu 58 to 62 and Ag 63 to 64. These are the relaxed atoms nearest to the defect, and any others that moved far or hold much spin, with the moments that VASP found in their spheres.

| Atom | From the defect (Å) | Offset x, y, z (Å) | Moved (Å) | Moment (μB) |
|---|---|---|---|---|
| Cu61 (the defect's) | 0.00 | 0.00 0.00 0.00 | 2.08 | 0.00 |
| Cl39 | 2.22 | 1.07 −0.39 −1.91 | 0.48 | 0.01 |
| Cl34 | 2.26 | 0.17 0.11 2.26 | 0.28 | 0.00 |
| Cl35 | 2.43 | −1.77 −1.64 −0.27 | 0.23 | 0.00 |
| Cu60 | 2.65 | −1.11 1.95 −1.40 | 1.53 | 0.16 |
| Cl48 | 2.92 | −0.65 2.79 0.57 | 0.75 | 0.07 |
| Li17 | 3.23 | −0.52 −2.32 2.20 | 0.15 | 0.00 |
| Cu59 | 3.53 | 0.39 −2.50 −2.46 | 0.65 | 0.01 |
| Cl33 | 3.56 | 1.39 −3.19 0.72 | 0.10 | 0.00 |
| Ag63 | 3.59 | 1.30 2.72 −1.96 | 0.38 | 0.14 |
| Li16 | 3.72 | 0.75 2.67 2.48 | 0.15 | 0.00 |
| Cl41 | 3.83 | −2.46 0.89 −2.79 | 0.03 | 0.03 |
| Cl44 | 3.89 | −3.45 1.15 1.37 | 0.20 | 0.00 |
| Cl38 | 3.97 | 2.94 2.65 0.39 | 0.24 | 0.01 |
| Li4 | 4.22 | −3.07 −1.44 −2.51 | 0.40 | 0.00 |
| Cu58 | 4.91 | −1.01 3.89 −2.82 | 0.85 | 0.14 |
| Na21 | 4.96 | −3.03 3.74 1.23 | 0.42 | 0.00 |
| Cl45 | 5.58 | 0.26 3.08 −4.65 | 0.61 | 0.07 |
| Li1 | 6.79 | 1.94 −5.52 −3.45 | 0.33 | 0.00 |

These pairs are much closer than any of their kind in the perfect crystal: Cu–Cu at 2.40 Å, Cu–Ag at 2.59 Å, Cu–Cu at 2.65 Å and Cu–Ag at 2.73 Å.

VASP's levels round the last filled one were these, in eV.

```
 spin component 1
 k-point     1 :       0.2300    0.2700   -0.3750
  band No.  band energies     occupation
    177       2.1543      1.00000
    178       2.1881      1.00000
    179       2.2809      1.00000
    180       2.4210      1.00000
    181       2.6146      1.00000
    182       3.5090      1.00000
    183       5.4761      0.00000
    184       6.0129      0.00000
    185       6.3150      0.00000
    186       6.8286      0.00000
    187       6.9073      0.00000
    188       7.3428      0.00000
 spin component 2
 k-point     1 :       0.2300    0.2700   -0.3750
  band No.  band energies     occupation
    176       2.0701      1.00000
    177       2.1951      1.00000
    178       2.2672      1.00000
    179       2.3146      1.00000
    180       2.4368      1.00000
    181       2.6307      1.00000
    182       4.0486      0.00000
    183       5.6078      0.00000
    184       6.1216      0.00000
    185       6.3436      0.00000
    186       6.8676      0.00000
    187       6.9637      0.00000
```

The mean potential at the atoms differs from the perfect cell's so that +0.001 eV is added to each, and the perfect cell's highest filled level, 2.663 eV, is taken away. The shares are from VASP's projections on the atoms.

| Spin | Band | Level (eV) | Filling | Atoms spanned | Largest shares |
|---|---|---|---|---|---|
| up | 182 | 0.85 | 1.00 | 6.6 | Cu60 22%, Cu58 21%, Ag63 20% |
| up | 183 | 2.81 | 0.00 | 9.6 | Cu61 18%, Cu58 16%, Ag63 13% |
| down | 181 | −0.03 | 1.00 | 1.8 | Cu59 75%, Cu62 4%, Cu61 4% |
| down | 182 | 1.39 | 0.00 | 6.4 | Ag63 23%, Cu60 22%, Cu58 19% |

VASP's potentials at the atoms were these, in eV.

```
       1 -29.2867       2 -29.3276       3 -29.2409       4 -29.2759       5 -29.4473
       6 -29.4059       7 -29.4586       8 -29.3929       9 -29.3734      10 -29.0710
      11 -29.3932      12 -29.1815      13 -29.0987      14 -29.2602      15 -29.1970
      16 -29.2429      17 -29.4421      18 -29.3640      19 -29.1001      20 -51.1421
      21 -51.0560      22 -51.2456      23 -51.0009      24 -50.9570      25 -96.0796
      26 -96.2247      27 -96.2861      28 -96.1130      29 -96.2093      30 -96.1637
      31 -96.2738      32 -96.2020      33 -96.2478      34 -96.3807      35 -96.0769
      36 -96.1328      37 -96.0207      38 -96.3925      39 -96.7355      40 -95.8656
      41 -96.6422      42 -95.9266      43 -96.2226      44 -95.9911      45 -96.4421
      46 -96.4580      47 -95.9880      48 -96.3336      49 -96.1692      50 -96.3031
      51 -96.1187      52 -96.2356      53 -96.1687      54 -96.2550      55 -96.2947
      56 -96.2741      57 -13.8167      58 -72.4489      59 -72.1175      60 -73.0852
      61 -72.4409      62 -72.2565      63 -80.0808      64 -79.7217
```

The point-charge model gives +0.138 eV for the images. Beyond 4.89 Å the 40 far atoms' potentials differ from the model's by −0.070 V, with a scatter of 0.155 V. So E_corr = 0.138 − (−1)(−0.070) = +0.069 eV.

E_defect − E_perfect = −452.9320 − (−455.8332) = 2.901 eV.

With the second sampling of k the same atoms gave this.

```
   1 F= -.45291163E+03 E0= -.45291163E+03  d E =-.205197E-18  mag=     1.0000
```

There the difference is −452.9116 − (−455.8319) = 2.920 eV. The error bar is √(0.019² + 0.155² + 0.075²), which is rounded to 0.18 eV.

Against the pure elements, with E_F = 0, E_f = 2.901 + (0.069) + (−5.709) − (−10.538) + (−1)(1.530) = 6.27 ± 0.18 eV. It becomes 6.27 + (−3.25) − (0.04) = 2.98 eV when fixed by the rival phases. The first start shown for this charge has a formation energy lower by 0.059 eV, and that one counts.

##### Charge −2

VASP printed this energy after each step of the relaxation, in eV, and then these last iterations.

```
   1 F= -.44603772E+03 E0= -.44603772E+03  d E =-.354027E-33
   1 F= -.44664504E+03 E0= -.44664504E+03  d E =-.446645E+03
   2 F= -.44733419E+03 E0= -.44733419E+03  d E =-.447334E+03
   3 F= -.44769061E+03 E0= -.44769061E+03  d E =-.447691E+03
   4 F= -.44785815E+03 E0= -.44785815E+03  d E =-.447858E+03
   5 F= -.44808593E+03 E0= -.44808593E+03  d E =-.448086E+03
   6 F= -.44822200E+03 E0= -.44822200E+03  d E =-.448222E+03
   7 F= -.44832860E+03 E0= -.44832860E+03  d E =-.448329E+03
   8 F= -.44837853E+03 E0= -.44837853E+03  d E =-.448379E+03
   9 F= -.44841164E+03 E0= -.44841164E+03  d E =-.448412E+03
  10 F= -.44844314E+03 E0= -.44844314E+03  d E =-.448443E+03
  11 F= -.44847532E+03 E0= -.44847532E+03  d E =-.448475E+03
  12 F= -.44850324E+03 E0= -.44850324E+03  d E =-.448503E+03
  13 F= -.44857144E+03 E0= -.44857144E+03  d E =-.448571E+03
  14 F= -.44864924E+03 E0= -.44864924E+03  d E =-.448649E+03
  15 F= -.44876228E+03 E0= -.44876228E+03  d E =-.448762E+03
  16 F= -.44885618E+03 E0= -.44885618E+03  d E =-.448856E+03
  17 F= -.44892143E+03 E0= -.44892143E+03  d E =-.448921E+03
  18 F= -.44900423E+03 E0= -.44900423E+03  d E =-.449004E+03
  19 F= -.44921190E+03 E0= -.44921190E+03  d E =-.449212E+03
  20 F= -.44928142E+03 E0= -.44928142E+03  d E =-.449281E+03
  21 F= -.44933867E+03 E0= -.44933867E+03  d E =-.449339E+03
  22 F= -.44939736E+03 E0= -.44939736E+03  d E =-.449397E+03
  23 F= -.44943784E+03 E0= -.44943784E+03  d E =-.449438E+03
  24 F= -.44946969E+03 E0= -.44946969E+03  d E =-.449470E+03
  25 F= -.44948639E+03 E0= -.44948639E+03  d E =-.449486E+03
  26 F= -.44950313E+03 E0= -.44950313E+03  d E =-.449503E+03
  27 F= -.44951132E+03 E0= -.44951132E+03  d E =-.449511E+03
  28 F= -.44951770E+03 E0= -.44951770E+03  d E =-.449518E+03
  29 F= -.44952225E+03 E0= -.44952225E+03  d E =-.449522E+03
  30 F= -.44952540E+03 E0= -.44952540E+03  d E =-.449525E+03
  31 F= -.44952966E+03 E0= -.44952966E+03  d E =-.449530E+03
  32 F= -.44952960E+03 E0= -.44952960E+03  d E =-.449530E+03
  33 F= -.44953369E+03 E0= -.44953369E+03  d E =-.449534E+03
   1 F= -.44953490E+03 E0= -.44953490E+03  d E =-.505240E-33

       N       E                     dE             d eps       ncg     rms          rms(c)
...
DAV:   3    -0.449530956784E+03    0.39342E-01   -0.16975E-01   440   0.132E+00    0.750E-01
DAV:   4    -0.449535181380E+03   -0.42246E-02   -0.98461E-02   584   0.104E+00    0.491E-01
DAV:   5    -0.449535744893E+03   -0.56351E-03   -0.11531E-02   552   0.607E-01    0.470E-01
DAV:   6    -0.449535377401E+03    0.36749E-03   -0.99793E-04   368   0.335E-01    0.262E-01
DAV:   7    -0.449534949800E+03    0.42760E-03   -0.38516E-03   544   0.350E-01    0.121E-01
DAV:   8    -0.449534902101E+03    0.47698E-04   -0.48394E-04   344   0.153E-01
   1 F= -.44953490E+03 E0= -.44953490E+03  d E =-.505240E-33

  free  energy   TOTEN  =      -449.53490210 eV
  energy  without entropy=     -449.53490210  energy(sigma->0) =     -449.53490210
```

It has 2 electrons more than the nominal charges would give. It started from the perfect crystal's positions, slightly shaken. In 35 steps F fell by 3.50 eV, E0 ended at −449.5349 eV, and the largest force ended at 0.031 eV/Å. Its electrons are even in number, and this run had no unpaired spins. The relaxation and the second sampling of k took 23 min of wall time on 16 CPU cores.

Its atoms are Li 1 to 19, Na 20 to 24, Cl 25 to 56, K 57, Cu 58 to 62 and Ag 63 to 64. These are the relaxed atoms nearest to the defect, and any others that moved far.

| Atom | From the defect (Å) | Offset x, y, z (Å) | Moved (Å) |
|---|---|---|---|
| Cu61 (the defect's) | 0.00 | 0.00 0.00 0.00 | 1.44 |
| Cl34 | 2.26 | −2.06 0.36 0.84 | 0.27 |
| Cl40 | 2.34 | 1.51 −0.64 1.67 | 0.53 |
| Ag64 | 2.43 | 2.04 0.05 −1.31 | 2.20 |
| Ag63 | 2.45 | −0.22 1.34 −2.04 | 2.34 |
| Cl33 | 2.65 | −0.49 −2.45 −0.87 | 0.37 |
| Li15 | 2.92 | −0.53 −0.02 2.87 | 0.30 |
| Li16 | 3.01 | −1.34 2.65 0.47 | 0.31 |
| Na23 | 3.09 | 2.10 2.14 0.76 | 0.38 |
| Li19 | 3.32 | 1.07 −2.93 1.14 | 0.08 |
| Li17 | 3.35 | −2.72 −1.93 0.36 | 0.36 |
| Cl55 | 3.66 | 0.15 2.66 2.50 | 0.12 |
| Cl36 | 3.87 | −1.15 −2.44 2.78 | 0.15 |
| Cu60 | 4.18 | −3.36 0.94 −2.30 | 0.19 |
| Cl38 | 4.22 | 1.40 3.57 −1.74 | 0.65 |
| Cu59 | 4.45 | −1.91 −1.80 −3.59 | 0.42 |
| Cl37 | 4.60 | 2.83 −0.65 −3.56 | 0.52 |
| Li11 | 4.67 | −4.25 0.94 1.70 | 0.41 |
| Cu62 | 4.73 | −1.15 −4.54 −0.69 | 0.36 |
| Li4 | 6.88 | 4.77 −1.07 −4.84 | 0.30 |

These pairs are much closer than any of their kind in the perfect crystal: Cu–Ag at 2.43 Å, Ag–Cu at 2.45 Å, Ag–Ag at 2.70 Å and Ag–Na at 2.95 Å.

VASP's levels round the last filled one were these, in eV.

```
 k-point     1 :       0.2300    0.2700   -0.3750
  band No.  band energies     occupation
    177       2.2512      2.00000
    178       2.3676      2.00000
    179       2.4571      2.00000
    180       2.5760      2.00000
    181       2.6816      2.00000
    182       3.0457      2.00000
    183       6.0129      0.00000
    184       6.2031      0.00000
    185       6.5253      0.00000
    186       6.8118      0.00000
    187       6.9393      0.00000
    188       7.2264      0.00000
```

The mean potential at the atoms differs from the perfect cell's so that −0.008 eV is added to each, and the perfect cell's highest filled level, 2.663 eV, is taken away. The shares are from VASP's projections on the atoms.

| Band | Level (eV) | Filling | Atoms spanned | Largest shares |
|---|---|---|---|---|
| 182 | 0.38 | 1.00 | 8.2 | Cu61 20%, Ag63 19%, Ag64 16% |
| 183 | 3.34 | 0.00 | 7.4 | Ag64 28%, Ag63 19%, Cu61 11% |

VASP's potentials at the atoms were these, in eV.

```
       1 -29.4342       2 -29.0897       3 -29.0991       4 -28.9925       5 -29.4921
       6 -29.2140       7 -29.0743       8 -29.3123       9 -29.4549      10 -29.2185
      11 -29.3886      12 -29.2023      13 -29.1022      14 -29.3015      15 -29.1907
      16 -29.4542      17 -29.4770      18 -29.3597      19 -29.2146      20 -51.1947
      21 -51.3452      22 -51.4774      23 -51.1659      24 -51.0214      25 -96.2481
      26 -96.2174      27 -96.4203      28 -96.2720      29 -96.3664      30 -96.0503
      31 -95.9074      32 -96.1509      33 -96.5841      34 -96.5191      35 -96.5079
      36 -96.1100      37 -96.1608      38 -95.9401      39 -96.3518      40 -96.2102
      41 -96.2262      42 -96.3395      43 -95.9993      44 -96.1935      45 -96.2557
      46 -96.1014      47 -96.4289      48 -96.6053      49 -96.2587      50 -96.1059
      51 -96.0939      52 -96.0595      53 -96.2237      54 -96.2382      55 -96.2680
      56 -95.9535      57 -14.0852      58 -72.0341      59 -72.1136      60 -72.2155
      61 -72.3306      62 -72.2922      63 -79.7693      64 -80.0253
```

The point-charge model gives +0.553 eV for the images. Beyond 4.89 Å the 37 far atoms' potentials differ from the model's by −0.109 V, with a scatter of 0.124 V. So E_corr = 0.553 − (−2)(−0.109) = +0.335 eV.

E_defect − E_perfect = −449.5349 − (−455.8332) = 6.298 eV.

With the second sampling of k the same atoms gave this.

```
   1 F= -.44950499E+03 E0= -.44950499E+03  d E =-.555287E-31
```

There the difference is −449.5050 − (−455.8319) = 6.327 eV. The error bar is √(0.029² + 0.247² + 0.001²), which is rounded to 0.25 eV.

Against the pure elements, with E_F = 0, E_f = 6.298 + (0.335) + (−5.709) − (−10.538) + (−2)(1.530) = 8.40 ± 0.25 eV. It becomes 8.40 + (−3.25) − (0.04) = 5.11 eV when fixed by the rival phases.

##### Its transition levels

Its lowest states cross where E_F = (8.40 − (3.32))/2 = 2.54 eV, from 0 to −2.

#### The Cu-on-Na antisite, on site Na3

##### Charge 0

VASP printed this energy after each step of the relaxation, in eV, and then these last iterations.

```
   1 F= -.45990342E+03 E0= -.45990342E+03  d E =-.913215E-33
   1 F= -.45993473E+03 E0= -.45993473E+03  d E =-.459935E+03
   2 F= -.45994750E+03 E0= -.45994750E+03  d E =-.459947E+03
   3 F= -.45995425E+03 E0= -.45995425E+03  d E =-.459954E+03
   4 F= -.45995878E+03 E0= -.45995878E+03  d E =-.459959E+03
   5 F= -.45996164E+03 E0= -.45996164E+03  d E =-.459962E+03
   6 F= -.45996347E+03 E0= -.45996347E+03  d E =-.459963E+03
   7 F= -.45996468E+03 E0= -.45996468E+03  d E =-.459965E+03
   1 F= -.45996539E+03 E0= -.45996539E+03  d E =-.218595E-19

       N       E                     dE             d eps       ncg     rms          rms(c)
...
DAV:   2    -0.459980339121E+03    0.29987E-01   -0.15109E-01   524   0.142E+00    0.934E-01
DAV:   3    -0.459965031157E+03    0.15308E-01   -0.50505E-02   568   0.758E-01    0.285E-01
DAV:   4    -0.459965579498E+03   -0.54834E-03   -0.20214E-02   560   0.514E-01    0.289E-01
DAV:   5    -0.459965614402E+03   -0.34903E-04   -0.19247E-03   480   0.347E-01    0.214E-01
DAV:   6    -0.459965467323E+03    0.14708E-03   -0.23493E-04   248   0.118E-01    0.930E-02
DAV:   7    -0.459965390182E+03    0.77141E-04   -0.99580E-04   384   0.954E-02
   1 F= -.45996539E+03 E0= -.45996539E+03  d E =-.218595E-19

  free  energy   TOTEN  =      -459.96539018 eV
  energy  without entropy=     -459.96539018  energy(sigma->0) =     -459.96539018
```

At this charge every ion could keep its nominal one. It started from PET-MAD's structure, slightly shaken. In 9 steps F fell by 0.06 eV, E0 ended at −459.9654 eV, and the largest force ended at 0.026 eV/Å. Its electrons are even in number, and this run had no unpaired spins. The relaxation and the second sampling of k took 7 min of wall time on 16 CPU cores.

Its atoms are Li 1 to 19, Na 20 to 23, Cl 24 to 55, K 56 to 57, Cu 58 to 62 and Ag 63 to 64. These are the relaxed atoms nearest to the defect, and any others that moved far.

| Atom | From the defect (Å) | Offset x, y, z (Å) | Moved (Å) |
|---|---|---|---|
| Cu62 (the defect's) | 0.00 | 0.00 0.00 0.00 | 1.44 |
| Cl32 | 2.23 | −0.54 0.34 2.14 | 0.28 |
| Cl55 | 2.25 | 0.39 0.63 −2.12 | 0.08 |
| Cl41 | 2.51 | 1.35 −2.11 0.10 | 0.23 |
| Cu59 | 2.64 | −2.19 1.35 −0.59 | 0.11 |
| Cl51 | 2.64 | −2.31 −1.05 −0.72 | 0.09 |
| Li1 | 2.93 | −0.45 −1.87 −2.21 | 0.17 |
| Cu61 | 3.43 | −1.36 −1.71 2.64 | 0.14 |
| Cl36 | 3.65 | 2.40 2.74 0.16 | 0.07 |
| K57 | 3.78 | −0.03 3.29 1.87 | 0.19 |
| Cl38 | 3.79 | −1.15 3.51 −0.82 | 0.05 |
| Li6 | 3.80 | 1.00 3.11 −1.93 | 0.14 |
| Cu58 | 4.10 | 3.01 −2.33 −1.52 | 0.14 |
| Cl45 | 4.15 | 3.89 −0.11 −1.44 | 0.12 |

These pairs are much closer than any of their kind in the perfect crystal: Cu–Cu at 2.64 Å.

VASP's levels round the last filled one were these, in eV.

```
 k-point     1 :       0.2300    0.2700   -0.3750
  band No.  band energies     occupation
    176       2.2948      2.00000
    177       2.3423      2.00000
    178       2.4008      2.00000
    179       2.5886      2.00000
    180       2.6203      2.00000
    181       2.7214      2.00000
    182       5.3811      0.00000
    183       6.0767      0.00000
    184       6.3168      0.00000
    185       6.5177      0.00000
    186       6.8873      0.00000
    187       7.0621      0.00000
```

The mean potential at the atoms differs from the perfect cell's so that 0.000 eV is added to each, and the perfect cell's highest filled level, 2.663 eV, is taken away. The shares are from VASP's projections on the atoms.

| Band | Level (eV) | Filling | Atoms spanned | Largest shares |
|---|---|---|---|---|
| 181 | 0.06 | 1.00 | 1.4 | Cu58 83%, Cl45 3%, Cl41 3% |
| 182 | 2.72 | 0.00 | 9.4 | Ag63 26%, Cu59 14%, Cu62 9% |

E_defect − E_perfect = −459.9654 − (−455.8332) = −4.132 eV.

With the second sampling of k the same atoms gave this.

```
   1 F= -.45995991E+03 E0= -.45995991E+03  d E =-.119831E-16
```

There the difference is −459.9599 − (−455.8319) = −4.128 eV. The error bar is √(0.004² + 0.000²), which is rounded to 0.01 eV.

Against the pure elements, with E_F = 0, E_f = −4.132 + (−3.274) − (−10.538) = 3.13 ± 0.01 eV. It becomes 3.13 + (−3.02) − (0.04) = 0.07 eV when fixed by the rival phases.

##### Charge 0, another start, from the atoms of charge −1

VASP printed this energy after each step of the relaxation, in eV, and then these last iterations.

```
   1 F= -.45853952E+03 E0= -.45853952E+03  d E =-.951028E-30
   1 F= -.45912772E+03 E0= -.45912772E+03  d E =-.459128E+03
   2 F= -.45936674E+03 E0= -.45936674E+03  d E =-.459367E+03
   3 F= -.45941881E+03 E0= -.45941881E+03  d E =-.459419E+03
   4 F= -.45947952E+03 E0= -.45947952E+03  d E =-.459480E+03
   5 F= -.45950841E+03 E0= -.45950841E+03  d E =-.459508E+03
   6 F= -.45954928E+03 E0= -.45954928E+03  d E =-.459549E+03
   7 F= -.45957345E+03 E0= -.45957345E+03  d E =-.459573E+03
   8 F= -.45959721E+03 E0= -.45959721E+03  d E =-.459597E+03
   9 F= -.45962448E+03 E0= -.45962448E+03  d E =-.459624E+03
  10 F= -.45965298E+03 E0= -.45965298E+03  d E =-.459653E+03
  11 F= -.45966989E+03 E0= -.45966989E+03  d E =-.459670E+03
  12 F= -.45969170E+03 E0= -.45969170E+03  d E =-.459692E+03
  13 F= -.45970350E+03 E0= -.45970350E+03  d E =-.459704E+03
  14 F= -.45970541E+03 E0= -.45970541E+03  d E =-.459705E+03
  15 F= -.45971441E+03 E0= -.45971441E+03  d E =-.459714E+03
  16 F= -.45971892E+03 E0= -.45971892E+03  d E =-.459719E+03
  17 F= -.45972375E+03 E0= -.45972375E+03  d E =-.459724E+03
  18 F= -.45972898E+03 E0= -.45972898E+03  d E =-.459729E+03
  19 F= -.45973263E+03 E0= -.45973263E+03  d E =-.459733E+03
  20 F= -.45973688E+03 E0= -.45973688E+03  d E =-.459737E+03
  21 F= -.45973443E+03 E0= -.45973443E+03  d E =-.459734E+03
  22 F= -.45974511E+03 E0= -.45974511E+03  d E =-.459745E+03
  23 F= -.45973145E+03 E0= -.45973145E+03  d E =-.459731E+03
  24 F= -.45974314E+03 E0= -.45974314E+03  d E =-.459743E+03
  25 F= -.45974549E+03 E0= -.45974549E+03  d E =-.459745E+03
  26 F= -.45975135E+03 E0= -.45975135E+03  d E =-.459751E+03
  27 F= -.45972747E+03 E0= -.45972747E+03  d E =-.459727E+03
  28 F= -.45976559E+03 E0= -.45976559E+03  d E =-.459766E+03
  29 F= -.45977475E+03 E0= -.45977475E+03  d E =-.459775E+03
  30 F= -.45978808E+03 E0= -.45978808E+03  d E =-.459788E+03
  31 F= -.45979830E+03 E0= -.45979830E+03  d E =-.459798E+03
  32 F= -.45978045E+03 E0= -.45978045E+03  d E =-.459780E+03
  33 F= -.45980840E+03 E0= -.45980840E+03  d E =-.459808E+03
  34 F= -.45982086E+03 E0= -.45982086E+03  d E =-.459821E+03
  35 F= -.45985255E+03 E0= -.45985255E+03  d E =-.459853E+03
  36 F= -.45986709E+03 E0= -.45986709E+03  d E =-.459867E+03
  37 F= -.45983358E+03 E0= -.45983358E+03  d E =-.459834E+03
  38 F= -.45988241E+03 E0= -.45988241E+03  d E =-.459882E+03
  39 F= -.45988694E+03 E0= -.45988694E+03  d E =-.459887E+03
  40 F= -.45989041E+03 E0= -.45989041E+03  d E =-.459890E+03
  41 F= -.45989295E+03 E0= -.45989295E+03  d E =-.459893E+03
  42 F= -.45989504E+03 E0= -.45989504E+03  d E =-.459895E+03
   1 F= -.45989603E+03 E0= -.45989603E+03  d E =-.772717E-35

       N       E                     dE             d eps       ncg     rms          rms(c)
DAV:   1    -0.459963340665E+03   -0.45996E+03   -0.37865E+00   424   0.439E+00    0.382E+00
DAV:   2    -0.459916167815E+03    0.47173E-01   -0.24080E-01   524   0.224E+00    0.126E+00
DAV:   3    -0.459894653504E+03    0.21514E-01   -0.86292E-02   568   0.121E+00    0.347E-01
DAV:   4    -0.459896034008E+03   -0.13805E-02   -0.28180E-02   560   0.924E-01    0.413E-01
DAV:   5    -0.459896128241E+03   -0.94233E-04   -0.27642E-03   488   0.519E-01    0.295E-01
DAV:   6    -0.459896034319E+03    0.93922E-04   -0.45899E-04   288   0.844E-02
   1 F= -.45989603E+03 E0= -.45989603E+03  d E =-.772717E-35

  free  energy   TOTEN  =      -459.89603432 eV
  energy  without entropy=     -459.89603432  energy(sigma->0) =     -459.89603432
```

At this charge every ion could keep its nominal one. It started from an earlier relaxed structure of charge −1, whose atoms had ended in other places. In 44 steps F fell by 1.36 eV, E0 ended at −459.8960 eV, and the largest force ended at 0.031 eV/Å. Its electrons are even in number, and this run had no unpaired spins. The relaxation and the second sampling of k took 26 min of wall time on 16 CPU cores.

Its atoms are Li 1 to 19, Na 20 to 23, Cl 24 to 55, K 56 to 57, Cu 58 to 62 and Ag 63 to 64. These are the relaxed atoms nearest to the defect, and any others that moved far.

| Atom | From the defect (Å) | Offset x, y, z (Å) | Moved (Å) |
|---|---|---|---|
| Cu62 (the defect's) | 0.00 | 0.00 0.00 0.00 | 1.95 |
| Cl41 | 2.23 | 1.71 −1.37 −0.40 | 0.14 |
| Cl32 | 2.26 | −0.45 1.31 1.79 | 0.09 |
| Cl51 | 2.34 | −2.00 −0.14 −1.21 | 0.10 |
| Cu61 | 2.54 | −1.13 −0.87 2.10 | 0.12 |
| Li1 | 3.00 | −0.21 −0.93 −2.84 | 0.14 |
| Cl55 | 3.12 | 0.60 1.41 −2.72 | 0.07 |
| Cu59 | 3.25 | −2.04 2.22 −1.23 | 0.06 |
| Cl37 | 3.56 | −1.49 −2.95 1.33 | 0.08 |
| Na21 | 3.81 | 2.47 −1.87 2.21 | 0.05 |
| Na20 | 3.90 | 0.57 −3.85 −0.28 | 0.03 |
| Cl30 | 4.12 | 3.12 0.65 2.61 | 0.23 |
| Cl26 | 4.14 | 0.36 −1.25 3.93 | 0.05 |
| Cu58 | 4.21 | 3.28 −1.48 −2.19 | 0.20 |

These pairs are much closer than any of their kind in the perfect crystal: Cu–Cu at 2.54 Å.

VASP's levels round the last filled one were these, in eV.

```
 k-point     1 :       0.2300    0.2700   -0.3750
  band No.  band energies     occupation
    176       2.2319      2.00000
    177       2.2816      2.00000
    178       2.2975      2.00000
    179       2.5571      2.00000
    180       2.5887      2.00000
    181       2.6319      2.00000
    182       5.3817      0.00000
    183       5.9717      0.00000
    184       6.1241      0.00000
    185       6.6022      0.00000
    186       6.7934      0.00000
    187       6.9849      0.00000
```

The mean potential at the atoms differs from the perfect cell's so that −0.001 eV is added to each, and the perfect cell's highest filled level, 2.663 eV, is taken away. The shares are from VASP's projections on the atoms.

| Band | Level (eV) | Filling | Atoms spanned | Largest shares |
|---|---|---|---|---|
| 181 | −0.03 | 1.00 | 4 | Cu59 36%, Cu58 31%, Cu60 16% |
| 182 | 2.72 | 0.00 | 10.1 | Ag63 27%, Cu59 7%, Cu62 7% |

E_defect − E_perfect = −459.8960 − (−455.8332) = −4.063 eV.

With the second sampling of k the same atoms gave this.

```
   1 F= -.45989155E+03 E0= -.45989155E+03  d E =-.235606E-24
```

There the difference is −459.8915 − (−455.8319) = −4.060 eV. The error bar is √(0.003² + 0.001²), which is rounded to 0.01 eV.

Against the pure elements, with E_F = 0, E_f = −4.063 + (−3.274) − (−10.538) = 3.20 ± 0.01 eV. It becomes 3.20 + (−3.02) − (0.04) = 0.14 eV when fixed by the rival phases. The first start shown for this charge has a formation energy lower by 0.069 eV, and that one counts.

##### Charge −1, from the atoms of charge 0

VASP printed this energy after each step of the relaxation, in eV, and then these last iterations.

```
   1 F= -.45451214E+03 E0= -.45451214E+03  d E =-.667125E-11  mag=     1.0000
   1 F= -.45469750E+03 E0= -.45469750E+03  d E =-.454698E+03  mag=     1.0000
   2 F= -.45480579E+03 E0= -.45480579E+03  d E =-.454806E+03  mag=     1.0000
   3 F= -.45482628E+03 E0= -.45482628E+03  d E =-.454826E+03  mag=     1.0000
   4 F= -.45484728E+03 E0= -.45484728E+03  d E =-.454847E+03  mag=     1.0000
   5 F= -.45485696E+03 E0= -.45485696E+03  d E =-.454857E+03  mag=     1.0000
   6 F= -.45488919E+03 E0= -.45488919E+03  d E =-.454889E+03  mag=     1.0000
   7 F= -.45494026E+03 E0= -.45494026E+03  d E =-.454940E+03  mag=     1.0000
   8 F= -.45497363E+03 E0= -.45497363E+03  d E =-.454974E+03  mag=     1.0000
   9 F= -.45500980E+03 E0= -.45500980E+03  d E =-.455010E+03  mag=     1.0000
  10 F= -.45506537E+03 E0= -.45506537E+03  d E =-.455065E+03  mag=     1.0000
  11 F= -.45508198E+03 E0= -.45508198E+03  d E =-.455082E+03  mag=     1.0000
  12 F= -.45509786E+03 E0= -.45509786E+03  d E =-.455098E+03  mag=     1.0000
  13 F= -.45511259E+03 E0= -.45511259E+03  d E =-.455113E+03  mag=     1.0000
  14 F= -.45511820E+03 E0= -.45511820E+03  d E =-.455118E+03  mag=     1.0000
  15 F= -.45512411E+03 E0= -.45512411E+03  d E =-.455124E+03  mag=     1.0000
  16 F= -.45512576E+03 E0= -.45512576E+03  d E =-.455126E+03  mag=     1.0000
  17 F= -.45512892E+03 E0= -.45512892E+03  d E =-.455129E+03  mag=     1.0000
  18 F= -.45513040E+03 E0= -.45513040E+03  d E =-.455130E+03  mag=     1.0000
  19 F= -.45513165E+03 E0= -.45513165E+03  d E =-.455132E+03  mag=     1.0000
   1 F= -.45513392E+03 E0= -.45513392E+03  d E =-.517107E-33  mag=     1.0000
   1 F= -.45512594E+03 E0= -.45512594E+03  d E =-.393924E-22  mag=     1.0000
   1 F= -.45513559E+03 E0= -.45513559E+03  d E =-.926672E-32  mag=     1.0000
   1 F= -.45511918E+03 E0= -.45511918E+03  d E =-.125253E-31  mag=     1.0000
   1 F= -.45513677E+03 E0= -.45513677E+03  d E =-.406404E-29  mag=     1.0000

       N       E                     dE             d eps       ncg     rms          rms(c)
...
DAV:   8    -0.455137927703E+03    0.34106E-03   -0.15841E-02  1064   0.770E-01    0.520E-01
DAV:   9    -0.455137214211E+03    0.71349E-03   -0.47651E-03  1096   0.209E-01    0.313E-01
DAV:  10    -0.455137057176E+03    0.15704E-03   -0.12233E-03   744   0.298E-01    0.170E-01
DAV:  11    -0.455136735783E+03    0.32139E-03   -0.19573E-03  1032   0.238E-01    0.951E-02
DAV:  12    -0.455136780012E+03   -0.44229E-04   -0.13700E-03   904   0.982E-02    0.113E-01
DAV:  13    -0.455136770240E+03    0.97725E-05   -0.17342E-04   464   0.445E-02
   1 F= -.45513677E+03 E0= -.45513677E+03  d E =-.406404E-29  mag=     1.0000

  free  energy   TOTEN  =      -455.13677024 eV
  energy  without entropy=     -455.13677024  energy(sigma->0) =     -455.13677024
```

It has 1 electron more than the nominal charges would give. It started from an earlier relaxed structure of charge 0, whose atoms had ended in other places. In 25 steps F fell by 0.62 eV, E0 ended at −455.1368 eV, and the largest force ended at 0.026 eV/Å. The cell's moment is 1.00 μB. The relaxation and the second sampling of k took 49 min of wall time on 16 CPU cores.

Its atoms are Li 1 to 19, Na 20 to 23, Cl 24 to 55, K 56 to 57, Cu 58 to 62 and Ag 63 to 64. These are the relaxed atoms nearest to the defect, and any others that moved far or hold much spin, with the moments that VASP found in their spheres.

| Atom | From the defect (Å) | Offset x, y, z (Å) | Moved (Å) | Moment (μB) |
|---|---|---|---|---|
| Cu62 (the defect's) | 0.00 | 0.00 0.00 0.00 | 2.01 | 0.20 |
| Cu59 | 2.37 | −1.53 1.72 −0.54 | 0.48 | 0.16 |
| Cl51 | 2.45 | −1.75 −1.49 −0.86 | 0.46 | 0.03 |
| Cl32 | 2.47 | −0.08 0.27 2.45 | 0.32 | 0.04 |
| Cl55 | 2.61 | 1.02 0.56 −2.33 | 0.08 | 0.04 |
| Cl41 | 2.74 | 1.77 −2.09 0.02 | 0.43 | 0.00 |
| Li1 | 2.96 | 0.23 −1.91 −2.25 | 0.13 | 0.00 |
| Cu61 | 3.27 | −0.77 −1.85 2.58 | 0.21 | 0.00 |
| K57 | 3.57 | 0.56 3.09 1.71 | 0.33 | 0.02 |
| Li6 | 3.92 | 1.61 2.96 −2.00 | 0.16 | 0.00 |
| Cl38 | 3.94 | −0.46 3.79 −0.97 | 0.41 | 0.02 |
| Cl34 | 3.98 | −3.15 2.14 1.16 | 0.17 | 0.02 |
| Cl36 | 4.09 | 3.04 2.73 0.05 | 0.10 | 0.00 |
| Cl49 | 4.14 | −2.62 1.62 −2.76 | 0.18 | 0.01 |

These pairs are much closer than any of their kind in the perfect crystal: Cu–Cu at 2.37 Å.

VASP's levels round the last filled one were these, in eV.

```
 spin component 1
 k-point     1 :       0.2300    0.2700   -0.3750
  band No.  band energies     occupation
    177       2.4702      1.00000
    178       2.6182      1.00000
    179       2.6372      1.00000
    180       2.6801      1.00000
    181       2.7161      1.00000
    182       4.2371      1.00000
    183       5.8786      0.00000
    184       6.0896      0.00000
    185       6.3944      0.00000
    186       6.8232      0.00000
    187       6.9405      0.00000
    188       7.1017      0.00000
 spin component 2
 k-point     1 :       0.2300    0.2700   -0.3750
  band No.  band energies     occupation
    176       2.4859      1.00000
    177       2.5432      1.00000
    178       2.6433      1.00000
    179       2.6750      1.00000
    180       2.7235      1.00000
    181       2.8478      1.00000
    182       4.9645      0.00000
    183       5.9815      0.00000
    184       6.1443      0.00000
    185       6.4428      0.00000
    186       6.8475      0.00000
    187       6.9816      0.00000
```

The mean potential at the atoms differs from the perfect cell's so that +0.008 eV is added to each, and the perfect cell's highest filled level, 2.663 eV, is taken away. The shares are from VASP's projections on the atoms.

| Spin | Band | Level (eV) | Filling | Atoms spanned | Largest shares |
|---|---|---|---|---|---|
| up | 182 | 1.58 | 1.00 | 5 | Cu62 34%, Cu59 26%, Cl55 7% |
| up | 183 | 3.22 | 0.00 | 9.3 | Ag64 29%, Ag63 8%, Cl30 4% |
| down | 181 | 0.19 | 1.00 | 2.7 | Cu62 44%, Cu59 41%, Cu58 6% |
| down | 182 | 2.31 | 0.00 | 6.2 | Cu62 30%, Cu59 23%, Ag63 7% |

VASP's potentials at the atoms were these, in eV.

```
       1 -29.2231       2 -29.1521       3 -29.0825       4 -29.2073       5 -29.3542
       6 -29.2504       7 -29.1263       8 -29.2300       9 -29.4809      10 -29.2386
      11 -29.2956      12 -29.3409      13 -29.2625      14 -29.2804      15 -29.1642
      16 -29.4761      17 -29.5475      18 -29.2629      19 -29.1954      20 -51.1800
      21 -51.2777      22 -51.1331      23 -50.9884      24 -96.1852      25 -96.2830
      26 -96.3444      27 -96.2894      28 -96.3663      29 -96.1970      30 -96.1935
      31 -96.2631      32 -96.6066      33 -96.0290      34 -96.6413      35 -96.2880
      36 -95.9719      37 -96.7045      38 -96.3797      39 -96.2127      40 -96.2814
      41 -96.2327      42 -96.0516      43 -96.3923      44 -96.2292      45 -96.1168
      46 -96.4619      47 -96.4965      48 -96.2429      49 -96.2976      50 -96.1918
      51 -96.3430      52 -96.1693      53 -96.1517      54 -96.2889      55 -95.9668
      56 -14.0765      57 -13.9118      58 -71.9788      59 -71.7635      60 -72.1332
      61 -72.4527      62 -71.8797      63 -79.9711      64 -80.0158
```

The point-charge model gives +0.138 eV for the images. Beyond 4.89 Å the 36 far atoms' potentials differ from the model's by −0.034 V, with a scatter of 0.102 V. So E_corr = 0.138 − (−1)(−0.034) = +0.104 eV.

E_defect − E_perfect = −455.1368 − (−455.8332) = 0.696 eV.

With the second sampling of k the same atoms gave this.

```
   1 F= -.45510998E+03 E0= -.45510998E+03  d E =-.660944E-17  mag=     1.0000
```

There the difference is −455.1100 − (−455.8319) = 0.722 eV. The error bar is √(0.025² + 0.102² + 0.001²), which is rounded to 0.11 eV.

Against the pure elements, with E_F = 0, E_f = 0.696 + (0.104) + (−3.274) − (−10.538) + (−1)(1.530) = 6.53 ± 0.11 eV. It becomes 6.53 + (−3.02) − (0.04) = 3.48 eV when fixed by the rival phases.

##### Charge −1, another start

VASP printed this energy after each step of the relaxation, in eV, and then these last iterations.

```
   1 F= -.45400576E+03 E0= -.45400576E+03  d E =-.114504E-15  mag=     1.0000
   1 F= -.45418499E+03 E0= -.45418499E+03  d E =-.454185E+03  mag=     1.0000
   2 F= -.45434748E+03 E0= -.45434748E+03  d E =-.454347E+03  mag=     1.0000
   3 F= -.45442047E+03 E0= -.45442047E+03  d E =-.454420E+03  mag=     1.0000
   4 F= -.45453487E+03 E0= -.45453487E+03  d E =-.454535E+03  mag=     1.0000
   5 F= -.45454554E+03 E0= -.45454554E+03  d E =-.454546E+03  mag=     1.0000
   6 F= -.45468826E+03 E0= -.45468826E+03  d E =-.454688E+03  mag=     1.0000
   7 F= -.45474566E+03 E0= -.45474566E+03  d E =-.454746E+03  mag=     1.0000
   8 F= -.45481231E+03 E0= -.45481231E+03  d E =-.454812E+03  mag=     1.0000
   9 F= -.45483315E+03 E0= -.45483315E+03  d E =-.454833E+03  mag=     1.0000
  10 F= -.45484854E+03 E0= -.45484854E+03  d E =-.454849E+03  mag=     1.0000
  11 F= -.45485220E+03 E0= -.45485220E+03  d E =-.454852E+03  mag=     1.0000
  12 F= -.45487070E+03 E0= -.45487070E+03  d E =-.454871E+03  mag=     1.0000
  13 F= -.45487114E+03 E0= -.45487114E+03  d E =-.454871E+03  mag=     1.0000
  14 F= -.45489261E+03 E0= -.45489261E+03  d E =-.454893E+03  mag=     1.0000
  15 F= -.45490987E+03 E0= -.45490987E+03  d E =-.454910E+03  mag=     1.0000
  16 F= -.45493003E+03 E0= -.45493003E+03  d E =-.454930E+03  mag=     1.0000
  17 F= -.45495643E+03 E0= -.45495643E+03  d E =-.454956E+03  mag=     1.0000
  18 F= -.45496681E+03 E0= -.45496681E+03  d E =-.454967E+03  mag=     1.0000
  19 F= -.45497485E+03 E0= -.45497485E+03  d E =-.454975E+03  mag=     1.0000
  20 F= -.45497651E+03 E0= -.45497651E+03  d E =-.454977E+03  mag=     1.0000
  21 F= -.45498142E+03 E0= -.45498142E+03  d E =-.454981E+03  mag=     1.0000
  22 F= -.45498001E+03 E0= -.45498001E+03  d E =-.454980E+03  mag=     1.0000
  23 F= -.45498468E+03 E0= -.45498468E+03  d E =-.454985E+03  mag=     1.0000
  24 F= -.45497076E+03 E0= -.45497076E+03  d E =-.454971E+03  mag=     1.0000
  25 F= -.45498851E+03 E0= -.45498851E+03  d E =-.454989E+03  mag=     1.0000
   1 F= -.45498818E+03 E0= -.45498818E+03  d E =-.188443E-27  mag=     1.0000

       N       E                     dE             d eps       ncg     rms          rms(c)
...
DAV:   3    -0.454987722447E+03    0.42078E-01   -0.39368E-01  1136   0.489E+00    0.994E-01
DAV:   4    -0.454987786358E+03   -0.63910E-04   -0.14513E-01  1216   0.265E+00    0.585E-01
DAV:   5    -0.454989231427E+03   -0.14451E-02   -0.23273E-02  1144   0.908E-01    0.433E-01
DAV:   6    -0.454988693460E+03    0.53797E-03   -0.37605E-03  1080   0.415E-01    0.184E-01
DAV:   7    -0.454988209191E+03    0.48427E-03   -0.21717E-03  1064   0.263E-01    0.719E-02
DAV:   8    -0.454988178218E+03    0.30974E-04   -0.57339E-04   664   0.139E-01
   1 F= -.45498818E+03 E0= -.45498818E+03  d E =-.188443E-27  mag=     1.0000

  free  energy   TOTEN  =      -454.98817822 eV
  energy  without entropy=     -454.98817822  energy(sigma->0) =     -454.98817822
```

It has 1 electron more than the nominal charges would give. It started from the perfect crystal's positions, with the bonds round one or two ions bent to hold the extra charge, slightly shaken. In 27 steps F fell by 0.98 eV, E0 ended at −454.9882 eV, and the largest force ended at 0.080 eV/Å. The cell's moment is 1.00 μB. The relaxation and the second sampling of k took 29 min of wall time on 16 CPU cores.

Its atoms are Li 1 to 19, Na 20 to 23, Cl 24 to 55, K 56 to 57, Cu 58 to 62 and Ag 63 to 64. These are the relaxed atoms nearest to the defect, and any others that moved far or hold much spin, with the moments that VASP found in their spheres.

| Atom | From the defect (Å) | Offset x, y, z (Å) | Moved (Å) | Moment (μB) |
|---|---|---|---|---|
| Cu62 (the defect's) | 0.00 | 0.00 0.00 0.00 | 1.16 | 0.15 |
| Cl32 | 2.38 | −2.23 0.22 0.80 | 0.19 | 0.02 |
| Cl41 | 2.41 | −0.04 −2.11 −1.17 | 0.41 | 0.01 |
| Cl30 | 2.45 | 1.27 −0.62 2.01 | 0.62 | 0.07 |
| Ag64 | 2.57 | 1.61 1.93 0.51 | 0.81 | 0.20 |
| Li19 | 3.15 | −0.81 0.20 3.04 | 0.12 | 0.00 |
| Na21 | 3.40 | 0.63 −3.05 1.38 | 0.21 | 0.00 |
| K56 | 3.47 | 3.32 −0.96 −0.27 | 0.24 | 0.02 |
| K57 | 3.51 | −1.62 3.10 0.33 | 0.27 | 0.01 |
| Cl36 | 3.55 | 0.60 3.04 −1.73 | 0.62 | 0.06 |
| Cu61 | 3.71 | −3.03 −1.84 1.08 | 0.12 | 0.00 |
| Cl45 | 3.71 | 2.25 −0.15 −2.95 | 0.17 | 0.01 |
| Cl55 | 3.98 | −1.32 0.55 −3.72 | 0.08 | 0.00 |
| Cl39 | 4.02 | −0.24 2.58 3.07 | 0.09 | 0.01 |

These pairs are much closer than any of their kind in the perfect crystal: Ag–Cu at 2.57 Å.

VASP's levels round the last filled one were these, in eV.

```
 spin component 1
 k-point     1 :       0.2300    0.2700   -0.3750
  band No.  band energies     occupation
    177       2.3357      1.00000
    178       2.3818      1.00000
    179       2.5430      1.00000
    180       2.5729      1.00000
    181       2.7162      1.00000
    182       3.8373      1.00000
    183       5.5512      0.00000
    184       6.2531      0.00000
    185       6.5920      0.00000
    186       6.8211      0.00000
    187       6.9369      0.00000
    188       7.0581      0.00000
 spin component 2
 k-point     1 :       0.2300    0.2700   -0.3750
  band No.  band energies     occupation
    176       2.3526      1.00000
    177       2.3881      1.00000
    178       2.4057      1.00000
    179       2.5460      1.00000
    180       2.5809      1.00000
    181       2.7225      1.00000
    182       4.6012      0.00000
    183       5.5859      0.00000
    184       6.3627      0.00000
    185       6.6794      0.00000
    186       6.8478      0.00000
    187       7.0090      0.00000
```

The mean potential at the atoms differs from the perfect cell's so that +0.001 eV is added to each, and the perfect cell's highest filled level, 2.663 eV, is taken away. The shares are from VASP's projections on the atoms.

| Spin | Band | Level (eV) | Filling | Atoms spanned | Largest shares |
|---|---|---|---|---|---|
| up | 182 | 1.18 | 1.00 | 5 | Ag64 32%, Cu62 28%, Cl30 11% |
| up | 183 | 2.89 | 0.00 | 5.2 | Ag63 41%, Cu59 8%, Cl47 5% |
| down | 181 | 0.06 | 1.00 | 1.7 | Cu59 76%, Cu60 7%, Cl34 4% |
| down | 182 | 1.94 | 0.00 | 4.9 | Ag64 36%, Cu62 23%, Cl30 10% |

VASP's potentials at the atoms were these, in eV.

```
       1 -29.1251       2 -29.1149       3 -29.0891       4 -29.1015       5 -29.3169
       6 -28.8677       7 -29.1488       8 -29.4117       9 -29.4493      10 -29.3314
      11 -29.2029      12 -29.2549      13 -29.2206      14 -29.3254      15 -29.0647
      16 -29.5355      17 -29.6204      18 -29.1861      19 -29.2755      20 -51.1862
      21 -51.2934      22 -51.2316      23 -51.0147      24 -96.2279      25 -96.2582
      26 -96.3713      27 -96.1816      28 -96.3896      29 -96.1135      30 -96.1561
      31 -96.3114      32 -96.6671      33 -95.9962      34 -96.5333      35 -96.3103
      36 -95.7814      37 -96.8070      38 -96.1837      39 -96.0024      40 -96.3073
      41 -96.5303      42 -96.2254      43 -96.3636      44 -96.5584      45 -96.0895
      46 -96.4146      47 -96.4997      48 -96.2516      49 -96.3254      50 -96.1821
      51 -96.1840      52 -96.1998      53 -96.2633      54 -96.2997      55 -95.7746
      56 -14.0070      57 -13.9361      58 -72.0901      59 -71.9977      60 -72.0544
      61 -72.3519      62 -72.0084      63 -80.1178      64 -79.8158
```

The point-charge model gives +0.138 eV for the images. Beyond 4.89 Å the 40 far atoms' potentials differ from the model's by −0.016 V, with a scatter of 0.066 V. So E_corr = 0.138 − (−1)(−0.016) = +0.122 eV.

E_defect − E_perfect = −454.9882 − (−455.8332) = 0.845 eV.

With the second sampling of k the same atoms gave this.

```
   1 F= -.45498164E+03 E0= -.45498164E+03  d E =-.196321E-33  mag=     1.0000
```

There the difference is −454.9816 − (−455.8319) = 0.850 eV. The error bar is √(0.005² + 0.066² + 0.002²), which is rounded to 0.07 eV.

Against the pure elements, with E_F = 0, E_f = 0.845 + (0.122) + (−3.274) − (−10.538) + (−1)(1.530) = 6.70 ± 0.07 eV. It becomes 6.70 + (−3.02) − (0.04) = 3.64 eV when fixed by the rival phases. The first start shown for this charge has a formation energy lower by 0.167 eV, and that one counts.

##### Charge −2

VASP printed this energy after each step of the relaxation, in eV, and then these last iterations.

```
   1 F= -.44831289E+03 E0= -.44831289E+03  d E =-.695527E-25
   1 F= -.44880793E+03 E0= -.44880793E+03  d E =-.448808E+03
   2 F= -.44917831E+03 E0= -.44917831E+03  d E =-.449178E+03
   3 F= -.44933726E+03 E0= -.44933726E+03  d E =-.449337E+03
   4 F= -.44959542E+03 E0= -.44959542E+03  d E =-.449595E+03
   5 F= -.44955178E+03 E0= -.44955178E+03  d E =-.449552E+03
   6 F= -.44979325E+03 E0= -.44979325E+03  d E =-.449793E+03
   7 F= -.45008571E+03 E0= -.45008571E+03  d E =-.450086E+03
   8 F= -.45025129E+03 E0= -.45025129E+03  d E =-.450251E+03
   9 F= -.45044837E+03 E0= -.45044837E+03  d E =-.450448E+03
  10 F= -.45055966E+03 E0= -.45055966E+03  d E =-.450560E+03
  11 F= -.45068022E+03 E0= -.45068022E+03  d E =-.450680E+03
  12 F= -.45071630E+03 E0= -.45071630E+03  d E =-.450716E+03
  13 F= -.45075755E+03 E0= -.45075755E+03  d E =-.450758E+03
  14 F= -.45078311E+03 E0= -.45078311E+03  d E =-.450783E+03
  15 F= -.45080401E+03 E0= -.45080401E+03  d E =-.450804E+03
  16 F= -.45081603E+03 E0= -.45081603E+03  d E =-.450816E+03
  17 F= -.45082852E+03 E0= -.45082852E+03  d E =-.450829E+03
  18 F= -.45083333E+03 E0= -.45083333E+03  d E =-.450833E+03
  19 F= -.45084851E+03 E0= -.45084851E+03  d E =-.450849E+03
  20 F= -.45085429E+03 E0= -.45085429E+03  d E =-.450854E+03
  21 F= -.45086128E+03 E0= -.45086128E+03  d E =-.450861E+03
  22 F= -.45087334E+03 E0= -.45087334E+03  d E =-.450873E+03
  23 F= -.45088110E+03 E0= -.45088110E+03  d E =-.450881E+03
  24 F= -.45088764E+03 E0= -.45088764E+03  d E =-.450888E+03
  25 F= -.45089390E+03 E0= -.45089390E+03  d E =-.450894E+03
  26 F= -.45089870E+03 E0= -.45089870E+03  d E =-.450899E+03
  27 F= -.45090299E+03 E0= -.45090299E+03  d E =-.450903E+03
  28 F= -.45090714E+03 E0= -.45090714E+03  d E =-.450907E+03
  29 F= -.45091101E+03 E0= -.45091101E+03  d E =-.450911E+03
  30 F= -.45091131E+03 E0= -.45091131E+03  d E =-.450911E+03
  31 F= -.45091632E+03 E0= -.45091632E+03  d E =-.450916E+03
  32 F= -.45092041E+03 E0= -.45092041E+03  d E =-.450920E+03
   1 F= -.45092308E+03 E0= -.45092308E+03  d E =-.898696E-40
   1 F= -.45090988E+03 E0= -.45090988E+03  d E =-.109591E-32
   1 F= -.45092736E+03 E0= -.45092736E+03  d E =-.345242E-13
   1 F= -.45092249E+03 E0= -.45092249E+03  d E =-.642891E-37
   1 F= -.45092853E+03 E0= -.45092853E+03  d E =-.320199E-11
   1 F= -.45092017E+03 E0= -.45092017E+03  d E =-.180040E-20
   1 F= -.45093027E+03 E0= -.45093027E+03  d E =-.167509E-16

       N       E                     dE             d eps       ncg     rms          rms(c)
...
DAV:   8    -0.450931562957E+03    0.46018E-02   -0.16334E-02   496   0.686E-01    0.858E-01
DAV:   9    -0.450930684642E+03    0.87832E-03   -0.19504E-02   528   0.336E-01    0.493E-01
DAV:  10    -0.450930952803E+03   -0.26816E-03   -0.14576E-03   536   0.212E-01    0.496E-01
DAV:  11    -0.450930420226E+03    0.53258E-03   -0.20334E-03   560   0.169E-01    0.226E-01
DAV:  12    -0.450930297651E+03    0.12257E-03   -0.14735E-03   528   0.145E-01    0.159E-01
DAV:  13    -0.450930267726E+03    0.29925E-04   -0.27030E-04   256   0.535E-02
   1 F= -.45093027E+03 E0= -.45093027E+03  d E =-.167509E-16

  free  energy   TOTEN  =      -450.93026773 eV
  energy  without entropy=     -450.93026773  energy(sigma->0) =     -450.93026773
```

It has 2 electrons more than the nominal charges would give. It started from the perfect crystal's positions, slightly shaken. In 40 steps F fell by 2.62 eV, E0 ended at −450.9303 eV, and the largest force ended at 0.031 eV/Å. Its electrons are even in number, and this run had no unpaired spins. The relaxation and the second sampling of k took 48 min of wall time on 16 CPU cores.

Its atoms are Li 1 to 19, Na 20 to 23, Cl 24 to 55, K 56 to 57, Cu 58 to 62 and Ag 63 to 64. These are the relaxed atoms nearest to the defect, and any others that moved far.

| Atom | From the defect (Å) | Offset x, y, z (Å) | Moved (Å) |
|---|---|---|---|
| Cu62 (the defect's) | 0.00 | 0.00 0.00 0.00 | 0.87 |
| Cl41 | 2.36 | −0.47 −2.22 −0.68 | 0.43 |
| Ag64 | 2.42 | 1.25 1.88 0.89 | 0.92 |
| Cl30 | 2.93 | 0.93 −0.84 2.65 | 0.75 |
| Cl32 | 3.03 | −2.65 −0.03 1.46 | 0.29 |
| Li4 | 3.07 | 1.53 1.90 −1.87 | 0.88 |
| K56 | 3.15 | 2.95 −1.03 0.34 | 0.27 |
| Cl45 | 3.18 | 1.94 −0.40 −2.49 | 0.25 |
| K57 | 3.53 | −2.03 2.76 0.82 | 0.43 |
| Li19 | 3.58 | −1.13 −0.01 3.40 | 0.16 |
| Cl36 | 3.59 | −0.24 3.28 −1.44 | 1.21 |
| Cl55 | 3.63 | −1.69 0.40 −3.19 | 0.08 |
| Cu58 | 3.69 | 0.99 −2.58 −2.44 | 0.19 |
| Na21 | 3.72 | 0.23 −3.18 1.91 | 0.19 |
| Li6 | 4.39 | −1.68 2.70 −3.03 | 0.58 |
| Cl34 | 4.69 | 4.33 1.76 0.46 | 0.36 |
| Na20 | 4.96 | −1.75 −4.60 −0.65 | 0.37 |
| Cu59 | 5.06 | −4.68 1.09 −1.60 | 0.37 |
| Cl38 | 5.17 | −3.51 3.38 −1.74 | 0.37 |
| Cl24 | 5.90 | 1.71 −3.70 4.27 | 0.30 |
| Cl42 | 5.95 | −3.13 −4.05 −3.04 | 0.53 |

These pairs are much closer than any of their kind in the perfect crystal: Ag–Cu at 2.42 Å and Li–Ag at 2.77 Å.

VASP's levels round the last filled one were these, in eV.

```
 k-point     1 :       0.2300    0.2700   -0.3750
  band No.  band energies     occupation
    177       2.5334      2.00000
    178       2.5816      2.00000
    179       2.6268      2.00000
    180       2.6450      2.00000
    181       2.7555      2.00000
    182       3.4210      2.00000
    183       5.5400      0.00000
    184       6.1627      0.00000
    185       6.5167      0.00000
    186       6.7243      0.00000
    187       6.8989      0.00000
    188       7.0214      0.00000
```

The mean potential at the atoms differs from the perfect cell's so that −0.005 eV is added to each, and the perfect cell's highest filled level, 2.663 eV, is taken away. The shares are from VASP's projections on the atoms.

| Band | Level (eV) | Filling | Atoms spanned | Largest shares |
|---|---|---|---|---|
| 182 | 0.75 | 1.00 | 4.5 | Cu62 34%, Ag64 30%, Cl36 8% |
| 183 | 2.87 | 0.00 | 5.1 | Ag63 42%, Cu59 7%, Cl37 5% |

VASP's potentials at the atoms were these, in eV.

```
       1 -29.0512       2 -29.1927       3 -29.2089       4 -28.8505       5 -29.3929
       6 -28.5417       7 -29.1827       8 -29.5449       9 -29.4900      10 -29.3528
      11 -29.2511      12 -29.2938      13 -29.3091      14 -29.3775      15 -29.0567
      16 -29.5507      17 -29.5851      18 -29.0162      19 -29.0843      20 -51.3444
      21 -51.2772      22 -51.3001      23 -51.0929      24 -96.1808      25 -96.2643
      26 -96.3520      27 -96.0652      28 -96.3964      29 -96.1486      30 -95.5195
      31 -96.4078      32 -96.2544      33 -96.0247      34 -96.5318      35 -96.2967
      36 -95.4727      37 -96.9214      38 -96.1711      39 -95.9858      40 -96.3137
      41 -96.6753      42 -96.1598      43 -96.4916      44 -96.5920      45 -96.2041
      46 -96.4206      47 -96.4198      48 -96.3612      49 -96.4218      50 -96.2606
      51 -96.2240      52 -96.3095      53 -96.3934      54 -96.3139      55 -96.0200
      56 -13.9161      57 -13.8356      58 -72.1659      59 -72.2219      60 -72.0473
      61 -72.4282      62 -71.4150      63 -80.1319      64 -79.4501
```

The point-charge model gives +0.553 eV for the images. Beyond 4.89 Å the 41 far atoms' potentials differ from the model's by −0.022 V, with a scatter of 0.120 V. So E_corr = 0.553 − (−2)(−0.022) = +0.509 eV.

E_defect − E_perfect = −450.9303 − (−455.8332) = 4.903 eV.

With the second sampling of k the same atoms gave this.

```
   1 F= -.45091608E+03 E0= -.45091608E+03  d E =-.237483E-20
```

There the difference is −450.9161 − (−455.8319) = 4.916 eV. The error bar is √(0.013² + 0.239² + 0.001²), which is rounded to 0.24 eV.

Against the pure elements, with E_F = 0, E_f = 4.903 + (0.509) + (−3.274) − (−10.538) + (−2)(1.530) = 9.62 ± 0.24 eV. It becomes 9.62 + (−3.02) − (0.04) = 6.56 eV when fixed by the rival phases.

##### Its transition levels

Its lowest states cross where E_F = (9.62 − (3.13))/2 = 3.24 eV, from 0 to −2.

#### The Cu-on-Li antisite, on site Li4

##### Charge 0

VASP printed this energy after each step of the relaxation, in eV, and then these last iterations.

```
   1 F= -.46088406E+03 E0= -.46088406E+03  d E =-.436885E-12
   1 F= -.46090852E+03 E0= -.46090852E+03  d E =-.460909E+03
   2 F= -.46091185E+03 E0= -.46091185E+03  d E =-.460912E+03
   3 F= -.46092284E+03 E0= -.46092284E+03  d E =-.460923E+03
   4 F= -.46092763E+03 E0= -.46092763E+03  d E =-.460928E+03
   5 F= -.46092804E+03 E0= -.46092804E+03  d E =-.460928E+03
   6 F= -.46093357E+03 E0= -.46093357E+03  d E =-.460934E+03
   7 F= -.46093513E+03 E0= -.46093513E+03  d E =-.460935E+03
   1 F= -.46093667E+03 E0= -.46093667E+03  d E =-.249844E-17
   1 F= -.46089462E+03 E0= -.46089462E+03  d E =-.619444E-26
   1 F= -.46093737E+03 E0= -.46093737E+03  d E =-.704666E-18
   1 F= -.46093874E+03 E0= -.46093874E+03  d E =-.369493E-19
   1 F= -.46094059E+03 E0= -.46094059E+03  d E =-.323365E-19

       N       E                     dE             d eps       ncg     rms          rms(c)
...
DAV:   5    -0.460958294898E+03   -0.96434E-02   -0.24479E-01   552   0.248E+00    0.153E+00
DAV:   6    -0.460951978009E+03    0.63169E-02   -0.17638E-02   560   0.730E-01    0.897E-01
DAV:   7    -0.460942664845E+03    0.93132E-02   -0.43834E-02   544   0.838E-01    0.464E-01
DAV:   8    -0.460941125470E+03    0.15394E-02   -0.83979E-03   560   0.545E-01    0.570E-01
DAV:   9    -0.460940473534E+03    0.65194E-03   -0.66055E-03   544   0.236E-01    0.350E-01
DAV:  10    -0.460940589856E+03   -0.11632E-03   -0.48101E-04   320   0.129E-01
   1 F= -.46094059E+03 E0= -.46094059E+03  d E =-.323365E-19

  free  energy   TOTEN  =      -460.94058986 eV
  energy  without entropy=     -460.94058986  energy(sigma->0) =     -460.94058986
```

At this charge every ion could keep its nominal one. It started from PET-MAD's structure, slightly shaken. In 13 steps F fell by 0.06 eV, E0 ended at −460.9406 eV, and the largest force ended at 0.051 eV/Å. Its electrons are even in number, and this run had no unpaired spins. The relaxation and the second sampling of k took 6 min of wall time on 16 CPU cores.

Its atoms are Li 1 to 18, Na 19 to 23, Cl 24 to 55, K 56 to 57, Cu 58 to 62 and Ag 63 to 64. These are the relaxed atoms nearest to the defect, and any others that moved far.

| Atom | From the defect (Å) | Offset x, y, z (Å) | Moved (Å) |
|---|---|---|---|
| Cu60 (the defect's) | 0.00 | 0.00 0.00 0.00 | 0.17 |
| Cl45 | 2.29 | −0.38 −2.25 −0.11 | 0.12 |
| Cl40 | 2.31 | 0.92 2.12 0.07 | 0.21 |
| Cl36 | 2.50 | −1.96 0.52 1.46 | 0.13 |
| Cl27 | 2.51 | −1.16 0.43 −2.19 | 0.03 |
| Cu59 | 2.61 | 2.46 −0.68 0.52 | 0.85 |
| Cl49 | 3.05 | 2.45 −0.64 −1.69 | 0.20 |
| Cl34 | 3.31 | 2.01 −0.17 2.62 | 0.28 |
| Li5 | 3.57 | −3.36 0.88 −0.83 | 0.09 |
| Li3 | 3.58 | −1.85 −2.13 −2.20 | 0.04 |
| Cu61 | 3.62 | 1.88 2.16 2.21 | 0.11 |
| Na19 | 3.64 | −1.22 3.09 1.50 | 0.07 |
| Li7 | 3.73 | −0.52 2.91 −2.27 | 0.08 |
| Li11 | 3.75 | 0.87 −0.19 −3.64 | 0.03 |

These pairs are much closer than any of their kind in the perfect crystal: Cu–Cu at 2.61 Å.

VASP's levels round the last filled one were these, in eV.

```
 k-point     1 :       0.2300    0.2700   -0.3750
  band No.  band energies     occupation
    179       2.2292      2.00000
    180       2.2962      2.00000
    181       2.3432      2.00000
    182       2.4807      2.00000
    183       2.5046      2.00000
    184       2.7774      2.00000
    185       5.5785      0.00000
    186       6.1434      0.00000
    187       6.2248      0.00000
    188       6.6464      0.00000
    189       6.9633      0.00000
    190       7.0481      0.00000
```

The mean potential at the atoms differs from the perfect cell's so that −0.032 eV is added to each, and the perfect cell's highest filled level, 2.663 eV, is taken away. The shares are from VASP's projections on the atoms.

| Band | Level (eV) | Filling | Atoms spanned | Largest shares |
|---|---|---|---|---|
| 184 | 0.08 | 1.00 | 2.9 | Cu60 55%, Cu59 16%, Cu58 12% |
| 185 | 2.88 | 0.00 | 14.7 | Ag63 14%, Cu59 12%, Ag64 12% |

E_defect − E_perfect = −460.9406 − (−455.8332) = −5.107 eV.

With the second sampling of k the same atoms gave this.

```
   1 F= -.46092106E+03 E0= -.46092106E+03  d E =-.356142E-30
```

There the difference is −460.9211 − (−455.8319) = −5.089 eV. The error bar is √(0.018² + 0.001²), which is rounded to 0.02 eV.

Against the pure elements, with E_F = 0, E_f = −5.107 + (−2.320) − (−10.538) = 3.11 ± 0.02 eV. It becomes 3.11 + (−2.95) − (0.04) = 0.12 eV when fixed by the rival phases.

##### Charge −1

VASP printed this energy after each step of the relaxation, in eV, and then these last iterations.

```
   1 F= -.45503758E+03 E0= -.45503758E+03  d E =-.610923E-10  mag=     1.0000
   1 F= -.45531501E+03 E0= -.45531501E+03  d E =-.455315E+03  mag=     1.0000
   2 F= -.45552210E+03 E0= -.45552210E+03  d E =-.455522E+03  mag=     1.0000
   3 F= -.45560698E+03 E0= -.45560698E+03  d E =-.455607E+03  mag=     1.0000
   4 F= -.45568010E+03 E0= -.45568010E+03  d E =-.455680E+03  mag=     1.0000
   5 F= -.45570045E+03 E0= -.45570045E+03  d E =-.455700E+03  mag=     1.0000
   6 F= -.45571129E+03 E0= -.45571129E+03  d E =-.455711E+03  mag=     1.0000
   7 F= -.45572656E+03 E0= -.45572656E+03  d E =-.455727E+03  mag=     1.0000
   8 F= -.45573455E+03 E0= -.45573455E+03  d E =-.455735E+03  mag=     1.0000
   9 F= -.45577162E+03 E0= -.45577162E+03  d E =-.455772E+03  mag=     1.0000
  10 F= -.45578909E+03 E0= -.45578909E+03  d E =-.455789E+03  mag=     1.0000
  11 F= -.45582221E+03 E0= -.45582221E+03  d E =-.455822E+03  mag=     1.0000
  12 F= -.45586327E+03 E0= -.45586327E+03  d E =-.455863E+03  mag=     1.0000
  13 F= -.45586270E+03 E0= -.45586270E+03  d E =-.455863E+03  mag=     1.0000
  14 F= -.45594975E+03 E0= -.45594975E+03  d E =-.455950E+03  mag=     1.0000
  15 F= -.45597966E+03 E0= -.45597966E+03  d E =-.455980E+03  mag=     1.0000
  16 F= -.45599087E+03 E0= -.45599087E+03  d E =-.455991E+03  mag=     1.0000
  17 F= -.45603278E+03 E0= -.45603278E+03  d E =-.456033E+03  mag=     1.0000
  18 F= -.45604010E+03 E0= -.45604010E+03  d E =-.456040E+03  mag=     1.0000
  19 F= -.45603363E+03 E0= -.45603363E+03  d E =-.456034E+03  mag=     1.0000
  20 F= -.45606042E+03 E0= -.45606042E+03  d E =-.456060E+03  mag=     1.0000
  21 F= -.45606935E+03 E0= -.45606935E+03  d E =-.456069E+03  mag=     1.0000
  22 F= -.45607842E+03 E0= -.45607842E+03  d E =-.456078E+03  mag=     1.0000
  23 F= -.45610404E+03 E0= -.45610404E+03  d E =-.456104E+03  mag=     1.0000
  24 F= -.45609457E+03 E0= -.45609457E+03  d E =-.456095E+03  mag=     1.0000
  25 F= -.45612723E+03 E0= -.45612723E+03  d E =-.456127E+03  mag=     1.0000
  26 F= -.45613855E+03 E0= -.45613855E+03  d E =-.456139E+03  mag=     1.0000
  27 F= -.45610625E+03 E0= -.45610625E+03  d E =-.456106E+03  mag=     1.0000
  28 F= -.45616364E+03 E0= -.45616364E+03  d E =-.456164E+03  mag=     1.0000
  29 F= -.45617505E+03 E0= -.45617505E+03  d E =-.456175E+03  mag=     1.0000
  30 F= -.45619625E+03 E0= -.45619625E+03  d E =-.456196E+03  mag=     1.0000
  31 F= -.45622911E+03 E0= -.45622911E+03  d E =-.456229E+03  mag=     1.0000
  32 F= -.45626757E+03 E0= -.45626757E+03  d E =-.456268E+03  mag=     1.0000
  33 F= -.45632705E+03 E0= -.45632705E+03  d E =-.456327E+03  mag=     1.0000
  34 F= -.45638033E+03 E0= -.45638033E+03  d E =-.456380E+03  mag=     1.0000
  35 F= -.45642550E+03 E0= -.45642550E+03  d E =-.456425E+03  mag=     1.0000
  36 F= -.45646709E+03 E0= -.45646709E+03  d E =-.456467E+03  mag=     1.0000
  37 F= -.45651698E+03 E0= -.45651698E+03  d E =-.456517E+03  mag=     1.0000
  38 F= -.45654772E+03 E0= -.45654772E+03  d E =-.456548E+03  mag=     1.0000
  39 F= -.45657774E+03 E0= -.45657774E+03  d E =-.456578E+03  mag=     1.0000
  40 F= -.45659389E+03 E0= -.45659389E+03  d E =-.456594E+03  mag=     1.0000
  41 F= -.45660476E+03 E0= -.45660476E+03  d E =-.456605E+03  mag=     1.0000
  42 F= -.45661223E+03 E0= -.45661223E+03  d E =-.456612E+03  mag=     1.0000
  43 F= -.45661733E+03 E0= -.45661733E+03  d E =-.456617E+03  mag=     1.0000
  44 F= -.45662061E+03 E0= -.45662061E+03  d E =-.456621E+03  mag=     1.0000
  45 F= -.45661812E+03 E0= -.45661812E+03  d E =-.456618E+03  mag=     1.0000
  46 F= -.45662367E+03 E0= -.45662367E+03  d E =-.456624E+03  mag=     1.0000
   1 F= -.45662481E+03 E0= -.45662481E+03  d E =-.260577E-29  mag=     1.0000

       N       E                     dE             d eps       ncg     rms          rms(c)
...
DAV:   4    -0.456622213619E+03    0.13277E-01   -0.17400E-01  1336   0.468E+00    0.623E-01
DAV:   5    -0.456625833545E+03   -0.36199E-02   -0.53346E-02  1184   0.997E-01    0.406E-01
DAV:   6    -0.456625492945E+03    0.34060E-03   -0.63117E-03  1120   0.648E-01    0.278E-01
DAV:   7    -0.456624979894E+03    0.51305E-03   -0.25357E-03  1048   0.495E-01    0.103E-01
DAV:   8    -0.456624834917E+03    0.14498E-03   -0.10446E-03   800   0.197E-01    0.599E-02
DAV:   9    -0.456624808726E+03    0.26191E-04   -0.36027E-04   584   0.111E-01
   1 F= -.45662481E+03 E0= -.45662481E+03  d E =-.260577E-29  mag=     1.0000

  free  energy   TOTEN  =      -456.62480873 eV
  energy  without entropy=     -456.62480873  energy(sigma->0) =     -456.62480873
```

It has 1 electron more than the nominal charges would give. It started from the perfect crystal's positions, with the bonds round one or two ions bent to hold the extra charge, slightly shaken. In 48 steps F fell by 1.59 eV, E0 ended at −456.6248 eV, and the largest force ended at 0.042 eV/Å. The cell's moment is 1.00 μB. The relaxation and the second sampling of k took 82 min of wall time on 16 CPU cores.

Its atoms are Li 1 to 18, Na 19 to 23, Cl 24 to 55, K 56 to 57, Cu 58 to 62 and Ag 63 to 64. These are the relaxed atoms nearest to the defect, and any others that moved far or hold much spin, with the moments that VASP found in their spheres.

| Atom | From the defect (Å) | Offset x, y, z (Å) | Moved (Å) | Moment (μB) |
|---|---|---|---|---|
| Cu60 (the defect's) | 0.00 | 0.00 0.00 0.00 | 0.20 | 0.01 |
| Cl45 | 2.28 | −0.45 −2.23 −0.20 | 0.16 | 0.00 |
| Cl40 | 2.29 | 0.84 2.13 −0.08 | 0.19 | 0.01 |
| Cl36 | 2.57 | −2.12 0.56 1.34 | 0.14 | 0.00 |
| Cl27 | 2.62 | −1.32 0.49 −2.21 | 0.09 | 0.00 |
| Cu59 | 2.65 | 2.48 −0.77 0.50 | 0.67 | 0.01 |
| Cl49 | 2.96 | 2.23 −0.63 −1.84 | 0.18 | 0.00 |
| Cl34 | 3.12 | 1.72 −0.35 2.58 | 0.33 | 0.00 |
| Na19 | 3.64 | −1.18 3.12 1.46 | 0.13 | 0.00 |
| Li5 | 3.66 | −3.44 0.89 −0.87 | 0.07 | 0.00 |
| Li6 | 3.74 | 2.78 1.83 −1.70 | 0.14 | 0.00 |
| Li2 | 3.74 | 1.49 −3.00 −1.67 | 0.10 | 0.00 |
| Li3 | 3.74 | −1.98 −2.21 −2.28 | 0.10 | 0.00 |
| Ag64 | 3.75 | −0.72 0.00 3.68 | 0.11 | 0.00 |
| Cu61 | 4.20 | 2.85 2.88 1.11 | 1.61 | 0.13 |
| Cu58 | 5.09 | −0.52 −5.07 0.00 | 0.92 | 0.16 |
| Cl41 | 5.39 | −2.50 −4.63 1.18 | 0.38 | 0.02 |
| Cl47 | 5.78 | 2.93 3.87 3.15 | 0.50 | 0.06 |
| Cl44 | 5.84 | 0.64 −5.46 −1.98 | 0.57 | 0.08 |
| Ag63 | 5.99 | 2.08 −5.59 0.54 | 0.47 | 0.14 |

These pairs are much closer than any of their kind in the perfect crystal: Cu–Cu at 2.42 Å, Cu–Ag at 2.55 Å, Cu–Cu at 2.65 Å and Cu–Ag at 2.71 Å.

VASP's levels round the last filled one were these, in eV.

```
 spin component 1
 k-point     1 :       0.2300    0.2700   -0.3750
  band No.  band energies     occupation
    180       2.0944      1.00000
    181       2.1569      1.00000
    182       2.3409      1.00000
    183       2.3998      1.00000
    184       2.7420      1.00000
    185       3.6767      1.00000
    186       5.7941      0.00000
    187       6.0793      0.00000
    188       6.3427      0.00000
    189       6.7448      0.00000
    190       6.8823      0.00000
    191       7.2673      0.00000
 spin component 2
 k-point     1 :       0.2300    0.2700   -0.3750
  band No.  band energies     occupation
    179       2.0979      1.00000
    180       2.1639      1.00000
    181       2.2220      1.00000
    182       2.3782      1.00000
    183       2.4066      1.00000
    184       2.7757      1.00000
    185       4.2068      0.00000
    186       5.8397      0.00000
    187       6.1888      0.00000
    188       6.4065      0.00000
    189       6.8470      0.00000
    190       6.9433      0.00000
```

The mean potential at the atoms differs from the perfect cell's so that −0.021 eV is added to each, and the perfect cell's highest filled level, 2.663 eV, is taken away. The shares are from VASP's projections on the atoms.

| Spin | Band | Level (eV) | Filling | Atoms spanned | Largest shares |
|---|---|---|---|---|---|
| up | 185 | 0.99 | 1.00 | 6.8 | Cu58 22%, Ag63 20%, Cu61 20% |
| up | 186 | 3.11 | 0.00 | 13.5 | Cu60 16%, Ag64 14%, Cu59 11% |
| down | 184 | 0.09 | 1.00 | 3.3 | Cu60 41%, Cu59 35%, Cu58 6% |
| down | 185 | 1.52 | 0.00 | 6.6 | Cu58 23%, Ag63 22%, Cu61 19% |

VASP's potentials at the atoms were these, in eV.

```
       1 -29.3064       2 -29.2780       3 -29.0565       4 -29.3255       5 -29.4148
       6 -29.3085       7 -29.3488       8 -29.4018       9 -29.0439      10 -29.2064
      11 -29.2066      12 -29.0942      13 -29.2248      14 -29.0257      15 -29.0177
      16 -29.3059      17 -29.3560      18 -29.1121      19 -51.1707      20 -51.1444
      21 -51.3397      22 -51.0521      23 -50.9265      24 -96.2652      25 -96.1987
      26 -96.3081      27 -96.1720      28 -96.2513      29 -96.1859      30 -96.3197
      31 -96.1998      32 -96.3013      33 -95.8201      34 -96.1435      35 -96.1007
      36 -96.3658      37 -96.3821      38 -96.4751      39 -96.0206      40 -96.6491
      41 -96.2143      42 -96.2610      43 -95.9811      44 -96.4682      45 -96.4195
      46 -95.9943      47 -96.0344      48 -96.3177      49 -96.4101      50 -96.0450
      51 -96.1319      52 -96.1950      53 -96.2923      54 -96.2524      55 -95.9778
      56 -13.8030      57 -14.0202      58 -72.5383      59 -72.2624      60 -72.2163
      61 -72.6161      62 -72.2284      63 -80.0220      64 -79.8946
```

The point-charge model gives +0.138 eV for the images. Beyond 4.89 Å the 38 far atoms' potentials differ from the model's by −0.114 V, with a scatter of 0.166 V. So E_corr = 0.138 − (−1)(−0.114) = +0.025 eV.

E_defect − E_perfect = −456.6248 − (−455.8332) = −0.792 eV.

With the second sampling of k the same atoms gave this.

```
   1 F= -.45660808E+03 E0= -.45660808E+03  d E =-.109356E-11  mag=     1.0000
```

There the difference is −456.6081 − (−455.8319) = −0.776 eV. The error bar is √(0.015² + 0.166² + 0.001²), which is rounded to 0.17 eV.

Against the pure elements, with E_F = 0, E_f = −0.792 + (0.025) + (−2.320) − (−10.538) + (−1)(1.530) = 5.92 ± 0.17 eV. It becomes 5.92 + (−2.95) − (0.04) = 2.93 eV when fixed by the rival phases.

##### Charge −2

VASP printed this energy after each step of the relaxation, in eV, and then these last iterations.

```
   1 F= -.44936063E+03 E0= -.44936063E+03  d E =-.372573E-30
   1 F= -.44990238E+03 E0= -.44990238E+03  d E =-.449902E+03
   2 F= -.45027464E+03 E0= -.45027464E+03  d E =-.450275E+03
   3 F= -.45037530E+03 E0= -.45037530E+03  d E =-.450375E+03
   4 F= -.45058894E+03 E0= -.45058894E+03  d E =-.450589E+03
   5 F= -.45071935E+03 E0= -.45071935E+03  d E =-.450719E+03
   6 F= -.45091367E+03 E0= -.45091367E+03  d E =-.450914E+03
   7 F= -.45093296E+03 E0= -.45093296E+03  d E =-.450933E+03
   8 F= -.45100658E+03 E0= -.45100658E+03  d E =-.451007E+03
   9 F= -.45130400E+03 E0= -.45130400E+03  d E =-.451304E+03
  10 F= -.45143062E+03 E0= -.45143062E+03  d E =-.451431E+03
  11 F= -.45152662E+03 E0= -.45152662E+03  d E =-.451527E+03
  12 F= -.45162894E+03 E0= -.45162894E+03  d E =-.451629E+03
  13 F= -.45168487E+03 E0= -.45168487E+03  d E =-.451685E+03
  14 F= -.45173458E+03 E0= -.45173458E+03  d E =-.451735E+03
  15 F= -.45179880E+03 E0= -.45179880E+03  d E =-.451799E+03
  16 F= -.45186880E+03 E0= -.45186880E+03  d E =-.451869E+03
  17 F= -.45193885E+03 E0= -.45193885E+03  d E =-.451939E+03
  18 F= -.45199490E+03 E0= -.45199490E+03  d E =-.451995E+03
  19 F= -.45204915E+03 E0= -.45204915E+03  d E =-.452049E+03
  20 F= -.45216398E+03 E0= -.45216398E+03  d E =-.452164E+03
  21 F= -.45212133E+03 E0= -.45212133E+03  d E =-.452121E+03
  22 F= -.45222752E+03 E0= -.45222752E+03  d E =-.452228E+03
  23 F= -.45231727E+03 E0= -.45231727E+03  d E =-.452317E+03
  24 F= -.45236969E+03 E0= -.45236969E+03  d E =-.452370E+03
  25 F= -.45244513E+03 E0= -.45244513E+03  d E =-.452445E+03
  26 F= -.45255175E+03 E0= -.45255175E+03  d E =-.452552E+03
  27 F= -.45262044E+03 E0= -.45262044E+03  d E =-.452620E+03
  28 F= -.45271441E+03 E0= -.45271441E+03  d E =-.452714E+03
  29 F= -.45278548E+03 E0= -.45278548E+03  d E =-.452785E+03
  30 F= -.45281376E+03 E0= -.45281376E+03  d E =-.452814E+03
  31 F= -.45284511E+03 E0= -.45284511E+03  d E =-.452845E+03
  32 F= -.45286336E+03 E0= -.45286336E+03  d E =-.452863E+03
  33 F= -.45287975E+03 E0= -.45287975E+03  d E =-.452880E+03
  34 F= -.45289020E+03 E0= -.45289020E+03  d E =-.452890E+03
  35 F= -.45289868E+03 E0= -.45289868E+03  d E =-.452899E+03
  36 F= -.45288967E+03 E0= -.45288967E+03  d E =-.452890E+03
  37 F= -.45291016E+03 E0= -.45291016E+03  d E =-.452910E+03
  38 F= -.45290989E+03 E0= -.45290989E+03  d E =-.452910E+03
  39 F= -.45291654E+03 E0= -.45291654E+03  d E =-.452917E+03
  40 F= -.45291697E+03 E0= -.45291697E+03  d E =-.452917E+03
  41 F= -.45292398E+03 E0= -.45292398E+03  d E =-.452924E+03
  42 F= -.45292555E+03 E0= -.45292555E+03  d E =-.452926E+03
  43 F= -.45292954E+03 E0= -.45292954E+03  d E =-.452930E+03
  44 F= -.45293298E+03 E0= -.45293298E+03  d E =-.452933E+03
  45 F= -.45293733E+03 E0= -.45293733E+03  d E =-.452937E+03
  46 F= -.45293929E+03 E0= -.45293929E+03  d E =-.452939E+03
   1 F= -.45294147E+03 E0= -.45294147E+03  d E =-.406325E-16

       N       E                     dE             d eps       ncg     rms          rms(c)
...
DAV:   3    -0.452938826709E+03    0.65623E-01   -0.23365E-01   584   0.190E+00    0.696E-01
DAV:   4    -0.452941941719E+03   -0.31150E-02   -0.92454E-02   576   0.164E+00    0.671E-01
DAV:   5    -0.452942227691E+03   -0.28597E-03   -0.11016E-02   568   0.969E-01    0.492E-01
DAV:   6    -0.452941918837E+03    0.30885E-03   -0.18172E-03   440   0.293E-01    0.269E-01
DAV:   7    -0.452941521762E+03    0.39707E-03   -0.25290E-03   544   0.352E-01    0.945E-02
DAV:   8    -0.452941470380E+03    0.51382E-04   -0.40509E-04   296   0.182E-01
   1 F= -.45294147E+03 E0= -.45294147E+03  d E =-.406325E-16

  free  energy   TOTEN  =      -452.94147038 eV
  energy  without entropy=     -452.94147038  energy(sigma->0) =     -452.94147038
```

It has 2 electrons more than the nominal charges would give. It started from the perfect crystal's positions, slightly shaken. In 48 steps F fell by 3.58 eV, E0 ended at −452.9415 eV, and the largest force ended at 0.037 eV/Å. Its electrons are even in number, and this run had no unpaired spins. The relaxation and the second sampling of k took 54 min of wall time on 16 CPU cores.

Its atoms are Li 1 to 18, Na 19 to 23, Cl 24 to 55, K 56 to 57, Cu 58 to 62 and Ag 63 to 64. These are the relaxed atoms nearest to the defect, and any others that moved far.

| Atom | From the defect (Å) | Offset x, y, z (Å) | Moved (Å) |
|---|---|---|---|
| Cu60 (the defect's) | 0.00 | 0.00 0.00 0.00 | 0.23 |
| Cl40 | 2.24 | 0.51 2.17 0.21 | 0.38 |
| Cl45 | 2.26 | −0.71 −2.14 0.09 | 0.22 |
| Cu59 | 2.59 | 2.40 −0.69 0.68 | 0.59 |
| Cl27 | 2.59 | −1.52 0.60 −2.02 | 0.15 |
| Cl49 | 2.66 | 2.00 −0.60 −1.65 | 0.16 |
| Cl36 | 3.04 | −2.50 0.72 1.57 | 0.39 |
| Cl34 | 3.27 | 1.66 −0.28 2.80 | 0.45 |
| Li11 | 3.55 | 0.52 −0.03 −3.51 | 0.15 |
| Li2 | 3.62 | 1.33 −2.97 −1.59 | 0.16 |
| Li3 | 3.64 | −2.17 −2.03 −2.09 | 0.12 |
| Ag64 | 3.68 | −0.83 0.10 3.58 | 0.33 |
| Li7 | 3.73 | −0.79 3.03 −2.03 | 0.16 |
| Li5 | 3.87 | −3.67 1.05 −0.67 | 0.17 |
| Li6 | 4.06 | 2.81 2.51 −1.51 | 0.54 |
| Cu61 | 4.19 | 2.54 3.17 1.04 | 1.72 |
| K56 | 4.21 | 0.84 −3.21 2.59 | 0.31 |
| Cu58 | 4.81 | −0.93 −4.70 0.46 | 0.90 |
| Ag63 | 5.51 | 1.59 −5.26 0.37 | 0.91 |
| Cl44 | 5.83 | 0.78 −5.31 −2.29 | 1.05 |
| Cl47 | 5.87 | 2.79 3.91 3.39 | 0.63 |
| K57 | 5.97 | 4.82 1.47 3.19 | 0.37 |
| Li9 | 6.16 | −1.03 −4.87 −3.62 | 0.31 |
| Cl33 | 6.61 | 3.19 1.54 5.59 | 0.31 |

These pairs are much closer than any of their kind in the perfect crystal: Cu–Cu at 2.34 Å, Cu–Ag at 2.47 Å, Cu–Ag at 2.58 Å and Cu–Cu at 2.59 Å.

VASP's levels round the last filled one were these, in eV.

```
 k-point     1 :       0.2300    0.2700   -0.3750
  band No.  band energies     occupation
    180       2.3477      2.00000
    181       2.3855      2.00000
    182       2.4252      2.00000
    183       2.6143      2.00000
    184       2.8872      2.00000
    185       3.2591      2.00000
    186       5.7037      0.00000
    187       6.0095      0.00000
    188       6.3048      0.00000
    189       6.7066      0.00000
    190       6.8629      0.00000
    191       7.2303      0.00000
```

The mean potential at the atoms differs from the perfect cell's so that −0.034 eV is added to each, and the perfect cell's highest filled level, 2.663 eV, is taken away. The shares are from VASP's projections on the atoms.

| Band | Level (eV) | Filling | Atoms spanned | Largest shares |
|---|---|---|---|---|
| 184 | 0.19 | 1.00 | 3 | Cu58 47%, Cu61 31%, Cu60 6% |
| 185 | 0.56 | 1.00 | 6.9 | Cu61 26%, Ag63 17%, Cu58 17% |
| 186 | 3.01 | 0.00 | 10.7 | Ag64 20%, Cu60 16%, Cu59 11% |

VASP's potentials at the atoms were these, in eV.

```
       1 -29.3835       2 -29.3775       3 -29.1232       4 -29.3551       5 -29.4341
       6 -29.2433       7 -29.5018       8 -29.1997       9 -28.9974      10 -29.2913
      11 -29.2535      12 -29.2551      13 -29.3104      14 -29.1209      15 -28.9582
      16 -29.3301      17 -29.4214      18 -29.0566      19 -51.1273      20 -51.1999
      21 -51.2674      22 -51.0786      23 -51.0522      24 -96.2993      25 -96.3083
      26 -96.3396      27 -96.2806      28 -96.2547      29 -96.2692      30 -96.4281
      31 -96.2214      32 -96.3936      33 -95.8907      34 -96.2772      35 -95.9841
      36 -96.2529      37 -96.2758      38 -96.3234      39 -96.0773      40 -96.5249
      41 -96.2477      42 -96.2083      43 -96.0094      44 -95.9065      45 -96.6831
      46 -96.1628      47 -95.5501      48 -96.3208      49 -96.3829      50 -96.0406
      51 -96.2016      52 -96.2590      53 -96.3412      54 -96.2890      55 -96.0368
      56 -13.7888      57 -13.9495      58 -71.8176      59 -72.2881      60 -72.4117
      61 -72.0587      62 -72.3115      63 -79.7829      64 -80.0348
```

The point-charge model gives +0.553 eV for the images. Beyond 4.89 Å the 38 far atoms' potentials differ from the model's by −0.189 V, with a scatter of 0.245 V. So E_corr = 0.553 − (−2)(−0.189) = +0.176 eV.

E_defect − E_perfect = −452.9415 − (−455.8332) = 2.892 eV.

With the second sampling of k the same atoms gave this.

```
   1 F= -.45291159E+03 E0= -.45291159E+03  d E =-.340396E-15
```

There the difference is −452.9116 − (−455.8319) = 2.920 eV. The error bar is √(0.029² + 0.490² + 0.003²), which is rounded to 0.49 eV.

Against the pure elements, with E_F = 0, E_f = 2.892 + (0.176) + (−2.320) − (−10.538) + (−2)(1.530) = 8.22 ± 0.49 eV. It becomes 8.22 + (−2.95) − (0.04) = 5.24 eV when fixed by the rival phases.

##### Its transition levels

Its lowest states cross where E_F = (8.22 − (3.11))/2 = 2.56 eV, from 0 to −2.

#### The Cu-on-Ag antisite, on site Ag2

##### Charge 0

VASP printed this energy after each step of the relaxation, in eV, and then these last iterations.

```
   1 F= -.44494960E+03 E0= -.44494960E+03  d E =-.161313E-22
   1 F= -.44496809E+03 E0= -.44496809E+03  d E =-.444968E+03
   2 F= -.44497602E+03 E0= -.44497602E+03  d E =-.444976E+03
   3 F= -.44497865E+03 E0= -.44497865E+03  d E =-.444979E+03
   4 F= -.44498173E+03 E0= -.44498173E+03  d E =-.444982E+03
   5 F= -.44498139E+03 E0= -.44498139E+03  d E =-.444981E+03
   6 F= -.44498373E+03 E0= -.44498373E+03  d E =-.444984E+03
   7 F= -.44498343E+03 E0= -.44498343E+03  d E =-.444983E+03
   8 F= -.44498474E+03 E0= -.44498474E+03  d E =-.444985E+03
   1 F= -.44498513E+03 E0= -.44498513E+03  d E =-.136609E-30

       N       E                     dE             d eps       ncg     rms          rms(c)
DAV:   1    -0.445011039398E+03   -0.44501E+03   -0.11148E+00   432   0.243E+00    0.219E+00
DAV:   2    -0.444993058067E+03    0.17981E-01   -0.88019E-02   480   0.111E+00    0.687E-01
DAV:   3    -0.444984647549E+03    0.84105E-02   -0.27994E-02   488   0.536E-01    0.198E-01
DAV:   4    -0.444985165451E+03   -0.51790E-03   -0.13614E-02   536   0.386E-01    0.203E-01
DAV:   5    -0.444985127825E+03    0.37626E-04   -0.85091E-04   344   0.263E-01
   1 F= -.44498513E+03 E0= -.44498513E+03  d E =-.136609E-30

  free  energy   TOTEN  =      -444.98512782 eV
  energy  without entropy=     -444.98512782  energy(sigma->0) =     -444.98512782
```

At this charge every ion could keep its nominal one. It started from PET-MAD's structure, slightly shaken. In 10 steps F fell by 0.04 eV, E0 ended at −444.9851 eV, and the largest force ended at 0.027 eV/Å. Its electrons are even in number, and this run had no unpaired spins. The relaxation and the second sampling of k took 8 min of wall time on 16 CPU cores.

Its atoms are Li 1 to 19, Na 20 to 24, Cl 25 to 56, K 57 to 58, Cu 59 to 63 and Ag 64. These are the relaxed atoms nearest to the defect, and any others that moved far.

| Atom | From the defect (Å) | Offset x, y, z (Å) | Moved (Å) |
|---|---|---|---|
| Cu62 (the defect's) | 0.00 | 0.00 0.00 0.00 | 0.57 |
| Cl44 | 2.30 | 0.68 2.15 −0.44 | 0.29 |
| Cl31 | 2.31 | −0.64 −2.20 −0.32 | 0.27 |
| Cl30 | 2.50 | 1.50 −0.46 1.95 | 0.01 |
| Cl40 | 2.53 | −2.12 0.49 1.29 | 0.04 |
| Cl35 | 3.27 | 2.54 −0.28 −2.03 | 0.05 |
| Li13 | 3.40 | −0.68 0.15 3.33 | 0.06 |
| Cl37 | 3.41 | −1.23 0.47 −3.14 | 0.10 |
| Na23 | 3.52 | −1.36 3.06 1.09 | 0.02 |
| Li19 | 3.53 | −2.74 −1.91 1.15 | 0.03 |
| Li11 | 3.55 | 2.16 1.97 2.01 | 0.03 |
| Li18 | 3.59 | 0.79 −2.87 2.01 | 0.04 |
| Li17 | 3.76 | 3.60 −0.93 0.54 | 0.10 |
| K58 | 4.00 | −3.59 1.12 −1.34 | 0.05 |

VASP's levels round the last filled one were these, in eV.

```
 k-point     1 :       0.2300    0.2700   -0.3750
  band No.  band energies     occupation
    174       2.2980      2.00000
    175       2.3630      2.00000
    176       2.4455      2.00000
    177       2.5471      2.00000
    178       2.5800      2.00000
    179       2.6697      2.00000
    180       5.4585      0.00000
    181       6.3268      0.00000
    182       6.6293      0.00000
    183       6.8386      0.00000
    184       6.9229      0.00000
    185       7.0343      0.00000
```

The mean potential at the atoms differs from the perfect cell's so that +0.070 eV is added to each, and the perfect cell's highest filled level, 2.663 eV, is taken away. The shares are from VASP's projections on the atoms.

| Band | Level (eV) | Filling | Atoms spanned | Largest shares |
|---|---|---|---|---|
| 179 | 0.08 | 1.00 | 1.8 | Cu60 74%, Cu62 8%, Cl35 4% |
| 180 | 2.87 | 0.00 | 4.9 | Ag64 43%, Cu60 7%, Cl48 5% |

E_defect − E_perfect = −444.9851 − (−455.8332) = 10.848 eV.

With the second sampling of k the same atoms gave this.

```
   1 F= -.44498586E+03 E0= -.44498586E+03  d E =-.165055E-39
```

There the difference is −444.9859 − (−455.8319) = 10.846 eV. The error bar is √(0.002² + 0.000²), which is rounded to 0.01 eV.

Against the pure elements, with E_F = 0, E_f = 10.848 − (−10.538) + (−21.045) = 0.34 ± 0.01 eV. It becomes 0.34 − (0.04) + (−0.02) = 0.28 eV when fixed by the rival phases.

##### Its transition levels

Only charge 0 counts as a state of its own, so no level is found.

#### The Ag vacancy, on site Ag1

##### Charge +1

VASP printed this energy after each step of the relaxation, in eV, and then these last iterations.

```
   1 F= -.43636003E+03 E0= -.43635980E+03  d E =-.479344E-03  mag=     2.0000
   1 F= -.43675080E+03 E0= -.43675059E+03  d E =-.436751E+03  mag=     2.0000
   2 F= -.43686625E+03 E0= -.43686610E+03  d E =-.436866E+03  mag=     2.0000
   3 F= -.43691609E+03 E0= -.43691599E+03  d E =-.436916E+03  mag=     2.0000
   4 F= -.43690306E+03 E0= -.43690303E+03  d E =-.436903E+03  mag=     2.0000
   5 F= -.43697078E+03 E0= -.43697076E+03  d E =-.436971E+03  mag=     2.0000
   6 F= -.43691538E+03 E0= -.43691537E+03  d E =-.436915E+03  mag=     2.0000
   7 F= -.43703289E+03 E0= -.43703288E+03  d E =-.437033E+03  mag=     2.0000
   8 F= -.43699612E+03 E0= -.43699612E+03  d E =-.436996E+03  mag=     2.0000
   9 F= -.43705990E+03 E0= -.43705989E+03  d E =-.437060E+03  mag=     2.0000
  10 F= -.43706638E+03 E0= -.43706638E+03  d E =-.437066E+03  mag=     2.0000
  11 F= -.43690357E+03 E0= -.43690357E+03  d E =-.436904E+03  mag=     2.0000
  12 F= -.43707217E+03 E0= -.43707217E+03  d E =-.437072E+03  mag=     2.0000
  13 F= -.43706982E+03 E0= -.43706982E+03  d E =-.437070E+03  mag=     2.0000
  14 F= -.43689338E+03 E0= -.43689338E+03  d E =-.436893E+03  mag=     2.0000
  15 F= -.43707303E+03 E0= -.43707303E+03  d E =-.437073E+03  mag=     2.0000
  16 F= -.43708251E+03 E0= -.43708251E+03  d E =-.437083E+03  mag=     2.0000
  17 F= -.43681021E+03 E0= -.43681021E+03  d E =-.436810E+03  mag=     2.0000
  18 F= -.43707883E+03 E0= -.43707883E+03  d E =-.437079E+03  mag=     2.0000
  19 F= -.43708806E+03 E0= -.43708806E+03  d E =-.437088E+03  mag=     2.0000
  20 F= -.43695856E+03 E0= -.43695856E+03  d E =-.436959E+03  mag=     2.0000
  21 F= -.43707735E+03 E0= -.43707735E+03  d E =-.437077E+03  mag=     2.0000
  22 F= -.43709405E+03 E0= -.43709405E+03  d E =-.437094E+03  mag=     2.0000
  23 F= -.43708091E+03 E0= -.43708091E+03  d E =-.437081E+03  mag=     2.0000
  24 F= -.43702954E+03 E0= -.43702954E+03  d E =-.437030E+03  mag=     2.0000
  25 F= -.43707266E+03 E0= -.43707266E+03  d E =-.437073E+03  mag=     2.0000
  26 F= -.43708570E+03 E0= -.43708570E+03  d E =-.437086E+03  mag=     2.0000
   1 F= -.43708742E+03 E0= -.43708742E+03  d E =-.380783E-06  mag=     2.0000

       N       E                     dE             d eps       ncg     rms          rms(c)
DAV:   1    -0.437087696839E+03   -0.43709E+03   -0.50389E-03   432   0.136E-01    0.507E-01
DAV:   2    -0.437087500362E+03    0.19648E-03   -0.46955E-04   376   0.119E-01    0.368E-01
DAV:   3    -0.437087418489E+03    0.81873E-04   -0.31464E-04   376   0.562E-02
   1 F= -.43708742E+03 E0= -.43708742E+03  d E =-.380783E-06  mag=     2.0000

  free  energy   TOTEN  =      -437.08741849 eV
  energy  without entropy=     -437.08741811  energy(sigma->0) =     -437.08741830
```

It has 2 holes more than the nominal charges would give. It started from the perfect crystal's positions, with the bonds round one or two ions bent to hold the extra charge, slightly shaken. In 28 steps F fell by 0.73 eV, E0 ended at −437.0874 eV, and the largest force ended at 0.142 eV/Å. The cell's moment is 2.00 μB. The relaxation and the second sampling of k took 116 min of wall time on 16 CPU cores.

Its atoms are Li 1 to 19, Na 20 to 24, Cl 25 to 56, K 57 to 58, Cu 59 to 62 and Ag 63. These are the relaxed atoms nearest to the defect, and any others that moved far or hold much spin, with the moments that VASP found in their spheres.

| Atom | From the defect (Å) | Offset x, y, z (Å) | Moved (Å) | Moment (μB) |
|---|---|---|---|---|
| Cl45 | 2.72 | −1.59 0.50 −2.15 | 0.05 | 0.04 |
| Cl43 | 2.76 | 2.11 −0.52 −1.70 | 0.07 | 0.00 |
| Cl48 | 2.79 | −2.06 −0.13 1.89 | 0.17 | 0.02 |
| Cl38 | 2.83 | 1.44 0.10 2.44 | 0.18 | 0.02 |
| Cl39 | 2.89 | −0.73 −2.77 −0.39 | 0.06 | 0.05 |
| Cl52 | 3.05 | 0.99 2.87 −0.28 | 0.08 | 0.05 |
| K57 | 3.42 | −1.29 2.76 1.56 | 0.15 | 0.00 |
| Na20 | 3.49 | 3.32 −0.85 0.68 | 0.25 | 0.00 |
| K58 | 3.59 | 0.44 −2.73 2.29 | 0.06 | 0.00 |
| Li6 | 3.67 | 1.44 −2.96 −1.62 | 0.18 | 0.00 |
| Li7 | 3.71 | −2.08 −2.01 −2.32 | 0.10 | 0.00 |
| Li1 | 3.75 | 2.72 1.91 −1.73 | 0.16 | 0.00 |
| Li2 | 3.79 | −0.70 2.92 −2.32 | 0.10 | 0.00 |
| Cu59 | 3.80 | −3.53 1.00 −0.98 | 0.33 | 0.43 |
| Cu61 | 4.12 | −3.32 −1.95 1.47 | 0.25 | 0.29 |
| Cu62 | 4.21 | 2.00 2.18 2.99 | 0.10 | 0.26 |
| Cl41 | 4.39 | −4.09 −1.37 −0.82 | 0.31 | 0.05 |
| Cl46 | 4.53 | −2.86 3.38 −0.93 | 0.31 | 0.04 |
| Cu60 | 5.13 | −1.30 −4.94 −0.45 | 0.54 | 0.41 |
| Cl35 | 5.46 | −3.30 −4.18 1.18 | 0.41 | 0.07 |

VASP's levels round the last filled one were these, in eV.

```
 spin component 1
 k-point     1 :       0.2300    0.2700   -0.3750
  band No.  band energies     occupation
    169       0.7198      1.00000
    170       0.8543      1.00000
    171       0.8863      1.00000
    172       0.9403      1.00000
    173       0.9946      1.00000
    174       1.0329      1.00000
    175       5.6396      0.00000
    176       6.2112      0.00000
    177       6.5831      0.00000
    178       6.7003      0.00000
    179       6.7865      0.00000
    180       7.2341      0.00000
 spin component 2
 k-point     1 :       0.2300    0.2700   -0.3750
  band No.  band energies     occupation
    167       0.8446      1.00000
    168       0.9653      1.00000
    169       1.0997      1.00000
    170       1.1342      1.00000
    171       1.6252      1.00000
    172       1.6850      1.00000
    173       1.8134      0.00000
    174       1.9190      0.00000
    175       5.6602      0.00000
    176       6.2598      0.00000
    177       6.6451      0.00000
    178       6.7736      0.00000
```

The mean potential at the atoms differs from the perfect cell's so that +0.273 eV is added to each, and the perfect cell's highest filled level, 2.663 eV, is taken away. The shares are from VASP's projections on the atoms.

| Spin | Band | Level (eV) | Filling | Atoms spanned | Largest shares |
|---|---|---|---|---|---|
| up | 174 | −1.36 | 1.00 | 4.6 | Cu61 42%, Cu62 15%, Ag63 8% |
| up | 175 | 3.25 | 0.00 | 5.5 | Ag63 41%, Cl31 7%, Cl44 6% |
| down | 172 | −0.70 | 1.00 | 4.4 | Cu62 38%, Cu59 24%, Cu61 15% |
| down | 173 | −0.58 | 0.00 | 3.5 | Cu59 46%, Cu62 26%, Cl42 5% |

VASP's potentials at the atoms were these, in eV.

```
       1 -29.3274       2 -29.3818       3 -29.3447       4 -29.5533       5 -29.5320
       6 -29.3263       7 -29.2641       8 -29.3269       9 -29.4183      10 -29.3486
      11 -29.3304      12 -29.3359      13 -29.2405      14 -29.3298      15 -29.1933
      16 -29.6030      17 -29.4774      18 -29.4713      19 -29.4056      20 -51.2437
      21 -51.3732      22 -51.3849      23 -51.2868      24 -51.0334      25 -96.3498
      26 -96.3509      27 -96.6029      28 -96.3258      29 -96.4779      30 -96.3130
      31 -96.5519      32 -96.2945      33 -96.7261      34 -96.0847      35 -96.8749
      36 -96.3348      37 -96.3205      38 -96.6205      39 -96.4829      40 -96.2370
      41 -96.8422      42 -96.7159      43 -96.0709      44 -96.9406      45 -96.5155
      46 -96.5737      47 -96.4358      48 -96.3513      49 -96.3006      50 -96.4259
      51 -96.2684      52 -96.5076      53 -96.3477      54 -96.2685      55 -96.3149
      56 -96.5545      57 -14.1322      58 -14.1224      59 -74.4554      60 -74.4320
      61 -73.6991      62 -73.7341      63 -80.2663
```

Cu60, 5.1 Å away, lies 2.3 V from the far atoms' median, and its moment has gone from 0.00 to 0.41 μB, so it holds a carrier. So the alignment leaves out Cu60, Cl35, Cl50 and Cl56. Cu59, 3.8 Å away, lies 2.2 V from the far atoms' median, and its moment has gone from 0.00 to 0.43 μB, so it holds a carrier. So the alignment leaves out Cl47.

The point-charge model gives +0.138 eV for the images. Beyond 4.89 Å the 34 remaining far atoms' potentials differ from the model's by +0.205 V, with a scatter of 0.107 V. So E_corr = 0.138 − (+1)(0.205) = −0.067 eV.

E_defect − E_perfect = −437.0874 − (−455.8332) = 18.746 eV.

With the second sampling of k the same atoms gave this.

```
   1 F= -.43709031E+03 E0= -.43709031E+03  d E =-.106034E-05  mag=     2.0000
```

There the difference is −437.0903 − (−455.8319) = 18.742 eV. The error bar is √(0.004² + 0.107² + 0.013²), which is rounded to 0.11 eV.

Against the pure elements, with E_F = 0, E_f = 18.746 + (−0.067) + (−21.045) + (+1)(1.530) = −0.84 ± 0.11 eV. It becomes −0.84 + (−0.02) = −0.86 eV when fixed by the rival phases.

##### Charge 0

VASP printed this energy after each step of the relaxation, in eV, and then these last iterations.

```
   1 F= -.43487188E+03 E0= -.43486655E+03  d E =-.106513E-01  mag=     1.0000
   1 F= -.43502669E+03 E0= -.43502143E+03  d E =-.435027E+03  mag=     1.0000
   2 F= -.43507729E+03 E0= -.43507231E+03  d E =-.435077E+03  mag=     1.0000
   3 F= -.43509034E+03 E0= -.43508561E+03  d E =-.435090E+03  mag=     1.0000
   4 F= -.43509749E+03 E0= -.43509287E+03  d E =-.435097E+03  mag=     1.0000
   5 F= -.43510505E+03 E0= -.43510094E+03  d E =-.435105E+03  mag=     1.0000
   6 F= -.43510521E+03 E0= -.43510105E+03  d E =-.435105E+03  mag=     1.0000
   7 F= -.43511251E+03 E0= -.43510803E+03  d E =-.435113E+03  mag=     1.0000
   8 F= -.43511631E+03 E0= -.43511185E+03  d E =-.435116E+03  mag=     0.9999
   9 F= -.43507293E+03 E0= -.43506854E+03  d E =-.435073E+03  mag=     1.0000
  10 F= -.43511651E+03 E0= -.43511221E+03  d E =-.435117E+03  mag=     1.0000
  11 F= -.43511944E+03 E0= -.43511513E+03  d E =-.435119E+03  mag=     1.0000
  12 F= -.43512120E+03 E0= -.43511690E+03  d E =-.435121E+03  mag=     1.0000
  13 F= -.43512174E+03 E0= -.43511743E+03  d E =-.435122E+03  mag=     1.0000
  14 F= -.43512264E+03 E0= -.43511826E+03  d E =-.435123E+03  mag=     1.0000
  15 F= -.43512312E+03 E0= -.43511871E+03  d E =-.435123E+03  mag=     1.0000
  16 F= -.43512382E+03 E0= -.43511941E+03  d E =-.435124E+03  mag=     1.0000
  17 F= -.43512386E+03 E0= -.43511949E+03  d E =-.435124E+03  mag=     1.0000
  18 F= -.43512403E+03 E0= -.43511962E+03  d E =-.435124E+03  mag=     1.0000
   1 F= -.43512442E+03 E0= -.43511984E+03  d E =-.916520E-02  mag=     1.0000

       N       E                     dE             d eps       ncg     rms          rms(c)
...
DAV:  11    -0.435125410140E+03   -0.19634E-01   -0.37568E-02   944   0.586E-01    0.236E+00
DAV:  12    -0.435116759991E+03    0.86501E-02   -0.24001E-02   872   0.662E-01    0.109E+00
DAV:  13    -0.435123471613E+03   -0.67116E-02   -0.94902E-03   840   0.312E-01    0.902E-01
DAV:  14    -0.435123148314E+03    0.32330E-03   -0.44676E-03   792   0.310E-01    0.228E-01
DAV:  15    -0.435124301379E+03   -0.11531E-02   -0.82360E-04   648   0.118E-01    0.254E-01
DAV:  16    -0.435124420347E+03   -0.11897E-03   -0.20255E-04   464   0.735E-02
   1 F= -.43512442E+03 E0= -.43511984E+03  d E =-.916520E-02  mag=     1.0000

  free  energy   TOTEN  =      -435.12442035 eV
  energy  without entropy=     -435.11525514  energy(sigma->0) =     -435.11983775
```

It has 1 hole more than the nominal charges would give. It started from PET-MAD's structure, with the bonds round one or two ions bent to hold the extra charge, slightly shaken. In 20 steps F fell by 0.25 eV, E0 ended at −435.1198 eV, and the largest force ended at 0.036 eV/Å. The cell's moment is 1.00 μB. The relaxation and the second sampling of k took 34 min of wall time on 16 CPU cores.

Its atoms are Li 1 to 19, Na 20 to 24, Cl 25 to 56, K 57 to 58, Cu 59 to 62 and Ag 63. These are the relaxed atoms nearest to the defect, and any others that moved far or hold much spin, with the moments that VASP found in their spheres.

| Atom | From the defect (Å) | Offset x, y, z (Å) | Moved (Å) | Moment (μB) |
|---|---|---|---|---|
| Cl45 | 2.71 | −1.58 0.50 −2.15 | 0.04 | 0.01 |
| Cl43 | 2.75 | 2.10 −0.52 −1.69 | 0.06 | 0.00 |
| Cl48 | 2.81 | −2.02 −0.15 1.95 | 0.13 | 0.01 |
| Cl38 | 2.83 | 1.46 0.12 2.42 | 0.16 | 0.01 |
| Cl39 | 2.93 | −0.74 −2.80 −0.41 | 0.07 | 0.02 |
| Cl52 | 3.02 | 1.01 2.84 −0.29 | 0.07 | 0.02 |
| K57 | 3.38 | −1.29 2.72 1.54 | 0.19 | 0.00 |
| Na20 | 3.52 | 3.35 −0.84 0.69 | 0.21 | 0.00 |
| K58 | 3.54 | 0.37 −2.68 2.28 | 0.11 | 0.00 |
| Li6 | 3.68 | 1.42 −3.00 −1.60 | 0.15 | 0.00 |
| Li7 | 3.70 | −2.12 −2.02 −2.27 | 0.10 | 0.00 |
| Li1 | 3.78 | 2.74 1.94 −1.74 | 0.12 | 0.00 |
| Li2 | 3.78 | −0.70 2.94 −2.28 | 0.07 | 0.00 |
| Li9 | 3.79 | 0.76 −0.15 −3.71 | 0.07 | 0.00 |
| Cu59 | 3.83 | −3.52 1.08 −1.05 | 0.23 | 0.22 |
| Cu61 | 4.08 | −3.27 −1.96 1.45 | 0.20 | 0.17 |
| Cu62 | 4.18 | 1.96 2.21 2.97 | 0.09 | 0.11 |
| Cu60 | 5.17 | −1.38 −4.96 −0.46 | 0.49 | 0.26 |

VASP's levels round the last filled one were these, in eV.

```
 spin component 1
 k-point     1 :       0.2300    0.2700   -0.3750
  band No.  band energies     occupation
    169       1.3451      1.00000
    170       1.3918      1.00000
    171       1.4316      1.00000
    172       1.5266      1.00000
    173       1.5629      1.00000
    174       1.7093      1.00000
    175       5.6810      0.00000
    176       6.2648      0.00000
    177       6.6535      0.00000
    178       6.7789      0.00000
    179       6.8508      0.00000
    180       7.2987      0.00000
 spin component 2
 k-point     1 :       0.2300    0.2700   -0.3750
  band No.  band energies     occupation
    168       1.5221      1.00000
    169       1.5360      1.00000
    170       1.5632      1.00000
    171       1.9604      1.00000
    172       2.0194      1.00000
    173       2.1332      0.74051
    174       2.1515      0.25949
    175       5.6950      0.00000
    176       6.2923      0.00000
    177       6.6875      0.00000
    178       6.8246      0.00000
    179       6.8868      0.00000
```

The mean potential at the atoms differs from the perfect cell's so that +0.233 eV is added to each, and the perfect cell's highest filled level, 2.663 eV, is taken away. The shares are from VASP's projections on the atoms.

| Spin | Band | Level (eV) | Filling | Atoms spanned | Largest shares |
|---|---|---|---|---|---|
| up | 174 | −0.72 | 1.00 | 1.7 | Cu62 75%, Cl27 5%, Cl38 4% |
| up | 175 | 3.25 | 0.00 | 5.4 | Ag63 41%, Cl31 7%, Cl44 6% |
| down | 173 | −0.30 | 0.74 | 3.3 | Cu59 52%, Cu62 11%, Cu60 10% |
| down | 174 | −0.28 | 0.26 | 5.2 | Cu60 34%, Cu61 20%, Cu59 14% |

Some of these orbitals are only partly filled, so a further distortion or another spin state could lower the energy.

E_defect − E_perfect = −435.1198 − (−455.8332) = 20.713 eV.

With the second sampling of k the same atoms gave this.

```
   1 F= -.43513481E+03 E0= -.43513202E+03  d E =-.557685E-02  mag=     1.0000
```

There the difference is −435.1320 − (−455.8319) = 20.700 eV. The error bar is √(0.014² + 0.001²), which is rounded to 0.02 eV.

Against the pure elements, with E_F = 0, E_f = 20.713 + (−21.045) = −0.33 ± 0.02 eV. It becomes −0.33 + (−0.02) = −0.35 eV when fixed by the rival phases.

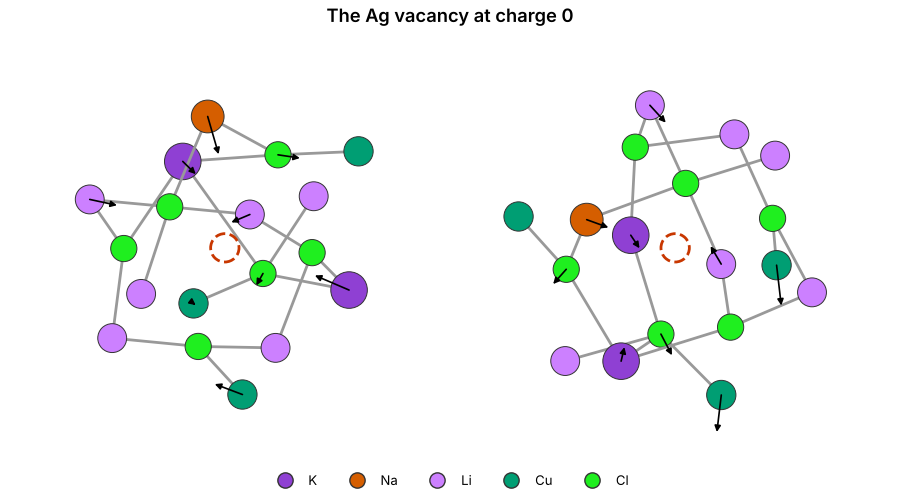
The relaxed atoms within 4.4 Å of the Ag vacancy at charge 0, in two views. The dashed ring is the site that was emptied. An arrow starts at an atom's new place and shows the move that brought it there, 5 times enlarged, where that is over 0.1 Å.

##### Charge −1

VASP printed this energy after each step of the relaxation, in eV, and then these last iterations.

```
   1 F= -.43252367E+03 E0= -.43252367E+03  d E =-.108003E-16
   1 F= -.43270909E+03 E0= -.43270909E+03  d E =-.432709E+03
   2 F= -.43278461E+03 E0= -.43278461E+03  d E =-.432785E+03
   3 F= -.43279829E+03 E0= -.43279829E+03  d E =-.432798E+03
   4 F= -.43280772E+03 E0= -.43280772E+03  d E =-.432808E+03
   5 F= -.43281114E+03 E0= -.43281114E+03  d E =-.432811E+03
   6 F= -.43281286E+03 E0= -.43281286E+03  d E =-.432813E+03
   7 F= -.43281506E+03 E0= -.43281506E+03  d E =-.432815E+03
   8 F= -.43281653E+03 E0= -.43281653E+03  d E =-.432817E+03
   1 F= -.43281791E+03 E0= -.43281791E+03  d E =-.501852E-24
   1 F= -.43279675E+03 E0= -.43279675E+03  d E =-.143610E-11
   1 F= -.43281860E+03 E0= -.43281860E+03  d E =-.402491E-29

       N       E                     dE             d eps       ncg     rms          rms(c)
...
DAV:   7    -0.432820759212E+03    0.49329E-02   -0.40265E-02   568   0.161E+00    0.483E-01
DAV:   8    -0.432818871785E+03    0.18874E-02   -0.27788E-02   520   0.155E+00    0.175E-01
DAV:   9    -0.432818759844E+03    0.11194E-03   -0.37420E-03   520   0.363E-01    0.157E-01
DAV:  10    -0.432818572772E+03    0.18707E-03   -0.84648E-04   304   0.196E-01    0.720E-02
DAV:  11    -0.432818652942E+03   -0.80170E-04   -0.22354E-03   480   0.252E-01    0.947E-02
DAV:  12    -0.432818604783E+03    0.48159E-04   -0.53978E-04   336   0.139E-01
   1 F= -.43281860E+03 E0= -.43281860E+03  d E =-.402491E-29

  free  energy   TOTEN  =      -432.81860478 eV
  energy  without entropy=     -432.81860478  energy(sigma->0) =     -432.81860478
```

At this charge every ion could keep its nominal one. It started from the perfect crystal's positions, slightly shaken. In 12 steps F fell by 0.29 eV, E0 ended at −432.8186 eV, and the largest force ended at 0.040 eV/Å. Its electrons are even in number, and this run had no unpaired spins. The relaxation and the second sampling of k took 12 min of wall time on 16 CPU cores.

Its atoms are Li 1 to 19, Na 20 to 24, Cl 25 to 56, K 57 to 58, Cu 59 to 62 and Ag 63. These are the relaxed atoms nearest to the defect, and any others that moved far.

| Atom | From the defect (Å) | Offset x, y, z (Å) | Moved (Å) |
|---|---|---|---|
| Cl45 | 2.69 | −1.54 0.49 −2.15 | 0.02 |
| Cl43 | 2.76 | 2.13 −0.52 −1.68 | 0.05 |
| Cl38 | 2.81 | 1.49 0.13 2.37 | 0.10 |
| Cl48 | 2.84 | −1.99 −0.17 2.02 | 0.14 |
| Cl39 | 2.95 | −0.73 −2.83 −0.42 | 0.07 |
| Cl52 | 3.08 | 1.04 2.88 −0.32 | 0.13 |
| K57 | 3.32 | −1.25 2.68 1.51 | 0.24 |
| K58 | 3.51 | 0.33 −2.65 2.27 | 0.15 |
| Na20 | 3.60 | 3.43 −0.85 0.69 | 0.13 |
| Li7 | 3.70 | −2.12 −2.04 −2.24 | 0.09 |
| Li6 | 3.73 | 1.40 −3.06 −1.60 | 0.09 |
| Li9 | 3.74 | 0.72 −0.14 −3.67 | 0.12 |
| Li2 | 3.78 | −0.65 2.97 −2.24 | 0.06 |
| Cu59 | 3.80 | −3.44 1.18 −1.10 | 0.12 |

VASP's levels round the last filled one were these, in eV.

```
 k-point     1 :       0.2300    0.2700   -0.3750
  band No.  band energies     occupation
    169       2.0778      2.00000
    170       2.1504      2.00000
    171       2.2163      2.00000
    172       2.4004      2.00000
    173       2.4324      2.00000
    174       2.5129      2.00000
    175       5.7295      0.00000
    176       6.3405      0.00000
    177       6.7050      0.00000
    178       6.8644      0.00000
    179       6.9550      0.00000
    180       7.3123      0.00000
```

The mean potential at the atoms differs from the perfect cell's so that +0.194 eV is added to each, and the perfect cell's highest filled level, 2.663 eV, is taken away. The shares are from VASP's projections on the atoms.

| Band | Level (eV) | Filling | Atoms spanned | Largest shares |
|---|---|---|---|---|
| 174 | 0.04 | 1.00 | 1.5 | Cu60 82%, Cl35 3%, Cl39 3% |
| 175 | 3.26 | 0.00 | 5.8 | Ag63 39%, Cl31 6%, Cu60 5% |

VASP's potentials at the atoms were these, in eV.

```
       1 -29.4777       2 -29.4854       3 -29.2783       4 -29.3840       5 -29.6699
       6 -29.4778       7 -29.3352       8 -29.4774       9 -29.6838      10 -29.5164
      11 -29.4970      12 -29.4794      13 -29.4455      14 -29.5179      15 -29.3551
      16 -29.6449      17 -29.7365      18 -29.6005      19 -29.5003      20 -51.3059
      21 -51.4633      22 -51.5247      23 -51.3406      24 -51.2121      25 -96.5144
      26 -96.4447      27 -96.5253      28 -96.4389      29 -96.5168      30 -96.4203
      31 -96.5878      32 -96.4260      33 -96.6713      34 -96.1819      35 -96.6249
      36 -96.4602      37 -96.4158      38 -96.4776      39 -96.2995      40 -96.3439
      41 -96.4842      42 -96.5324      43 -96.1499      44 -96.5156      45 -96.5189
      46 -96.3509      47 -96.5402      48 -96.2903      49 -96.4916      50 -96.3603
      51 -96.3637      52 -96.3021      53 -96.4017      54 -96.4359      55 -96.4849
      56 -96.1506      57 -14.2075      58 -14.1997      59 -72.2359      60 -72.1947
      61 -72.1693      62 -72.4694      63 -80.1828
```

The point-charge model gives +0.138 eV for the images. Beyond 4.89 Å the 40 far atoms' potentials differ from the model's by +0.178 V, with a scatter of 0.054 V. So E_corr = 0.138 − (−1)(0.178) = +0.317 eV.

E_defect − E_perfect = −432.8186 − (−455.8332) = 23.015 eV.

With the second sampling of k the same atoms gave this.

```
   1 F= -.43283164E+03 E0= -.43283164E+03  d E =-.343978E-26
```

There the difference is −432.8316 − (−455.8319) = 23.000 eV. The error bar is √(0.014² + 0.054² + 0.001²), which is rounded to 0.06 eV.

Against the pure elements, with E_F = 0, E_f = 23.015 + (0.317) + (−21.045) + (−1)(1.530) = 0.76 ± 0.06 eV. It becomes 0.76 + (−0.02) = 0.73 eV when fixed by the rival phases.

##### Its transition levels

Its lowest states cross where E_F = (−0.33 − (−0.84))/1 = 0.50 eV, from +1 to 0 and E_F = (0.76 − (−0.33))/1 = 1.09 eV, from 0 to −1.

#### The Ag interstitial, from void 4

##### Charge +1

VASP printed this energy after each step of the relaxation, in eV, and then these last iterations.

```
   1 F= -.47853108E+03 E0= -.47853108E+03  d E =-.483695E-20
   1 F= -.47859138E+03 E0= -.47859138E+03  d E =-.478591E+03
   2 F= -.47861153E+03 E0= -.47861153E+03  d E =-.478612E+03
   3 F= -.47861933E+03 E0= -.47861933E+03  d E =-.478619E+03
   4 F= -.47862581E+03 E0= -.47862581E+03  d E =-.478626E+03
   5 F= -.47862855E+03 E0= -.47862855E+03  d E =-.478629E+03
   6 F= -.47863069E+03 E0= -.47863069E+03  d E =-.478631E+03
   7 F= -.47863196E+03 E0= -.47863196E+03  d E =-.478632E+03
   8 F= -.47863348E+03 E0= -.47863348E+03  d E =-.478633E+03
   9 F= -.47863472E+03 E0= -.47863472E+03  d E =-.478635E+03
  10 F= -.47863528E+03 E0= -.47863528E+03  d E =-.478635E+03
   1 F= -.47863602E+03 E0= -.47863602E+03  d E =-.504582E-11

       N       E                     dE             d eps       ncg     rms          rms(c)
DAV:   1    -0.478673757318E+03   -0.47867E+03   -0.13327E+00   456   0.268E+00    0.258E+00
DAV:   2    -0.478648431851E+03    0.25325E-01   -0.13037E-01   444   0.124E+00    0.800E-01
DAV:   3    -0.478635895594E+03    0.12536E-01   -0.44072E-02   536   0.621E-01    0.272E-01
DAV:   4    -0.478636078435E+03   -0.18284E-03   -0.20115E-02   552   0.497E-01    0.249E-01
DAV:   5    -0.478636131525E+03   -0.53090E-04   -0.27934E-03   536   0.301E-01    0.189E-01
DAV:   6    -0.478636016449E+03    0.11508E-03   -0.21278E-04   256   0.773E-02
   1 F= -.47863602E+03 E0= -.47863602E+03  d E =-.504582E-11

  free  energy   TOTEN  =      -478.63601645 eV
  energy  without entropy=     -478.63601645  energy(sigma->0) =     -478.63601645
```

At this charge every ion could keep its nominal one. It started from PET-MAD's structure, slightly shaken. In 12 steps F fell by 0.10 eV, E0 ended at −478.6360 eV, and the largest force ended at 0.024 eV/Å. Its electrons are even in number, and this run had no unpaired spins. The relaxation and the second sampling of k took 9 min of wall time on 16 CPU cores.

Its atoms are Li 1 to 19, Na 20 to 24, Cl 25 to 56, K 57 to 58, Cu 59 to 62 and Ag 63 to 65. These are the relaxed atoms nearest to the defect, and any others that moved far.

| Atom | From the defect (Å) | Offset x, y, z (Å) | Moved (Å) |
|---|---|---|---|
| Ag65 (the defect's) | 0.00 | 0.00 0.00 0.00 |  |
| Cl52 | 2.44 | −1.77 1.11 −1.27 | 0.32 |
| Cl42 | 2.49 | 2.44 −0.48 −0.13 | 0.28 |
| Cu62 | 2.60 | −0.68 0.27 2.50 | 0.29 |
| Cl38 | 2.69 | −0.96 −1.89 1.66 | 0.20 |
| Li1 | 2.89 | 0.26 0.26 −2.87 | 0.38 |
| Cl33 | 2.94 | 0.08 2.32 1.82 | 0.17 |
| Na20 | 3.09 | 1.13 −2.88 0.01 | 0.19 |
| Na22 | 3.16 | 2.29 2.18 0.02 | 0.20 |
| Cl43 | 3.17 | −0.36 −2.17 −2.29 | 0.22 |
| Ag63 | 3.32 | −2.57 −1.93 −0.83 | 0.13 |
| Cl56 | 3.71 | 1.08 2.52 −2.50 | 0.10 |
| Cu60 | 4.01 | −1.72 3.47 −1.03 | 0.24 |
| Na21 | 4.07 | 3.11 −0.82 2.50 | 0.17 |

These pairs are much closer than any of their kind in the perfect crystal: Cu–Ag at 2.60 Å, Li–Ag at 2.89 Å, Na–Ag at 3.09 Å and Na–Ag at 3.16 Å.

VASP's levels round the last filled one were these, in eV.

```
 k-point     1 :       0.2300    0.2700   -0.3750
  band No.  band energies     occupation
    179       2.3599      2.00000
    180       2.4366      2.00000
    181       2.4631      2.00000
    182       2.6522      2.00000
    183       2.7571      2.00000
    184       2.7811      2.00000
    185       5.1192      0.00000
    186       5.8539      0.00000
    187       6.2777      0.00000
    188       6.7172      0.00000
    189       6.9651      0.00000
    190       7.1183      0.00000
```

The mean potential at the atoms differs from the perfect cell's so that −0.180 eV is added to each, and the perfect cell's highest filled level, 2.663 eV, is taken away. The shares are from VASP's projections on the atoms.

| Band | Level (eV) | Filling | Atoms spanned | Largest shares |
|---|---|---|---|---|
| 184 | −0.06 | 1.00 | 2.7 | Cu60 50%, Cu61 35%, Cl35 4% |
| 185 | 2.28 | 0.00 | 9 | Ag65 26%, Ag63 12%, Cl38 8% |

VASP's potentials at the atoms were these, in eV.

```
       1 -28.9507       2 -28.9025       3 -28.8219       4 -28.8964       5 -29.1844
       6 -29.0094       7 -28.8092       8 -29.1133       9 -29.2372      10 -29.0262
      11 -28.8926      12 -28.9705      13 -28.8912      14 -28.9565      15 -28.7228
      16 -29.1148      17 -29.2671      18 -29.0710      19 -28.9766      20 -51.0174
      21 -50.9835      22 -51.1298      23 -50.7965      24 -50.5881      25 -96.0133
      26 -95.9577      27 -96.1969      28 -96.0173      29 -96.2589      30 -95.9627
      31 -96.1240      32 -95.9439      33 -96.3026      34 -95.6663      35 -96.4258
      36 -95.9582      37 -96.0298      38 -96.7335      39 -96.0752      40 -95.8752
      41 -96.0198      42 -96.7269      43 -96.2124      44 -96.1836      45 -96.4017
      46 -96.0837      47 -96.2647      48 -96.3711      49 -96.0703      50 -96.1228
      51 -95.9060      52 -96.5933      53 -95.9278      54 -95.9384      55 -95.9507
      56 -95.8319      57 -13.8420      58 -13.6945      59 -71.9677      60 -71.9553
      61 -71.8313      62 -72.5620      63 -80.0490      64 -79.7504      65 -80.7606
```

The point-charge model gives +0.138 eV for the images. Beyond 4.89 Å the 41 far atoms' potentials differ from the model's by −0.192 V, with a scatter of 0.045 V. So E_corr = 0.138 − (+1)(−0.192) = +0.330 eV.

E_defect − E_perfect = −478.6360 − (−455.8332) = −22.803 eV.

With the second sampling of k the same atoms gave this.

```
   1 F= -.47863530E+03 E0= -.47863530E+03  d E =-.200217E-11
```

There the difference is −478.6353 − (−455.8319) = −22.803 eV. The error bar is √(0.001² + 0.045² + 0.001²), which is rounded to 0.05 eV.

Against the pure elements, with E_F = 0, E_f = −22.803 + (0.330) − (−21.045) + (+1)(1.530) = 0.10 ± 0.05 eV. It becomes 0.10 − (−0.02) = 0.12 eV when fixed by the rival phases.

##### Charge 0

VASP printed this energy after each step of the relaxation, in eV, and then these last iterations.

```
   1 F= -.47357672E+03 E0= -.47357672E+03  d E =-.142068E-32  mag=     1.0000
   1 F= -.47388074E+03 E0= -.47388074E+03  d E =-.473881E+03  mag=     1.0000
   2 F= -.47404635E+03 E0= -.47404635E+03  d E =-.474046E+03  mag=     1.0000
   3 F= -.47411782E+03 E0= -.47411782E+03  d E =-.474118E+03  mag=     1.0000
   4 F= -.47415581E+03 E0= -.47415581E+03  d E =-.474156E+03  mag=     1.0000
   5 F= -.47416923E+03 E0= -.47416923E+03  d E =-.474169E+03  mag=     1.0000
   6 F= -.47420948E+03 E0= -.47420948E+03  d E =-.474209E+03  mag=     1.0000
   7 F= -.47421886E+03 E0= -.47421886E+03  d E =-.474219E+03  mag=     1.0000
   8 F= -.47422835E+03 E0= -.47422835E+03  d E =-.474228E+03  mag=     1.0000
   9 F= -.47423282E+03 E0= -.47423282E+03  d E =-.474233E+03  mag=     1.0000
  10 F= -.47423531E+03 E0= -.47423531E+03  d E =-.474235E+03  mag=     1.0000
  11 F= -.47423741E+03 E0= -.47423741E+03  d E =-.474237E+03  mag=     1.0000
   1 F= -.47423845E+03 E0= -.47423845E+03  d E =-.205434E-37  mag=     1.0000

       N       E                     dE             d eps       ncg     rms          rms(c)
...
DAV:   3    -0.474238386217E+03    0.24294E-01   -0.85307E-02  1160   0.993E-01    0.391E-01
DAV:   4    -0.474238953101E+03   -0.56688E-03   -0.35044E-02  1120   0.756E-01    0.388E-01
DAV:   5    -0.474238981769E+03   -0.28668E-04   -0.50720E-03  1104   0.547E-01    0.298E-01
DAV:   6    -0.474238738321E+03    0.24345E-03   -0.44561E-04   592   0.128E-01    0.168E-01
DAV:   7    -0.474238483259E+03    0.25506E-03   -0.17885E-03  1040   0.148E-01    0.100E-01
DAV:   8    -0.474238446374E+03    0.36885E-04   -0.27534E-04   520   0.938E-02
   1 F= -.47423845E+03 E0= -.47423845E+03  d E =-.205434E-37  mag=     1.0000

  free  energy   TOTEN  =      -474.23844637 eV
  energy  without entropy=     -474.23844637  energy(sigma->0) =     -474.23844637
```

It has 1 electron more than the nominal charges would give. It started from PET-MAD's structure, with the bonds round one or two ions bent to hold the extra charge, slightly shaken. In 13 steps F fell by 0.66 eV, E0 ended at −474.2385 eV, and the largest force ended at 0.028 eV/Å. The cell's moment is 1.00 μB. The relaxation and the second sampling of k took 11 min of wall time on 16 CPU cores.

Its atoms are Li 1 to 19, Na 20 to 24, Cl 25 to 56, K 57 to 58, Cu 59 to 62 and Ag 63 to 65. These are the relaxed atoms nearest to the defect, and any others that moved far or hold much spin, with the moments that VASP found in their spheres.

| Atom | From the defect (Å) | Offset x, y, z (Å) | Moved (Å) | Moment (μB) |
|---|---|---|---|---|
| Ag65 (the defect's) | 0.00 | 0.00 0.00 0.00 |  | 0.17 |
| Cu62 | 2.54 | −0.37 0.32 2.49 | 0.38 | 0.07 |
| Cl52 | 2.54 | −1.32 1.71 −1.33 | 0.58 | 0.05 |
| Cl42 | 2.67 | 2.66 −0.18 −0.17 | 0.12 | 0.02 |
| Ag63 | 2.70 | −2.09 −1.59 −0.64 | 0.12 | 0.13 |
| Li1 | 2.89 | 0.65 0.58 −2.75 | 0.31 | 0.00 |
| Na20 | 2.90 | 1.35 −2.56 0.08 | 0.16 | 0.01 |
| Cl38 | 3.05 | −0.88 −1.91 2.21 | 0.83 | 0.08 |
| Cl33 | 3.14 | 0.41 2.46 1.91 | 0.27 | 0.02 |
| Cl43 | 3.26 | 0.06 −2.08 −2.51 | 0.17 | 0.04 |
| Na22 | 3.54 | 2.57 2.44 0.02 | 0.12 | 0.00 |
| K57 | 3.71 | −3.38 1.31 0.81 | 0.11 | 0.01 |
| Cl56 | 4.12 | 1.50 2.90 −2.51 | 0.05 | 0.00 |
| Na21 | 4.26 | 3.40 −0.56 2.50 | 0.09 | 0.00 |
| Cu60 | 4.29 | −1.33 3.96 −0.99 | 0.42 | 0.01 |
| K58 | 5.22 | −1.86 −4.63 1.53 | 0.32 | 0.01 |

These pairs are much closer than any of their kind in the perfect crystal: Cu–Ag at 2.54 Å, Ag–Ag at 2.70 Å, Li–Ag at 2.89 Å and Na–Ag at 2.90 Å.

VASP's levels round the last filled one were these, in eV.

```
 spin component 1
 k-point     1 :       0.2300    0.2700   -0.3750
  band No.  band energies     occupation
    180       2.3787      1.00000
    181       2.4278      1.00000
    182       2.6497      1.00000
    183       2.6922      1.00000
    184       2.7157      1.00000
    185       3.8592      1.00000
    186       5.5978      0.00000
    187       6.1630      0.00000
    188       6.4619      0.00000
    189       6.8824      0.00000
    190       7.0019      0.00000
    191       7.2071      0.00000
 spin component 2
 k-point     1 :       0.2300    0.2700   -0.3750
  band No.  band energies     occupation
    179       2.3511      1.00000
    180       2.3842      1.00000
    181       2.4354      1.00000
    182       2.6773      1.00000
    183       2.7037      1.00000
    184       2.7191      1.00000
    185       4.3726      0.00000
    186       5.7723      0.00000
    187       6.2022      0.00000
    188       6.6188      0.00000
    189       6.9596      0.00000
    190       7.0856      0.00000
```

The mean potential at the atoms differs from the perfect cell's so that −0.172 eV is added to each, and the perfect cell's highest filled level, 2.663 eV, is taken away. The shares are from VASP's projections on the atoms.

| Spin | Band | Level (eV) | Filling | Atoms spanned | Largest shares |
|---|---|---|---|---|---|
| up | 185 | 1.02 | 1.00 | 7.4 | Ag65 25%, Ag63 20%, Cu62 11% |
| up | 186 | 2.76 | 0.00 | 7.8 | Ag63 26%, Ag65 18%, Cu62 13% |
| down | 184 | −0.12 | 1.00 | 1.6 | Cu61 79%, Cu59 5%, Cu60 4% |
| down | 185 | 1.54 | 0.00 | 7.1 | Ag65 27%, Ag63 20%, Cu62 11% |

E_defect − E_perfect = −474.2385 − (−455.8332) = −18.405 eV.

With the second sampling of k the same atoms gave this.

```
   1 F= -.47423023E+03 E0= -.47423023E+03  d E =-.258487E-17  mag=     1.0000
```

There the difference is −474.2302 − (−455.8319) = −18.398 eV. The error bar is √(0.007² + 0.002²), which is rounded to 0.01 eV.

Against the pure elements, with E_F = 0, E_f = −18.405 − (−21.045) = 2.64 ± 0.01 eV. It becomes 2.64 − (−0.02) = 2.66 eV when fixed by the rival phases.

##### Charge −1

VASP printed this energy after each step of the relaxation, in eV, and then these last iterations.

```
   1 F= -.46795734E+03 E0= -.46795734E+03  d E =-.259378E-35
   1 F= -.46906347E+03 E0= -.46906347E+03  d E =-.469063E+03
   2 F= -.46972698E+03 E0= -.46972698E+03  d E =-.469727E+03
   3 F= -.46989630E+03 E0= -.46989630E+03  d E =-.469896E+03
   4 F= -.47001404E+03 E0= -.47001404E+03  d E =-.470014E+03
   5 F= -.47008338E+03 E0= -.47008338E+03  d E =-.470083E+03
   6 F= -.47012775E+03 E0= -.47012775E+03  d E =-.470128E+03
   7 F= -.47015145E+03 E0= -.47015145E+03  d E =-.470151E+03
   8 F= -.47016583E+03 E0= -.47016583E+03  d E =-.470166E+03
   9 F= -.47017530E+03 E0= -.47017530E+03  d E =-.470175E+03
  10 F= -.47018644E+03 E0= -.47018644E+03  d E =-.470186E+03
  11 F= -.47019318E+03 E0= -.47019318E+03  d E =-.470193E+03
  12 F= -.47020065E+03 E0= -.47020065E+03  d E =-.470201E+03
  13 F= -.47020760E+03 E0= -.47020760E+03  d E =-.470208E+03
  14 F= -.47021326E+03 E0= -.47021326E+03  d E =-.470213E+03
  15 F= -.47022865E+03 E0= -.47022865E+03  d E =-.470229E+03
  16 F= -.47025599E+03 E0= -.47025599E+03  d E =-.470256E+03
  17 F= -.47027171E+03 E0= -.47027171E+03  d E =-.470272E+03
  18 F= -.47026085E+03 E0= -.47026085E+03  d E =-.470261E+03
  19 F= -.47032173E+03 E0= -.47032173E+03  d E =-.470322E+03
  20 F= -.47033816E+03 E0= -.47033816E+03  d E =-.470338E+03
  21 F= -.47035927E+03 E0= -.47035927E+03  d E =-.470359E+03
  22 F= -.47037477E+03 E0= -.47037477E+03  d E =-.470375E+03
  23 F= -.47038932E+03 E0= -.47038932E+03  d E =-.470389E+03
  24 F= -.47039971E+03 E0= -.47039971E+03  d E =-.470400E+03
  25 F= -.47040868E+03 E0= -.47040868E+03  d E =-.470409E+03
  26 F= -.47041783E+03 E0= -.47041783E+03  d E =-.470418E+03
  27 F= -.47042690E+03 E0= -.47042690E+03  d E =-.470427E+03
  28 F= -.47043603E+03 E0= -.47043603E+03  d E =-.470436E+03
  29 F= -.47045284E+03 E0= -.47045284E+03  d E =-.470453E+03
  30 F= -.47046274E+03 E0= -.47046274E+03  d E =-.470463E+03
  31 F= -.47047159E+03 E0= -.47047159E+03  d E =-.470472E+03
  32 F= -.47047764E+03 E0= -.47047764E+03  d E =-.470478E+03
  33 F= -.47047844E+03 E0= -.47047844E+03  d E =-.470478E+03
  34 F= -.47048664E+03 E0= -.47048664E+03  d E =-.470487E+03
  35 F= -.47049141E+03 E0= -.47049141E+03  d E =-.470491E+03
  36 F= -.47049476E+03 E0= -.47049476E+03  d E =-.470495E+03
  37 F= -.47049701E+03 E0= -.47049701E+03  d E =-.470497E+03
  38 F= -.47050313E+03 E0= -.47050313E+03  d E =-.470503E+03
  39 F= -.47050903E+03 E0= -.47050903E+03  d E =-.470509E+03
  40 F= -.47051233E+03 E0= -.47051233E+03  d E =-.470512E+03
  41 F= -.47051501E+03 E0= -.47051501E+03  d E =-.470515E+03
  42 F= -.47051691E+03 E0= -.47051691E+03  d E =-.470517E+03
  43 F= -.47049707E+03 E0= -.47049707E+03  d E =-.470497E+03
  44 F= -.47052160E+03 E0= -.47052160E+03  d E =-.470522E+03
  45 F= -.47052101E+03 E0= -.47052101E+03  d E =-.470521E+03
   1 F= -.47052295E+03 E0= -.47052295E+03  d E =-.124634E-31
   1 F= -.47050770E+03 E0= -.47050770E+03  d E =-.164144E-38
   1 F= -.47052476E+03 E0= -.47052476E+03  d E =-.190895E-33
   1 F= -.47052077E+03 E0= -.47052077E+03  d E =-.579946E-30

       N       E                     dE             d eps       ncg     rms          rms(c)
...
DAV:   5    -0.470542070663E+03   -0.72815E-02   -0.28112E-01   576   0.322E+00    0.201E+00
DAV:   6    -0.470532728071E+03    0.93426E-02   -0.27097E-02   592   0.114E+00    0.109E+00
DAV:   7    -0.470521458043E+03    0.11270E-01   -0.56509E-02   560   0.991E-01    0.414E-01
DAV:   8    -0.470521351413E+03    0.10663E-03   -0.10837E-02   536   0.716E-01    0.447E-01
DAV:   9    -0.470520834447E+03    0.51697E-03   -0.32070E-03   560   0.237E-01    0.254E-01
DAV:  10    -0.470520774550E+03    0.59897E-04   -0.49252E-04   328   0.103E-01
   1 F= -.47052077E+03 E0= -.47052077E+03  d E =-.579946E-30

  free  energy   TOTEN  =      -470.52077455 eV
  energy  without entropy=     -470.52077455  energy(sigma->0) =     -470.52077455
```

It has 2 electrons more than the nominal charges would give. It started from PET-MAD's structure, slightly shaken. In 50 steps F fell by 2.56 eV, E0 ended at −470.5208 eV, and the largest force ended at 0.069 eV/Å. Its electrons are even in number, and this run had no unpaired spins. The relaxation and the second sampling of k took 48 min of wall time on 16 CPU cores.

Its atoms are Li 1 to 19, Na 20 to 24, Cl 25 to 56, K 57 to 58, Cu 59 to 62 and Ag 63 to 65. These are the relaxed atoms nearest to the defect, and any others that moved far.

| Atom | From the defect (Å) | Offset x, y, z (Å) | Moved (Å) |
|---|---|---|---|
| Ag65 (the defect's) | 0.00 | 0.00 0.00 0.00 |  |
| Cu62 | 2.46 | −1.84 −1.12 1.19 | 1.93 |
| Cl33 | 2.59 | 0.47 2.09 1.46 | 0.29 |
| Ag63 | 2.70 | −1.74 −1.64 −1.26 | 0.73 |
| Cl42 | 2.71 | 2.56 −0.59 −0.66 | 0.22 |
| Cl52 | 2.79 | −1.48 1.39 −1.92 | 0.75 |
| Na20 | 3.01 | 0.90 −2.86 −0.26 | 0.48 |
| Li1 | 3.10 | 0.39 0.09 −3.08 | 0.17 |
| Na22 | 3.27 | 2.49 2.04 −0.53 | 0.23 |
| Cl27 | 3.72 | 1.08 −0.47 3.53 | 0.13 |
| Cl38 | 3.77 | −1.04 −3.08 1.90 | 1.43 |
| K57 | 3.79 | −3.67 0.94 0.13 | 0.19 |
| Cl29 | 3.81 | −2.42 0.41 2.92 | 0.15 |
| Na21 | 3.96 | 3.26 −1.05 1.98 | 0.15 |
| Cu60 | 4.29 | −1.49 3.64 −1.71 | 0.64 |
| Cu59 | 4.76 | 3.93 −1.23 −2.39 | 0.45 |
| K58 | 4.89 | 0.27 4.83 0.72 | 0.67 |
| Na23 | 4.91 | 0.51 −3.06 3.80 | 0.41 |
| Li16 | 5.09 | −3.17 −2.52 3.09 | 0.46 |
| Cl39 | 5.74 | −3.01 −4.48 −1.95 | 0.45 |
| Cl50 | 5.89 | −2.56 3.64 −3.86 | 0.36 |

These pairs are much closer than any of their kind in the perfect crystal: Cu–Ag at 2.46 Å, Ag–Cu at 2.50 Å, Ag–Ag at 2.70 Å and Cu–Li at 2.71 Å.

VASP's levels round the last filled one were these, in eV.

```
 k-point     1 :       0.2300    0.2700   -0.3750
  band No.  band energies     occupation
    180       2.3849      2.00000
    181       2.4356      2.00000
    182       2.5916      2.00000
    183       2.6437      2.00000
    184       2.6656      2.00000
    185       3.2648      2.00000
    186       5.7095      0.00000
    187       6.0949      0.00000
    188       6.3035      0.00000
    189       6.8828      0.00000
    190       6.9290      0.00000
    191       7.1141      0.00000
```

The mean potential at the atoms differs from the perfect cell's so that −0.162 eV is added to each, and the perfect cell's highest filled level, 2.663 eV, is taken away. The shares are from VASP's projections on the atoms.

| Band | Level (eV) | Filling | Atoms spanned | Largest shares |
|---|---|---|---|---|
| 185 | 0.44 | 1.00 | 6.8 | Cu62 29%, Ag63 15%, Ag65 14% |
| 186 | 2.88 | 0.00 | 11.7 | Ag65 19%, Ag63 16%, Ag64 10% |

VASP's potentials at the atoms were these, in eV.

```
       1 -29.4249       2 -28.9653       3 -28.8043       4 -29.0459       5 -29.4058
       6 -29.0718       7 -29.0342       8 -29.0631       9 -29.2562      10 -29.2308
      11 -29.0843      12 -28.9873      13 -29.0128      14 -29.0811      15 -28.9649
      16 -28.8867      17 -29.4405      18 -29.2140      19 -28.8979      20 -51.1294
      21 -51.0384      22 -51.2646      23 -50.6486      24 -50.7861      25 -96.1773
      26 -96.1281      27 -95.7212      28 -96.0945      29 -96.2397      30 -96.0134
      31 -96.2804      32 -96.1026      33 -95.8642      34 -95.8721      35 -96.3896
      36 -96.1595      37 -96.1711      38 -95.7234      39 -96.1234      40 -95.8260
      41 -96.4020      42 -96.4803      43 -96.1000      44 -96.3720      45 -96.3912
      46 -95.8983      47 -96.2990      48 -96.1492      49 -96.1558      50 -96.1660
      51 -96.0752      52 -95.9745      53 -96.1363      54 -96.0519      55 -96.0344
      56 -95.8771      57 -13.7278      58 -13.4312      59 -72.0231      60 -72.1303
      61 -72.0384      62 -72.0303      63 -79.7335      64 -79.9625      65 -79.8631
```

The point-charge model gives +0.138 eV for the images. Beyond 4.89 Å the 41 far atoms' potentials differ from the model's by −0.194 V, with a scatter of 0.137 V. So E_corr = 0.138 − (−1)(−0.194) = −0.056 eV.

E_defect − E_perfect = −470.5208 − (−455.8332) = −14.688 eV.

With the second sampling of k the same atoms gave this.

```
   1 F= -.47051956E+03 E0= -.47051956E+03  d E =-.445761E-25
```

There the difference is −470.5196 − (−455.8319) = −14.688 eV. The error bar is √(0.000² + 0.137² + 0.006²), which is rounded to 0.14 eV.

Against the pure elements, with E_F = 0, E_f = −14.688 + (−0.056) − (−21.045) + (−1)(1.530) = 4.77 ± 0.14 eV. It becomes 4.77 − (−0.02) = 4.79 eV when fixed by the rival phases.

##### Its transition levels

Its lowest states cross where E_F = (4.77 − (0.10))/2 = 2.33 eV, from +1 to −1.

#### The Ag-on-K antisite, on site K1

##### Charge 0

VASP printed this energy after each step of the relaxation, in eV, and then these last iterations.

```
   1 F= -.46792183E+03 E0= -.46792183E+03  d E =-.147090E-12
   1 F= -.46794512E+03 E0= -.46794512E+03  d E =-.467945E+03
   2 F= -.46794784E+03 E0= -.46794784E+03  d E =-.467948E+03
   3 F= -.46795743E+03 E0= -.46795743E+03  d E =-.467957E+03
   4 F= -.46796002E+03 E0= -.46796002E+03  d E =-.467960E+03
   5 F= -.46796180E+03 E0= -.46796180E+03  d E =-.467962E+03
   6 F= -.46796316E+03 E0= -.46796316E+03  d E =-.467963E+03
   7 F= -.46796394E+03 E0= -.46796394E+03  d E =-.467964E+03
   1 F= -.46796442E+03 E0= -.46796442E+03  d E =-.296164E-25

       N       E                     dE             d eps       ncg     rms          rms(c)
DAV:   1    -0.467983264466E+03   -0.46798E+03   -0.11314E+00   424   0.228E+00    0.193E+00
DAV:   2    -0.467969790189E+03    0.13474E-01   -0.63789E-02   540   0.957E-01    0.612E-01
DAV:   3    -0.467964030730E+03    0.57595E-02   -0.23167E-02   544   0.530E-01    0.180E-01
DAV:   4    -0.467964402125E+03   -0.37139E-03   -0.79688E-03   552   0.375E-01    0.202E-01
DAV:   5    -0.467964420302E+03   -0.18176E-04   -0.57153E-04   304   0.233E-01
   1 F= -.46796442E+03 E0= -.46796442E+03  d E =-.296164E-25

  free  energy   TOTEN  =      -467.96442030 eV
  energy  without entropy=     -467.96442030  energy(sigma->0) =     -467.96442030
```

At this charge every ion could keep its nominal one. It started from PET-MAD's structure, slightly shaken. In 9 steps F fell by 0.04 eV, E0 ended at −467.9644 eV, and the largest force ended at 0.019 eV/Å. Its electrons are even in number, and this run had no unpaired spins. The relaxation and the second sampling of k took 4 min of wall time on 16 CPU cores.

Its atoms are Li 1 to 19, Na 20 to 24, Cl 25 to 56, K 57, Cu 58 to 61 and Ag 62 to 64. These are the relaxed atoms nearest to the defect, and any others that moved far.

| Atom | From the defect (Å) | Offset x, y, z (Å) | Moved (Å) |
|---|---|---|---|
| Ag63 (the defect's) | 0.00 | 0.00 0.00 0.00 | 0.18 |
| Cl52 | 2.73 | 2.10 0.09 −1.73 | 0.15 |
| Cl46 | 2.74 | −1.36 0.81 −2.23 | 0.32 |
| Cl29 | 2.74 | 0.98 −0.15 2.56 | 0.23 |
| Cl48 | 2.89 | −0.76 −2.76 0.37 | 0.12 |
| Cl31 | 2.95 | −2.30 0.80 1.66 | 0.25 |
| Cl35 | 3.12 | 0.78 3.02 0.10 | 0.09 |
| Ag62 | 3.18 | 1.16 −2.55 −1.50 | 0.23 |
| Cu61 | 3.35 | 3.03 −0.58 1.31 | 0.17 |
| Cu59 | 3.71 | 2.14 2.46 −1.78 | 0.11 |
| Cu58 | 3.75 | −2.24 −1.50 −2.61 | 0.07 |
| Na21 | 3.84 | −3.08 −1.70 1.54 | 0.07 |
| Li2 | 3.84 | 0.54 0.22 −3.80 | 0.04 |
| Li16 | 3.86 | 0.25 −2.74 2.70 | 0.07 |

These pairs are much closer than any of their kind in the perfect crystal: Ag–Ag at 3.18 Å.

VASP's levels round the last filled one were these, in eV.

```
 k-point     1 :       0.2300    0.2700   -0.3750
  band No.  band energies     occupation
    176       2.3704      2.00000
    177       2.4295      2.00000
    178       2.5749      2.00000
    179       2.6738      2.00000
    180       2.7922      2.00000
    181       2.8371      2.00000
    182       5.1782      0.00000
    183       6.0500      0.00000
    184       6.2741      0.00000
    185       6.7431      0.00000
    186       6.9348      0.00000
    187       7.1314      0.00000
```

The mean potential at the atoms differs from the perfect cell's so that −0.104 eV is added to each, and the perfect cell's highest filled level, 2.663 eV, is taken away. The shares are from VASP's projections on the atoms.

| Band | Level (eV) | Filling | Atoms spanned | Largest shares |
|---|---|---|---|---|
| 181 | 0.07 | 1.00 | 1.6 | Cu59 78%, Cu58 4%, Cl35 3% |
| 182 | 2.41 | 0.00 | 7.1 | Ag63 32%, Ag62 16%, Cl52 7% |

E_defect − E_perfect = −467.9644 − (−455.8332) = −12.131 eV.

With the second sampling of k the same atoms gave this.

```
   1 F= -.46793920E+03 E0= -.46793920E+03  d E =-.142918E-29
```

There the difference is −467.9392 − (−455.8319) = −12.107 eV. The error bar is √(0.024² + 0.000²), which is rounded to 0.03 eV.

Against the pure elements, with E_F = 0, E_f = −12.131 + (−5.709) − (−21.045) = 3.20 ± 0.03 eV. It becomes 3.20 + (−3.25) − (−0.02) = −0.03 eV when fixed by the rival phases.

##### Charge −1

VASP printed this energy after each step of the relaxation, in eV, and then these last iterations.

```
   1 F= -.46272533E+03 E0= -.46272533E+03  d E =-.171403E-12  mag=     1.0000
   1 F= -.46295626E+03 E0= -.46295626E+03  d E =-.462956E+03  mag=     1.0000
   2 F= -.46318977E+03 E0= -.46318977E+03  d E =-.463190E+03  mag=     1.0002
   3 F= -.46316619E+03 E0= -.46316619E+03  d E =-.463166E+03  mag=     1.0000
   4 F= -.46328219E+03 E0= -.46328219E+03  d E =-.463282E+03  mag=     1.0000
   5 F= -.46331794E+03 E0= -.46331794E+03  d E =-.463318E+03  mag=     1.0001
   6 F= -.46336997E+03 E0= -.46336997E+03  d E =-.463370E+03  mag=     1.0000
   7 F= -.46339897E+03 E0= -.46339897E+03  d E =-.463399E+03  mag=     1.0000
   8 F= -.46347825E+03 E0= -.46347825E+03  d E =-.463478E+03  mag=     1.0000
   9 F= -.46350773E+03 E0= -.46350773E+03  d E =-.463508E+03  mag=     1.0000
  10 F= -.46356922E+03 E0= -.46356922E+03  d E =-.463569E+03  mag=     1.0000
  11 F= -.46366106E+03 E0= -.46366106E+03  d E =-.463661E+03  mag=     1.0000
  12 F= -.46370000E+03 E0= -.46370000E+03  d E =-.463700E+03  mag=     1.0000
  13 F= -.46375772E+03 E0= -.46375772E+03  d E =-.463758E+03  mag=     1.0000
  14 F= -.46380668E+03 E0= -.46380668E+03  d E =-.463807E+03  mag=     1.0000
  15 F= -.46381699E+03 E0= -.46381699E+03  d E =-.463817E+03  mag=     1.0000
  16 F= -.46386402E+03 E0= -.46386402E+03  d E =-.463864E+03  mag=     1.0000
  17 F= -.46388504E+03 E0= -.46388504E+03  d E =-.463885E+03  mag=     1.0000
  18 F= -.46390691E+03 E0= -.46390691E+03  d E =-.463907E+03  mag=     1.0000
  19 F= -.46392403E+03 E0= -.46392403E+03  d E =-.463924E+03  mag=     1.0000
  20 F= -.46393776E+03 E0= -.46393776E+03  d E =-.463938E+03  mag=     1.0000
  21 F= -.46394681E+03 E0= -.46394681E+03  d E =-.463947E+03  mag=     1.0000
  22 F= -.46395419E+03 E0= -.46395419E+03  d E =-.463954E+03  mag=     1.0000
  23 F= -.46396425E+03 E0= -.46396425E+03  d E =-.463964E+03  mag=     1.0000
  24 F= -.46396822E+03 E0= -.46396822E+03  d E =-.463968E+03  mag=     1.0000
  25 F= -.46397253E+03 E0= -.46397253E+03  d E =-.463973E+03  mag=     1.0000
  26 F= -.46397488E+03 E0= -.46397488E+03  d E =-.463975E+03  mag=     1.0000
  27 F= -.46397707E+03 E0= -.46397707E+03  d E =-.463977E+03  mag=     1.0000
  28 F= -.46397808E+03 E0= -.46397808E+03  d E =-.463978E+03  mag=     1.0000
  29 F= -.46398009E+03 E0= -.46398009E+03  d E =-.463980E+03  mag=     1.0000
   1 F= -.46398099E+03 E0= -.46398099E+03  d E =-.127718E-28  mag=     1.0000

       N       E                     dE             d eps       ncg     rms          rms(c)
...
DAV:   3    -0.463979561830E+03    0.19563E-01   -0.10129E-01  1144   0.119E+00    0.448E-01
DAV:   4    -0.463981223307E+03   -0.16615E-02   -0.34818E-02  1120   0.995E-01    0.406E-01
DAV:   5    -0.463981305937E+03   -0.82629E-04   -0.56707E-03  1096   0.655E-01    0.284E-01
DAV:   6    -0.463981142749E+03    0.16319E-03   -0.71354E-04   560   0.244E-01    0.142E-01
DAV:   7    -0.463981011014E+03    0.13173E-03   -0.15128E-03   992   0.245E-01    0.629E-02
DAV:   8    -0.463980987550E+03    0.23464E-04   -0.21869E-04   536   0.128E-01
   1 F= -.46398099E+03 E0= -.46398099E+03  d E =-.127718E-28  mag=     1.0000

  free  energy   TOTEN  =      -463.98098755 eV
  energy  without entropy=     -463.98098755  energy(sigma->0) =     -463.98098755
```

It has 1 electron more than the nominal charges would give. It started from the perfect crystal's positions, with the bonds round one or two ions bent to hold the extra charge, slightly shaken. In 31 steps F fell by 1.26 eV, E0 ended at −463.9810 eV, and the largest force ended at 0.030 eV/Å. The cell's moment is 1.00 μB. The relaxation and the second sampling of k took 65 min of wall time on 16 CPU cores.

Its atoms are Li 1 to 19, Na 20 to 24, Cl 25 to 56, K 57, Cu 58 to 61 and Ag 62 to 64. These are the relaxed atoms nearest to the defect, and any others that moved far or hold much spin, with the moments that VASP found in their spheres.

| Atom | From the defect (Å) | Offset x, y, z (Å) | Moved (Å) | Moment (μB) |
|---|---|---|---|---|
| Ag63 (the defect's) | 0.00 | 0.00 0.00 0.00 | 0.30 | 0.13 |
| Cu58 | 2.66 | −1.12 −1.46 −1.92 | 1.03 | 0.10 |
| Cu61 | 2.67 | 2.56 −0.45 0.58 | 1.35 | 0.11 |
| Cl31 | 2.72 | −1.96 0.68 1.76 | 0.13 | 0.01 |
| Ag62 | 2.75 | 1.29 −2.14 −1.15 | 0.92 | 0.11 |
| Cl46 | 2.92 | −1.10 0.85 −2.56 | 0.12 | 0.04 |
| Cl35 | 2.93 | 1.08 2.72 0.10 | 0.24 | 0.01 |
| Cl29 | 3.08 | 1.50 −0.32 2.67 | 0.13 | 0.03 |
| Cl48 | 3.40 | −0.40 −3.32 0.59 | 0.41 | 0.06 |
| Cl52 | 3.44 | 3.04 0.16 −1.61 | 0.56 | 0.06 |
| Na21 | 3.60 | −2.62 −1.88 1.59 | 0.04 | 0.00 |
| Ag64 | 3.75 | −1.37 3.13 1.54 | 0.10 | 0.00 |
| Cl42 | 3.76 | −3.28 −1.49 −1.06 | 0.14 | 0.01 |
| Na22 | 3.91 | −3.67 1.11 −0.78 | 0.15 | 0.00 |

These pairs are much closer than any of their kind in the perfect crystal: Cu–Ag at 2.63 Å, Cu–Ag at 2.66 Å, Ag–Cu at 2.67 Å and Ag–Cu at 2.73 Å.

VASP's levels round the last filled one were these, in eV.

```
 spin component 1
 k-point     1 :       0.2300    0.2700   -0.3750
  band No.  band energies     occupation
    177       2.2174      1.00000
    178       2.2491      1.00000
    179       2.3286      1.00000
    180       2.4892      1.00000
    181       2.6119      1.00000
    182       3.5464      1.00000
    183       5.6791      0.00000
    184       6.0305      0.00000
    185       6.1401      0.00000
    186       6.8059      0.00000
    187       7.1880      0.00000
    188       7.2323      0.00000
 spin component 2
 k-point     1 :       0.2300    0.2700   -0.3750
  band No.  band energies     occupation
    176       2.2286      1.00000
    177       2.2889      1.00000
    178       2.3305      1.00000
    179       2.3850      1.00000
    180       2.5043      1.00000
    181       2.6212      1.00000
    182       3.9556      0.00000
    183       5.7987      0.00000
    184       6.1391      0.00000
    185       6.2187      0.00000
    186       6.8491      0.00000
    187       7.2305      0.00000
```

The mean potential at the atoms differs from the perfect cell's so that −0.088 eV is added to each, and the perfect cell's highest filled level, 2.663 eV, is taken away. The shares are from VASP's projections on the atoms.

| Spin | Band | Level (eV) | Filling | Atoms spanned | Largest shares |
|---|---|---|---|---|---|
| up | 182 | 0.80 | 1.00 | 8.6 | Ag63 18%, Ag62 16%, Cu58 15% |
| up | 183 | 2.93 | 0.00 | 10.3 | Ag62 18%, Ag63 18%, Cu58 10% |
| down | 181 | −0.13 | 1.00 | 1.7 | Cu59 76%, Cu60 8%, Cl35 3% |
| down | 182 | 1.21 | 0.00 | 8.3 | Ag63 19%, Ag62 16%, Cu61 16% |

VASP's potentials at the atoms were these, in eV.

```
       1 -29.2599       2 -29.3557       3 -28.8711       4 -29.0082       5 -29.3335
       6 -29.1579       7 -29.0971       8 -29.2307       9 -29.3541      10 -29.1867
      11 -29.1922      12 -29.2480      13 -29.0401      14 -29.1616      15 -29.0012
      16 -29.3568      17 -29.2863      18 -29.3508      19 -29.0236      20 -51.0218
      21 -51.1252      22 -51.2733      23 -50.9617      24 -50.7668      25 -96.1839
      26 -96.0850      27 -95.6759      28 -96.0904      29 -96.3664      30 -96.0934
      31 -96.4276      32 -96.0856      33 -95.8392      34 -95.7938      35 -96.6007
      36 -96.1171      37 -96.1303      38 -96.1058      39 -96.0884      40 -96.0090
      41 -96.1917      42 -96.1439      43 -95.9850      44 -96.2565      45 -96.4414
      46 -96.2293      47 -95.9552      48 -96.2213      49 -96.1993      50 -96.2674
      51 -96.0970      52 -96.5832      53 -96.0840      54 -96.0987      55 -96.1903
      56 -95.8331      57 -13.8037      58 -72.3487      59 -72.0700      60 -72.1043
      61 -72.5714      62 -80.1581      63 -80.0818      64 -79.9264
```

The point-charge model gives +0.138 eV for the images. Beyond 4.89 Å the 38 far atoms' potentials differ from the model's by −0.165 V, with a scatter of 0.123 V. So E_corr = 0.138 − (−1)(−0.165) = −0.027 eV.

E_defect − E_perfect = −463.9810 − (−455.8332) = −8.148 eV.

With the second sampling of k the same atoms gave this.

```
   1 F= -.46396036E+03 E0= -.46396036E+03  d E =-.111552E-14  mag=     1.0000
```

There the difference is −463.9604 − (−455.8319) = −8.128 eV. The error bar is √(0.019² + 0.123² + 0.001²), which is rounded to 0.13 eV.

Against the pure elements, with E_F = 0, E_f = −8.148 + (−0.027) + (−5.709) − (−21.045) + (−1)(1.530) = 5.63 ± 0.13 eV. It becomes 5.63 + (−3.25) − (−0.02) = 2.40 eV when fixed by the rival phases.

##### Charge −2

VASP printed this energy after each step of the relaxation, in eV, and then these last iterations.

```
   1 F= -.45726119E+03 E0= -.45726119E+03  d E =-.362080E-27
   1 F= -.45789323E+03 E0= -.45789323E+03  d E =-.457893E+03
   2 F= -.45851178E+03 E0= -.45851178E+03  d E =-.458512E+03
   3 F= -.45868521E+03 E0= -.45868521E+03  d E =-.458685E+03
   4 F= -.45884928E+03 E0= -.45884928E+03  d E =-.458849E+03
   5 F= -.45901537E+03 E0= -.45901537E+03  d E =-.459015E+03
   6 F= -.45928930E+03 E0= -.45928930E+03  d E =-.459289E+03
   7 F= -.45947376E+03 E0= -.45947376E+03  d E =-.459474E+03
   8 F= -.45960632E+03 E0= -.45960632E+03  d E =-.459606E+03
   9 F= -.45977716E+03 E0= -.45977716E+03  d E =-.459777E+03
  10 F= -.45987659E+03 E0= -.45987659E+03  d E =-.459877E+03
  11 F= -.46000949E+03 E0= -.46000949E+03  d E =-.460009E+03
  12 F= -.46010988E+03 E0= -.46010988E+03  d E =-.460110E+03
  13 F= -.46017371E+03 E0= -.46017371E+03  d E =-.460174E+03
  14 F= -.46021092E+03 E0= -.46021092E+03  d E =-.460211E+03
  15 F= -.46024808E+03 E0= -.46024808E+03  d E =-.460248E+03
  16 F= -.46026487E+03 E0= -.46026487E+03  d E =-.460265E+03
  17 F= -.46027573E+03 E0= -.46027573E+03  d E =-.460276E+03
  18 F= -.46028688E+03 E0= -.46028688E+03  d E =-.460287E+03
  19 F= -.46029459E+03 E0= -.46029459E+03  d E =-.460295E+03
  20 F= -.46029941E+03 E0= -.46029941E+03  d E =-.460299E+03
  21 F= -.46028618E+03 E0= -.46028618E+03  d E =-.460286E+03
  22 F= -.46031066E+03 E0= -.46031066E+03  d E =-.460311E+03
  23 F= -.46031601E+03 E0= -.46031601E+03  d E =-.460316E+03
  24 F= -.46032446E+03 E0= -.46032446E+03  d E =-.460324E+03
  25 F= -.46034086E+03 E0= -.46034086E+03  d E =-.460341E+03
  26 F= -.46035131E+03 E0= -.46035131E+03  d E =-.460351E+03
  27 F= -.46036662E+03 E0= -.46036662E+03  d E =-.460367E+03
  28 F= -.46037760E+03 E0= -.46037760E+03  d E =-.460378E+03
  29 F= -.46040612E+03 E0= -.46040612E+03  d E =-.460406E+03
  30 F= -.46043498E+03 E0= -.46043498E+03  d E =-.460435E+03
  31 F= -.46044793E+03 E0= -.46044793E+03  d E =-.460448E+03
  32 F= -.46046468E+03 E0= -.46046468E+03  d E =-.460465E+03
  33 F= -.46046804E+03 E0= -.46046804E+03  d E =-.460468E+03
  34 F= -.46047955E+03 E0= -.46047955E+03  d E =-.460480E+03
  35 F= -.46048361E+03 E0= -.46048361E+03  d E =-.460484E+03
  36 F= -.46048982E+03 E0= -.46048982E+03  d E =-.460490E+03
  37 F= -.46048791E+03 E0= -.46048791E+03  d E =-.460488E+03
  38 F= -.46049695E+03 E0= -.46049695E+03  d E =-.460497E+03
  39 F= -.46049958E+03 E0= -.46049958E+03  d E =-.460500E+03
  40 F= -.46050289E+03 E0= -.46050289E+03  d E =-.460503E+03
  41 F= -.46049918E+03 E0= -.46049918E+03  d E =-.460499E+03
  42 F= -.46050883E+03 E0= -.46050883E+03  d E =-.460509E+03
  43 F= -.46050633E+03 E0= -.46050633E+03  d E =-.460506E+03
  44 F= -.46051131E+03 E0= -.46051131E+03  d E =-.460511E+03
  45 F= -.46049946E+03 E0= -.46049946E+03  d E =-.460499E+03
  46 F= -.46051588E+03 E0= -.46051588E+03  d E =-.460516E+03
  47 F= -.46051199E+03 E0= -.46051199E+03  d E =-.460512E+03
  48 F= -.46051752E+03 E0= -.46051752E+03  d E =-.460518E+03
  49 F= -.46047716E+03 E0= -.46047716E+03  d E =-.460477E+03
  50 F= -.46052027E+03 E0= -.46052027E+03  d E =-.460520E+03
   1 F= -.46052150E+03 E0= -.46052150E+03  d E =-.983204E-23

       N       E                     dE             d eps       ncg     rms          rms(c)
DAV:   1    -0.460590035001E+03   -0.46059E+03   -0.31558E+00   448   0.411E+00    0.370E+00
DAV:   2    -0.460540528700E+03    0.49506E-01   -0.21121E-01   508   0.209E+00    0.117E+00
DAV:   3    -0.460520175064E+03    0.20354E-01   -0.87954E-02   544   0.105E+00    0.289E-01
DAV:   4    -0.460521476186E+03   -0.13011E-02   -0.23842E-02   560   0.730E-01    0.386E-01
DAV:   5    -0.460521573085E+03   -0.96899E-04   -0.20412E-03   496   0.468E-01    0.256E-01
DAV:   6    -0.460521495199E+03    0.77886E-04   -0.29877E-04   272   0.142E-01
   1 F= -.46052150E+03 E0= -.46052150E+03  d E =-.983204E-23

  free  energy   TOTEN  =      -460.52149520 eV
  energy  without entropy=     -460.52149520  energy(sigma->0) =     -460.52149520
```

It has 2 electrons more than the nominal charges would give. It started from the perfect crystal's positions, slightly shaken. In 52 steps F fell by 3.26 eV, E0 ended at −460.5215 eV, and the largest force ended at 0.106 eV/Å. Its electrons are even in number, and this run had no unpaired spins. The relaxation and the second sampling of k took 30 min of wall time on 16 CPU cores.

Its atoms are Li 1 to 19, Na 20 to 24, Cl 25 to 56, K 57, Cu 58 to 61 and Ag 62 to 64. These are the relaxed atoms nearest to the defect, and any others that moved far.

| Atom | From the defect (Å) | Offset x, y, z (Å) | Moved (Å) |
|---|---|---|---|
| Ag63 (the defect's) | 0.00 | 0.00 0.00 0.00 | 0.65 |
| Cu58 | 2.50 | −1.67 −0.51 −1.79 | 1.81 |
| Cu61 | 2.57 | 2.40 −0.74 −0.53 | 1.71 |
| Cl29 | 2.65 | 1.34 −0.11 2.28 | 0.16 |
| Ag62 | 2.71 | 0.53 −1.71 −2.04 | 1.47 |
| Cl31 | 2.74 | −2.20 0.85 1.39 | 0.21 |
| Cl35 | 3.00 | 0.75 2.79 −0.81 | 0.47 |
| Na21 | 3.33 | −2.66 −1.77 0.94 | 0.09 |
| Li16 | 3.36 | 0.72 −2.60 2.00 | 0.24 |
| Cl48 | 3.42 | −0.49 −3.39 −0.06 | 0.59 |
| Li18 | 3.60 | −0.73 0.47 3.50 | 0.07 |
| Ag64 | 3.63 | −1.45 3.21 0.87 | 0.10 |
| Cl46 | 3.77 | −1.26 1.04 −3.39 | 0.30 |
| Cl52 | 3.83 | 2.97 0.38 −2.39 | 0.59 |
| Cl42 | 4.24 | −3.77 −1.19 −1.53 | 0.32 |
| Na22 | 4.71 | −4.23 1.42 −1.50 | 0.62 |
| Cl45 | 5.07 | 0.22 −2.32 −4.51 | 0.31 |
| Cu60 | 5.18 | 1.12 4.97 −0.93 | 0.41 |

These pairs are much closer than any of their kind in the perfect crystal: Cu–Ag at 2.50 Å, Cu–Ag at 2.52 Å, Ag–Cu at 2.57 Å and Ag–Cu at 2.59 Å.

VASP's levels round the last filled one were these, in eV.

```
 k-point     1 :       0.2300    0.2700   -0.3750
  band No.  band energies     occupation
    177       2.1991      2.00000
    178       2.2938      2.00000
    179       2.3644      2.00000
    180       2.4580      2.00000
    181       2.5017      2.00000
    182       3.2923      2.00000
    183       5.5459      0.00000
    184       5.6941      0.00000
    185       6.1101      0.00000
    186       6.7284      0.00000
    187       6.9962      0.00000
    188       7.1999      0.00000
```

The mean potential at the atoms differs from the perfect cell's so that −0.078 eV is added to each, and the perfect cell's highest filled level, 2.663 eV, is taken away. The shares are from VASP's projections on the atoms.

| Band | Level (eV) | Filling | Atoms spanned | Largest shares |
|---|---|---|---|---|
| 182 | 0.55 | 1.00 | 7.9 | Cu61 21%, Cu58 20%, Ag63 13% |
| 183 | 2.81 | 0.00 | 8.2 | Cu61 19%, Cu58 17%, Ag62 16% |

VASP's potentials at the atoms were these, in eV.

```
       1 -29.2780       2 -29.3747       3 -28.7660       4 -29.0788       5 -29.3298
       6 -29.2102       7 -29.1793       8 -29.1110       9 -29.2227      10 -29.2887
      11 -29.1853      12 -29.3345      13 -29.1309      14 -29.1589      15 -29.0037
      16 -29.6137      17 -29.0479      18 -29.2492      19 -28.9809      20 -51.2530
      21 -51.2486      22 -51.3573      23 -51.0104      24 -50.9012      25 -96.2583
      26 -96.0950      27 -95.7137      28 -96.0828      29 -96.2367      30 -96.1251
      31 -96.4005      32 -96.1270      33 -95.6512      34 -95.6542      35 -96.6957
      36 -96.1951      37 -96.2334      38 -96.3110      39 -96.1925      40 -96.0272
      41 -96.1605      42 -96.3678      43 -95.9756      44 -96.2938      45 -96.2231
      46 -96.0347      47 -95.9931      48 -95.9484      49 -96.2507      50 -96.3051
      51 -96.1293      52 -96.5556      53 -96.1860      54 -96.1675      55 -96.2671
      56 -95.8504      57 -13.8146      58 -72.1870      59 -72.2358      60 -72.1780
      61 -72.3098      62 -79.9576      63 -80.0907      64 -80.0432
```

The point-charge model gives +0.553 eV for the images. Beyond 4.89 Å the 40 far atoms' potentials differ from the model's by −0.187 V, with a scatter of 0.153 V. So E_corr = 0.553 − (−2)(−0.187) = +0.179 eV.

E_defect − E_perfect = −460.5215 − (−455.8332) = −4.688 eV.

With the second sampling of k the same atoms gave this.

```
   1 F= -.46048940E+03 E0= -.46048940E+03  d E =-.115182E-25
```

There the difference is −460.4894 − (−455.8319) = −4.658 eV. The error bar is √(0.031² + 0.306² + 0.004²), which is rounded to 0.31 eV.

Against the pure elements, with E_F = 0, E_f = −4.688 + (0.179) + (−5.709) − (−21.045) + (−2)(1.530) = 7.77 ± 0.31 eV. It becomes 7.77 + (−3.25) − (−0.02) = 4.54 eV when fixed by the rival phases.

##### Its transition levels

Its lowest states cross where E_F = (7.77 − (3.20))/2 = 2.28 eV, from 0 to −2.

#### The Ag-on-Na antisite, on site Na1

##### Charge 0

VASP printed this energy after each step of the relaxation, in eV, and then these last iterations.

```
   1 F= -.47062185E+03 E0= -.47062185E+03  d E =-.556148E-22
   1 F= -.47064212E+03 E0= -.47064212E+03  d E =-.470642E+03
   2 F= -.47064477E+03 E0= -.47064477E+03  d E =-.470645E+03
   3 F= -.47064831E+03 E0= -.47064831E+03  d E =-.470648E+03
   4 F= -.47065073E+03 E0= -.47065073E+03  d E =-.470651E+03
   5 F= -.47065300E+03 E0= -.47065300E+03  d E =-.470653E+03
   6 F= -.47065372E+03 E0= -.47065372E+03  d E =-.470654E+03
   7 F= -.47065534E+03 E0= -.47065534E+03  d E =-.470655E+03
   8 F= -.47065708E+03 E0= -.47065708E+03  d E =-.470657E+03
   9 F= -.47065730E+03 E0= -.47065730E+03  d E =-.470657E+03
  10 F= -.47065823E+03 E0= -.47065823E+03  d E =-.470658E+03
  11 F= -.47065932E+03 E0= -.47065932E+03  d E =-.470659E+03
   1 F= -.47065973E+03 E0= -.47065973E+03  d E =-.295193E-12

       N       E                     dE             d eps       ncg     rms          rms(c)
DAV:   1    -0.470668188515E+03   -0.47067E+03   -0.13722E+00   416   0.248E+00    0.134E+00
DAV:   2    -0.470662328157E+03    0.58604E-02   -0.66499E-02   460   0.899E-01    0.524E-01
DAV:   3    -0.470659590243E+03    0.27379E-02   -0.11173E-02   496   0.385E-01    0.239E-01
DAV:   4    -0.470659724641E+03   -0.13440E-03   -0.78959E-03   568   0.340E-01    0.122E-01
DAV:   5    -0.470659781149E+03   -0.56508E-04   -0.15214E-03   480   0.219E-01    0.126E-01
DAV:   6    -0.470659731259E+03    0.49890E-04   -0.13472E-04   232   0.886E-02
   1 F= -.47065973E+03 E0= -.47065973E+03  d E =-.295193E-12

  free  energy   TOTEN  =      -470.65973126 eV
  energy  without entropy=     -470.65973126  energy(sigma->0) =     -470.65973126
```

At this charge every ion could keep its nominal one. It started from PET-MAD's structure, slightly shaken. In 13 steps F fell by 0.04 eV, E0 ended at −470.6597 eV, and the largest force ended at 0.018 eV/Å. Its electrons are even in number, and this run had no unpaired spins. The relaxation and the second sampling of k took 8 min of wall time on 16 CPU cores.

Its atoms are Li 1 to 19, Na 20 to 23, Cl 24 to 55, K 56 to 57, Cu 58 to 61 and Ag 62 to 64. These are the relaxed atoms nearest to the defect, and any others that moved far.

| Atom | From the defect (Å) | Offset x, y, z (Å) | Moved (Å) |
|---|---|---|---|
| Ag62 (the defect's) | 0.00 | 0.00 0.00 0.00 | 0.05 |
| Cl41 | 2.61 | 1.13 2.34 −0.24 | 0.04 |
| Cl36 | 2.63 | −0.68 −2.53 −0.14 | 0.04 |
| Cl37 | 2.73 | −2.01 1.01 1.54 | 0.02 |
| Cl40 | 2.81 | 2.16 −0.74 −1.65 | 0.08 |
| Cu60 | 2.84 | 2.65 −0.82 0.61 | 0.45 |
| Cl42 | 2.85 | −1.46 0.41 −2.41 | 0.03 |
| Cl43 | 2.98 | 1.33 −0.61 2.60 | 0.17 |
| Na20 | 3.65 | 1.92 1.96 2.41 | 0.03 |
| Li4 | 3.71 | 1.35 −3.05 −1.64 | 0.06 |
| Ag63 | 3.74 | −3.55 0.88 −0.76 | 0.04 |
| Li8 | 3.81 | 0.67 −0.17 −3.75 | 0.02 |
| Li6 | 3.89 | −2.13 −2.21 −2.38 | 0.02 |
| Ag64 | 3.92 | 0.61 −3.09 2.33 | 0.05 |

These pairs are much closer than any of their kind in the perfect crystal: Ag–Cu at 2.84 Å and Ag–Ag at 3.74 Å.

VASP's levels round the last filled one were these, in eV.

```
 k-point     1 :       0.2300    0.2700   -0.3750
  band No.  band energies     occupation
    176       2.3584      2.00000
    177       2.4079      2.00000
    178       2.5018      2.00000
    179       2.5184      2.00000
    180       2.7196      2.00000
    181       2.7753      2.00000
    182       5.4102      0.00000
    183       6.0167      0.00000
    184       6.2106      0.00000
    185       6.7844      0.00000
    186       6.9546      0.00000
    187       7.0478      0.00000
```

The mean potential at the atoms differs from the perfect cell's so that −0.076 eV is added to each, and the perfect cell's highest filled level, 2.663 eV, is taken away. The shares are from VASP's projections on the atoms.

| Band | Level (eV) | Filling | Atoms spanned | Largest shares |
|---|---|---|---|---|
| 181 | 0.04 | 1.00 | 1.7 | Cu59 77%, Cu60 6%, Cl34 3% |
| 182 | 2.67 | 0.00 | 11.6 | Ag63 23%, Ag62 12%, Ag64 6% |

E_defect − E_perfect = −470.6597 − (−455.8332) = −14.827 eV.

With the second sampling of k the same atoms gave this.

```
   1 F= -.47065467E+03 E0= -.47065467E+03  d E =-.590615E-35
```

There the difference is −470.6547 − (−455.8319) = −14.823 eV. The error bar is √(0.004² + 0.001²), which is rounded to 0.01 eV.

Against the pure elements, with E_F = 0, E_f = −14.827 + (−3.274) − (−21.045) = 2.94 ± 0.01 eV. It becomes 2.94 + (−3.02) − (−0.02) = −0.05 eV when fixed by the rival phases.

##### Charge −1

VASP printed this energy after each step of the relaxation, in eV, and then these last iterations.

```
   1 F= -.46506370E+03 E0= -.46506370E+03  d E =-.863079E-13  mag=     1.0000
   1 F= -.46530154E+03 E0= -.46530154E+03  d E =-.465302E+03  mag=     1.0000
   2 F= -.46551034E+03 E0= -.46551034E+03  d E =-.465510E+03  mag=     1.0000
   3 F= -.46563403E+03 E0= -.46563403E+03  d E =-.465634E+03  mag=     1.0000
   4 F= -.46560274E+03 E0= -.46560274E+03  d E =-.465603E+03  mag=     1.0000
   5 F= -.46576180E+03 E0= -.46576180E+03  d E =-.465762E+03  mag=     1.0000
   6 F= -.46582294E+03 E0= -.46582294E+03  d E =-.465823E+03  mag=     1.0000
   7 F= -.46584866E+03 E0= -.46584866E+03  d E =-.465849E+03  mag=     1.0000
   8 F= -.46586426E+03 E0= -.46586426E+03  d E =-.465864E+03  mag=     1.0000
   9 F= -.46587719E+03 E0= -.46587719E+03  d E =-.465877E+03  mag=     1.0000
  10 F= -.46588434E+03 E0= -.46588434E+03  d E =-.465884E+03  mag=     1.0000
  11 F= -.46588881E+03 E0= -.46588881E+03  d E =-.465889E+03  mag=     1.0000
  12 F= -.46589271E+03 E0= -.46589271E+03  d E =-.465893E+03  mag=     1.0000
  13 F= -.46589625E+03 E0= -.46589625E+03  d E =-.465896E+03  mag=     1.0000
  14 F= -.46589827E+03 E0= -.46589827E+03  d E =-.465898E+03  mag=     1.0000
  15 F= -.46589944E+03 E0= -.46589944E+03  d E =-.465899E+03  mag=     1.0000
   1 F= -.46590127E+03 E0= -.46590127E+03  d E =-.307508E-23  mag=     1.0000

       N       E                     dE             d eps       ncg     rms          rms(c)
...
DAV:   4    -0.465902854650E+03   -0.17385E-02   -0.10478E-01  1120   0.112E+00    0.653E-01
DAV:   5    -0.465903047620E+03   -0.19297E-03   -0.12482E-02  1072   0.760E-01    0.509E-01
DAV:   6    -0.465902299540E+03    0.74808E-03   -0.15116E-03   960   0.222E-01    0.275E-01
DAV:   7    -0.465901360501E+03    0.93904E-03   -0.31447E-03   960   0.222E-01    0.146E-01
DAV:   8    -0.465901312466E+03    0.48035E-04   -0.14743E-03  1080   0.154E-01    0.167E-01
DAV:   9    -0.465901274567E+03    0.37899E-04   -0.23986E-04   464   0.538E-02
   1 F= -.46590127E+03 E0= -.46590127E+03  d E =-.307508E-23  mag=     1.0000

  free  energy   TOTEN  =      -465.90127457 eV
  energy  without entropy=     -465.90127457  energy(sigma->0) =     -465.90127457
```

It has 1 electron more than the nominal charges would give. It started from the perfect crystal's positions, with the bonds round one or two ions bent to hold the extra charge, slightly shaken. In 17 steps F fell by 0.84 eV, E0 ended at −465.9013 eV, and the largest force ended at 0.025 eV/Å. The cell's moment is 1.00 μB. The relaxation and the second sampling of k took 19 min of wall time on 16 CPU cores.

Its atoms are Li 1 to 19, Na 20 to 23, Cl 24 to 55, K 56 to 57, Cu 58 to 61 and Ag 62 to 64. These are the relaxed atoms nearest to the defect, and any others that moved far or hold much spin, with the moments that VASP found in their spheres.

| Atom | From the defect (Å) | Offset x, y, z (Å) | Moved (Å) | Moment (μB) |
|---|---|---|---|---|
| Ag62 (the defect's) | 0.00 | 0.00 0.00 0.00 | 0.79 | 0.17 |
| Cl41 | 2.69 | 1.78 2.01 −0.23 | 0.18 | 0.01 |
| Ag63 | 2.74 | −2.60 0.50 −0.70 | 0.25 | 0.19 |
| Cl42 | 2.83 | −0.58 0.08 −2.77 | 0.45 | 0.06 |
| Cl36 | 2.85 | 0.08 −2.84 −0.13 | 0.04 | 0.02 |
| Cl37 | 2.92 | −1.67 0.80 2.25 | 0.79 | 0.06 |
| Cl43 | 3.35 | 1.95 −0.85 2.59 | 0.12 | 0.00 |
| Cl40 | 3.38 | 2.82 −1.03 −1.55 | 0.05 | 0.00 |
| K57 | 3.53 | −2.38 −2.09 1.55 | 0.06 | 0.02 |
| Li1 | 3.57 | 0.04 2.61 −2.43 | 0.09 | 0.00 |
| Li6 | 3.64 | −1.36 −2.45 −2.31 | 0.04 | 0.00 |
| Cu60 | 3.70 | 3.45 −1.17 0.68 | 0.39 | 0.00 |
| Cu61 | 3.88 | −0.94 2.89 2.41 | 0.14 | 0.00 |
| Na20 | 3.94 | 2.64 1.66 2.40 | 0.09 | 0.00 |

These pairs are much closer than any of their kind in the perfect crystal: Ag–Ag at 2.74 Å.

VASP's levels round the last filled one were these, in eV.

```
 spin component 1
 k-point     1 :       0.2300    0.2700   -0.3750
  band No.  band energies     occupation
    177       2.4284      1.00000
    178       2.4532      1.00000
    179       2.6519      1.00000
    180       2.7230      1.00000
    181       2.7653      1.00000
    182       4.1007      1.00000
    183       5.8565      0.00000
    184       6.1169      0.00000
    185       6.5520      0.00000
    186       6.8962      0.00000
    187       7.0063      0.00000
    188       7.1819      0.00000
 spin component 2
 k-point     1 :       0.2300    0.2700   -0.3750
  band No.  band energies     occupation
    176       2.3945      1.00000
    177       2.4329      1.00000
    178       2.4594      1.00000
    179       2.6649      1.00000
    180       2.7286      1.00000
    181       2.7715      1.00000
    182       4.6898      0.00000
    183       5.9684      0.00000
    184       6.2175      0.00000
    185       6.6251      0.00000
    186       6.9367      0.00000
    187       7.0526      0.00000
```

The mean potential at the atoms differs from the perfect cell's so that −0.072 eV is added to each, and the perfect cell's highest filled level, 2.663 eV, is taken away. The shares are from VASP's projections on the atoms.

| Spin | Band | Level (eV) | Filling | Atoms spanned | Largest shares |
|---|---|---|---|---|---|
| up | 182 | 1.37 | 1.00 | 5.5 | Ag63 30%, Ag62 27%, Cl37 9% |
| up | 183 | 3.12 | 0.00 | 10.2 | Ag62 19%, Ag63 18%, Ag64 14% |
| down | 181 | 0.04 | 1.00 | 2.4 | Cu60 60%, Cu59 26%, Cl34 4% |
| down | 182 | 1.95 | 0.00 | 5.5 | Ag63 30%, Ag62 27%, Cl37 8% |

VASP's potentials at the atoms were these, in eV.

```
       1 -29.2798       2 -29.2205       3 -28.9752       4 -29.0673       5 -29.3367
       6 -29.2791       7 -29.0613       8 -29.0616       9 -29.2229      10 -29.3095
      11 -29.2126      12 -29.1996      13 -29.1584      14 -29.2652      15 -29.0797
      16 -29.1519      17 -29.4220      18 -29.2507      19 -29.2140      20 -51.2212
      21 -51.2379      22 -51.0030      23 -50.9631      24 -96.2310      25 -96.1508
      26 -96.3033      27 -96.1633      28 -96.2059      29 -96.1422      30 -96.3717
      31 -96.2132      32 -96.4422      33 -95.9823      34 -96.4222      35 -96.2345
      36 -96.1502      37 -96.3665      38 -96.0822      39 -96.0984      40 -96.1285
      41 -96.3657      42 -96.0001      43 -96.3979      44 -96.4488      45 -96.1167
      46 -96.2738      47 -96.0725      48 -96.1805      49 -96.1893      50 -96.1291
      51 -96.1275      52 -96.1637      53 -96.1209      54 -96.1347      55 -95.8559
      56 -13.9607      57 -13.8587      58 -71.9516      59 -71.9789      60 -71.8582
      61 -72.3269      62 -79.7383      63 -79.6714      64 -79.9630
```

The point-charge model gives +0.138 eV for the images. Beyond 4.89 Å the 41 far atoms' potentials differ from the model's by −0.101 V, with a scatter of 0.088 V. So E_corr = 0.138 − (−1)(−0.101) = +0.038 eV.

E_defect − E_perfect = −465.9013 − (−455.8332) = −10.068 eV.

With the second sampling of k the same atoms gave this.

```
   1 F= -.46588151E+03 E0= -.46588151E+03  d E =-.685076E-18  mag=     1.0000
```

There the difference is −465.8815 − (−455.8319) = −10.050 eV. The error bar is √(0.018² + 0.088² + 0.003²), which is rounded to 0.09 eV.

Against the pure elements, with E_F = 0, E_f = −10.068 + (0.038) + (−3.274) − (−21.045) + (−1)(1.530) = 6.21 ± 0.09 eV. It becomes 6.21 + (−3.02) − (−0.02) = 3.22 eV when fixed by the rival phases.

##### Charge −2

VASP printed this energy after each step of the relaxation, in eV, and then these last iterations.

```
   1 F= -.45926227E+03 E0= -.45926227E+03  d E =-.198713E-14
   1 F= -.45987826E+03 E0= -.45987826E+03  d E =-.459878E+03
   2 F= -.46035733E+03 E0= -.46035733E+03  d E =-.460357E+03
   3 F= -.46065092E+03 E0= -.46065092E+03  d E =-.460651E+03
   4 F= -.46088681E+03 E0= -.46088681E+03  d E =-.460887E+03
   5 F= -.46102352E+03 E0= -.46102352E+03  d E =-.461024E+03
   6 F= -.46132504E+03 E0= -.46132504E+03  d E =-.461325E+03
   7 F= -.46141679E+03 E0= -.46141679E+03  d E =-.461417E+03
   8 F= -.46148083E+03 E0= -.46148083E+03  d E =-.461481E+03
   9 F= -.46151200E+03 E0= -.46151200E+03  d E =-.461512E+03
  10 F= -.46153903E+03 E0= -.46153903E+03  d E =-.461539E+03
  11 F= -.46155526E+03 E0= -.46155526E+03  d E =-.461555E+03
  12 F= -.46157767E+03 E0= -.46157767E+03  d E =-.461578E+03
  13 F= -.46160174E+03 E0= -.46160174E+03  d E =-.461602E+03
  14 F= -.46161988E+03 E0= -.46161988E+03  d E =-.461620E+03
  15 F= -.46165635E+03 E0= -.46165635E+03  d E =-.461656E+03
  16 F= -.46167979E+03 E0= -.46167979E+03  d E =-.461680E+03
  17 F= -.46172251E+03 E0= -.46172251E+03  d E =-.461723E+03
  18 F= -.46176510E+03 E0= -.46176510E+03  d E =-.461765E+03
  19 F= -.46177736E+03 E0= -.46177736E+03  d E =-.461777E+03
  20 F= -.46185021E+03 E0= -.46185021E+03  d E =-.461850E+03
  21 F= -.46189031E+03 E0= -.46189031E+03  d E =-.461890E+03
  22 F= -.46196316E+03 E0= -.46196316E+03  d E =-.461963E+03
  23 F= -.46201813E+03 E0= -.46201813E+03  d E =-.462018E+03
  24 F= -.46207087E+03 E0= -.46207087E+03  d E =-.462071E+03
  25 F= -.46209174E+03 E0= -.46209174E+03  d E =-.462092E+03
  26 F= -.46212899E+03 E0= -.46212899E+03  d E =-.462129E+03
  27 F= -.46214768E+03 E0= -.46214768E+03  d E =-.462148E+03
  28 F= -.46216264E+03 E0= -.46216264E+03  d E =-.462163E+03
  29 F= -.46217613E+03 E0= -.46217613E+03  d E =-.462176E+03
  30 F= -.46218735E+03 E0= -.46218735E+03  d E =-.462187E+03
  31 F= -.46219828E+03 E0= -.46219828E+03  d E =-.462198E+03
  32 F= -.46221553E+03 E0= -.46221553E+03  d E =-.462216E+03
  33 F= -.46223063E+03 E0= -.46223063E+03  d E =-.462231E+03
  34 F= -.46223370E+03 E0= -.46223370E+03  d E =-.462234E+03
  35 F= -.46225316E+03 E0= -.46225316E+03  d E =-.462253E+03
  36 F= -.46226321E+03 E0= -.46226321E+03  d E =-.462263E+03
  37 F= -.46227425E+03 E0= -.46227425E+03  d E =-.462274E+03
  38 F= -.46227134E+03 E0= -.46227134E+03  d E =-.462271E+03
  39 F= -.46229516E+03 E0= -.46229516E+03  d E =-.462295E+03
  40 F= -.46228949E+03 E0= -.46228949E+03  d E =-.462289E+03
  41 F= -.46230347E+03 E0= -.46230347E+03  d E =-.462303E+03
  42 F= -.46230322E+03 E0= -.46230322E+03  d E =-.462303E+03
  43 F= -.46231964E+03 E0= -.46231964E+03  d E =-.462320E+03
  44 F= -.46232309E+03 E0= -.46232309E+03  d E =-.462323E+03
  45 F= -.46233277E+03 E0= -.46233277E+03  d E =-.462333E+03
  46 F= -.46231886E+03 E0= -.46231886E+03  d E =-.462319E+03
  47 F= -.46234317E+03 E0= -.46234317E+03  d E =-.462343E+03
  48 F= -.46233583E+03 E0= -.46233583E+03  d E =-.462336E+03
  49 F= -.46234155E+03 E0= -.46234155E+03  d E =-.462342E+03
  50 F= -.46232241E+03 E0= -.46232241E+03  d E =-.462322E+03
  51 F= -.46234964E+03 E0= -.46234964E+03  d E =-.462350E+03
  52 F= -.46234622E+03 E0= -.46234622E+03  d E =-.462346E+03
  53 F= -.46235222E+03 E0= -.46235222E+03  d E =-.462352E+03
  54 F= -.46232843E+03 E0= -.46232843E+03  d E =-.462328E+03
  55 F= -.46235550E+03 E0= -.46235550E+03  d E =-.462355E+03
   1 F= -.46235682E+03 E0= -.46235682E+03  d E =-.417628E-14

       N       E                     dE             d eps       ncg     rms          rms(c)
DAV:   1    -0.462389785558E+03   -0.46239E+03   -0.25467E+00   432   0.339E+00    0.253E+00
DAV:   2    -0.462366018263E+03    0.23767E-01   -0.14600E-01   532   0.142E+00    0.863E-01
DAV:   3    -0.462356187699E+03    0.98306E-02   -0.39359E-02   544   0.782E-01    0.299E-01
DAV:   4    -0.462356886096E+03   -0.69840E-03   -0.16901E-02   552   0.530E-01    0.272E-01
DAV:   5    -0.462356920400E+03   -0.34304E-04   -0.14941E-03   392   0.353E-01    0.190E-01
DAV:   6    -0.462356823371E+03    0.97029E-04   -0.42811E-04   280   0.144E-01
   1 F= -.46235682E+03 E0= -.46235682E+03  d E =-.417628E-14

  free  energy   TOTEN  =      -462.35682337 eV
  energy  without entropy=     -462.35682337  energy(sigma->0) =     -462.35682337
```

It has 2 electrons more than the nominal charges would give. It started from the perfect crystal's positions, slightly shaken. In 57 steps F fell by 3.09 eV, E0 ended at −462.3568 eV, and the largest force ended at 0.044 eV/Å. Its electrons are even in number, and this run had no unpaired spins. The relaxation and the second sampling of k took 31 min of wall time on 16 CPU cores.

Its atoms are Li 1 to 19, Na 20 to 23, Cl 24 to 55, K 56 to 57, Cu 58 to 61 and Ag 62 to 64. These are the relaxed atoms nearest to the defect, and any others that moved far.

| Atom | From the defect (Å) | Offset x, y, z (Å) | Moved (Å) |
|---|---|---|---|
| Ag62 (the defect's) | 0.00 | 0.00 0.00 0.00 | 0.68 |
| Cu61 | 2.54 | −0.95 2.34 0.31 | 1.74 |
| Ag63 | 2.68 | −2.58 0.52 −0.49 | 0.71 |
| Cl36 | 2.83 | −0.19 −2.80 −0.38 | 0.19 |
| Cl41 | 2.90 | 1.88 2.10 −0.65 | 0.35 |
| Cu60 | 2.99 | 2.74 −1.15 0.37 | 0.83 |
| Cl43 | 3.13 | 1.68 −1.04 2.43 | 0.23 |
| Cl42 | 3.16 | −0.92 −0.15 −3.02 | 0.42 |
| Cl37 | 3.30 | −2.34 0.10 2.32 | 1.38 |
| Cl40 | 3.33 | 2.53 −1.08 −1.88 | 0.12 |
| Na20 | 3.34 | 2.13 1.58 2.04 | 0.32 |
| Li1 | 3.38 | −0.34 2.22 −2.52 | 0.38 |
| Na22 | 4.00 | −0.49 −0.44 3.94 | 0.22 |
| Li6 | 4.01 | −1.66 −2.49 −2.66 | 0.16 |
| K57 | 4.05 | −2.80 −2.61 1.32 | 0.35 |
| Cu58 | 4.28 | 3.37 1.50 −2.17 | 0.35 |
| Cl51 | 4.51 | −2.12 3.72 −1.41 | 0.44 |
| Cl47 | 4.54 | 4.44 0.40 0.85 | 0.35 |
| Cl32 | 4.61 | −0.37 4.37 1.43 | 0.52 |
| Li16 | 5.36 | −4.43 0.16 3.02 | 0.59 |
| Cl54 | 6.16 | −2.55 0.14 5.61 | 0.31 |
| Cu59 | 6.39 | 4.85 −3.98 −1.16 | 0.40 |

These pairs are much closer than any of their kind in the perfect crystal: Ag–Cu at 2.54 Å, Ag–Cu at 2.57 Å, Ag–Ag at 2.68 Å and Ag–Cu at 2.99 Å.

VASP's levels round the last filled one were these, in eV.

```
 k-point     1 :       0.2300    0.2700   -0.3750
  band No.  band energies     occupation
    177       2.1757      2.00000
    178       2.3465      2.00000
    179       2.4117      2.00000
    180       2.4951      2.00000
    181       2.5476      2.00000
    182       3.2653      2.00000
    183       5.3525      0.00000
    184       5.7499      0.00000
    185       6.2113      0.00000
    186       6.6892      0.00000
    187       6.8663      0.00000
    188       7.0166      0.00000
```

The mean potential at the atoms differs from the perfect cell's so that −0.071 eV is added to each, and the perfect cell's highest filled level, 2.663 eV, is taken away. The shares are from VASP's projections on the atoms.

| Band | Level (eV) | Filling | Atoms spanned | Largest shares |
|---|---|---|---|---|
| 182 | 0.53 | 1.00 | 8 | Cu61 21%, Ag62 17%, Ag63 17% |
| 183 | 2.62 | 0.00 | 7.8 | Ag63 25%, Ag62 20%, Cu61 8% |

VASP's potentials at the atoms were these, in eV.

```
       1 -29.6015       2 -29.3085       3 -29.1309       4 -29.0823       5 -29.2823
       6 -29.1966       7 -29.2062       8 -29.1280       9 -29.2340      10 -29.4479
      11 -29.2836      12 -29.2285      13 -29.2297      14 -29.1639      15 -29.2292
      16 -28.3866      17 -29.3189      18 -29.1934      19 -29.3495      20 -51.3418
      21 -51.2351      22 -50.7857      23 -50.9639      24 -96.2836      25 -96.2254
      26 -95.8411      27 -96.2402      28 -95.6873      29 -96.2537      30 -96.4662
      31 -96.2446      32 -95.9952      33 -96.0458      34 -96.4120      35 -96.2479
      36 -96.3329      37 -94.9806      38 -96.2950      39 -96.1370      40 -96.4861
      41 -96.2556      42 -95.8995      43 -96.7569      44 -96.5866      45 -96.0127
      46 -96.3186      47 -95.9827      48 -96.2187      49 -96.3133      50 -96.2816
      51 -96.3018      52 -96.2588      53 -96.1450      54 -95.9223      55 -95.8686
      56 -14.0046      57 -13.8645      58 -72.2049      59 -72.1571      60 -72.3860
      61 -71.9486      62 -79.7865      63 -79.7462      64 -80.2117
```

Cl37, 3.3 Å away, lies 1.5 V from the far atoms' median. So the alignment leaves out Li16.

The point-charge model gives +0.553 eV for the images. Beyond 4.89 Å the 38 remaining far atoms' potentials differ from the model's by −0.107 V, with a scatter of 0.151 V. So E_corr = 0.553 − (−2)(−0.107) = +0.339 eV.

E_defect − E_perfect = −462.3568 − (−455.8332) = −6.524 eV.

With the second sampling of k the same atoms gave this.

```
   1 F= -.46235258E+03 E0= -.46235258E+03  d E =-.498396E-31
```

There the difference is −462.3526 − (−455.8319) = −6.521 eV. The error bar is √(0.003² + 0.303² + 0.002²), which is rounded to 0.30 eV.

Against the pure elements, with E_F = 0, E_f = −6.524 + (0.339) + (−3.274) − (−21.045) + (−2)(1.530) = 8.53 ± 0.30 eV. It becomes 8.53 + (−3.02) − (−0.02) = 5.53 eV when fixed by the rival phases.

##### Its transition levels

Its lowest states cross where E_F = (8.53 − (2.94))/2 = 2.79 eV, from 0 to −2.

#### The Ag-on-Li antisite, on site Li17

##### Charge 0

VASP printed this energy after each step of the relaxation, in eV, and then these last iterations.

```
   1 F= -.47164781E+03 E0= -.47164781E+03  d E =-.772799E-11
   1 F= -.47166342E+03 E0= -.47166342E+03  d E =-.471663E+03
   2 F= -.47166736E+03 E0= -.47166736E+03  d E =-.471667E+03
   3 F= -.47167253E+03 E0= -.47167253E+03  d E =-.471673E+03
   4 F= -.47167386E+03 E0= -.47167386E+03  d E =-.471674E+03
   5 F= -.47167454E+03 E0= -.47167454E+03  d E =-.471675E+03
   1 F= -.47167534E+03 E0= -.47167534E+03  d E =-.955871E-36

       N       E                     dE             d eps       ncg     rms          rms(c)
...
DAV:   2    -0.471686610383E+03    0.27576E-01   -0.13344E-01   524   0.125E+00    0.831E-01
DAV:   3    -0.471674863048E+03    0.11747E-01   -0.42278E-02   536   0.715E-01    0.300E-01
DAV:   4    -0.471675483498E+03   -0.62045E-03   -0.20308E-02   552   0.435E-01    0.261E-01
DAV:   5    -0.471675501774E+03   -0.18276E-04   -0.19499E-03   440   0.334E-01    0.196E-01
DAV:   6    -0.471675364784E+03    0.13699E-03   -0.32419E-04   264   0.841E-02    0.937E-02
DAV:   7    -0.471675342855E+03    0.21929E-04   -0.10086E-03   416   0.907E-02
   1 F= -.47167534E+03 E0= -.47167534E+03  d E =-.955871E-36

  free  energy   TOTEN  =      -471.67534286 eV
  energy  without entropy=     -471.67534286  energy(sigma->0) =     -471.67534286
```

At this charge every ion could keep its nominal one. It started from PET-MAD's structure, slightly shaken. In 7 steps F fell by 0.03 eV, E0 ended at −471.6753 eV, and the largest force ended at 0.020 eV/Å. Its electrons are even in number, and this run had no unpaired spins. The relaxation and the second sampling of k took 8 min of wall time on 16 CPU cores.

Its atoms are Li 1 to 18, Na 19 to 23, Cl 24 to 55, K 56 to 57, Cu 58 to 61 and Ag 62 to 64. These are the relaxed atoms nearest to the defect, and any others that moved far.

| Atom | From the defect (Å) | Offset x, y, z (Å) | Moved (Å) |
|---|---|---|---|
| Ag64 (the defect's) | 0.00 | 0.00 0.00 0.00 | 0.34 |
| Cl33 | 2.66 | 0.68 2.52 0.51 | 0.12 |
| Cl29 | 2.72 | −2.07 0.50 1.69 | 0.11 |
| Cl32 | 2.74 | 2.15 −0.94 −1.41 | 0.19 |
| Cl28 | 2.75 | −0.64 −2.66 0.34 | 0.10 |
| Cl34 | 2.76 | −0.98 0.72 −2.48 | 0.10 |
| Cl35 | 2.90 | 1.47 −0.48 2.46 | 0.04 |
| Cu61 | 3.51 | 1.47 −3.03 −1.02 | 0.10 |
| Ag63 | 3.62 | −3.40 0.90 −0.85 | 0.04 |
| Li11 | 3.66 | −1.35 2.95 1.70 | 0.04 |
| K57 | 3.71 | 2.62 2.04 −1.64 | 0.05 |
| K56 | 3.74 | −1.82 −2.23 −2.39 | 0.01 |
| Li17 | 3.74 | −2.74 −1.94 1.66 | 0.01 |
| Li18 | 3.78 | 3.54 −0.99 0.89 | 0.03 |

These pairs are much closer than any of their kind in the perfect crystal: Ag–Ag at 3.62 Å.

VASP's levels round the last filled one were these, in eV.

```
 k-point     1 :       0.2300    0.2700   -0.3750
  band No.  band energies     occupation
    179       2.3880      2.00000
    180       2.4190      2.00000
    181       2.5160      2.00000
    182       2.6032      2.00000
    183       2.7602      2.00000
    184       2.7807      2.00000
    185       5.5207      0.00000
    186       5.9826      0.00000
    187       6.3978      0.00000
    188       6.7911      0.00000
    189       6.9989      0.00000
    190       7.0906      0.00000
```

The mean potential at the atoms differs from the perfect cell's so that −0.109 eV is added to each, and the perfect cell's highest filled level, 2.663 eV, is taken away. The shares are from VASP's projections on the atoms.

| Band | Level (eV) | Filling | Atoms spanned | Largest shares |
|---|---|---|---|---|
| 184 | 0.01 | 1.00 | 2.1 | Cu59 68%, Cu58 13%, Cu60 4% |
| 185 | 2.75 | 0.00 | 11.3 | Ag62 23%, Ag63 12%, Cu59 8% |

E_defect − E_perfect = −471.6753 − (−455.8332) = −15.842 eV.

With the second sampling of k the same atoms gave this.

```
   1 F= -.47167335E+03 E0= -.47167335E+03  d E =-.642692E-29
```

There the difference is −471.6734 − (−455.8319) = −15.841 eV. The error bar is √(0.001² + 0.001²), which is rounded to 0.01 eV.

Against the pure elements, with E_F = 0, E_f = −15.842 + (−2.320) − (−21.045) = 2.88 ± 0.01 eV. It becomes 2.88 + (−2.95) − (−0.02) = −0.04 eV when fixed by the rival phases.

##### Charge −1

VASP printed this energy after each step of the relaxation, in eV, and then these last iterations.

```
   1 F= -.46596369E+03 E0= -.46596369E+03  d E =-.130292E-09  mag=     1.0001
   1 F= -.46618545E+03 E0= -.46618545E+03  d E =-.466185E+03  mag=     1.0000
   2 F= -.46631604E+03 E0= -.46631604E+03  d E =-.466316E+03  mag=     1.0001
   3 F= -.46636226E+03 E0= -.46636226E+03  d E =-.466362E+03  mag=     1.0000
   4 F= -.46640441E+03 E0= -.46640441E+03  d E =-.466404E+03  mag=     1.0001
   5 F= -.46643516E+03 E0= -.46643516E+03  d E =-.466435E+03  mag=     1.0000
   6 F= -.46644943E+03 E0= -.46644943E+03  d E =-.466449E+03  mag=     1.0000
   7 F= -.46646323E+03 E0= -.46646323E+03  d E =-.466463E+03  mag=     0.9999
   8 F= -.46647028E+03 E0= -.46647028E+03  d E =-.466470E+03  mag=     1.0000
   9 F= -.46647788E+03 E0= -.46647788E+03  d E =-.466478E+03  mag=     1.0000
  10 F= -.46648401E+03 E0= -.46648401E+03  d E =-.466484E+03  mag=     1.0000
  11 F= -.46651641E+03 E0= -.46651641E+03  d E =-.466516E+03  mag=     1.0000
  12 F= -.46653561E+03 E0= -.46653561E+03  d E =-.466536E+03  mag=     1.0000
  13 F= -.46656533E+03 E0= -.46656533E+03  d E =-.466565E+03  mag=     1.0000
  14 F= -.46661052E+03 E0= -.46661052E+03  d E =-.466611E+03  mag=     1.0000
  15 F= -.46652359E+03 E0= -.46652359E+03  d E =-.466524E+03  mag=     1.0000
  16 F= -.46666419E+03 E0= -.46666419E+03  d E =-.466664E+03  mag=     1.0000
  17 F= -.46670060E+03 E0= -.46670060E+03  d E =-.466701E+03  mag=     1.0000
  18 F= -.46668194E+03 E0= -.46668194E+03  d E =-.466682E+03  mag=     1.0000
  19 F= -.46674251E+03 E0= -.46674251E+03  d E =-.466743E+03  mag=     1.0000
  20 F= -.46676556E+03 E0= -.46676556E+03  d E =-.466766E+03  mag=     1.0000
  21 F= -.46682417E+03 E0= -.46682417E+03  d E =-.466824E+03  mag=     1.0000
  22 F= -.46687718E+03 E0= -.46687718E+03  d E =-.466877E+03  mag=     1.0000
  23 F= -.46692765E+03 E0= -.46692765E+03  d E =-.466928E+03  mag=     1.0000
  24 F= -.46696819E+03 E0= -.46696819E+03  d E =-.466968E+03  mag=     1.0000
  25 F= -.46698693E+03 E0= -.46698693E+03  d E =-.466987E+03  mag=     1.0000
  26 F= -.46702707E+03 E0= -.46702707E+03  d E =-.467027E+03  mag=     1.0000
  27 F= -.46707452E+03 E0= -.46707452E+03  d E =-.467075E+03  mag=     1.0000
  28 F= -.46711234E+03 E0= -.46711234E+03  d E =-.467112E+03  mag=     1.0000
  29 F= -.46714545E+03 E0= -.46714545E+03  d E =-.467145E+03  mag=     1.0000
  30 F= -.46718593E+03 E0= -.46718593E+03  d E =-.467186E+03  mag=     1.0000
  31 F= -.46722393E+03 E0= -.46722393E+03  d E =-.467224E+03  mag=     1.0000
  32 F= -.46724731E+03 E0= -.46724731E+03  d E =-.467247E+03  mag=     1.0000
  33 F= -.46727367E+03 E0= -.46727367E+03  d E =-.467274E+03  mag=     1.0000
  34 F= -.46728058E+03 E0= -.46728058E+03  d E =-.467281E+03  mag=     1.0000
  35 F= -.46728840E+03 E0= -.46728840E+03  d E =-.467288E+03  mag=     1.0000
  36 F= -.46726074E+03 E0= -.46726074E+03  d E =-.467261E+03  mag=     1.0000
  37 F= -.46730011E+03 E0= -.46730011E+03  d E =-.467300E+03  mag=     1.0000
   1 F= -.46730134E+03 E0= -.46730134E+03  d E =-.642658E-16  mag=     1.0000

       N       E                     dE             d eps       ncg     rms          rms(c)
...
DAV:   3    -0.467299845602E+03    0.28439E-01   -0.13778E-01  1184   0.184E+00    0.602E-01
DAV:   4    -0.467301500598E+03   -0.16550E-02   -0.58486E-02  1176   0.159E+00    0.474E-01
DAV:   5    -0.467301825222E+03   -0.32462E-03   -0.89728E-03  1160   0.722E-01    0.360E-01
DAV:   6    -0.467301538335E+03    0.28689E-03   -0.10206E-03   664   0.283E-01    0.191E-01
DAV:   7    -0.467301356739E+03    0.18160E-03   -0.23682E-03  1064   0.350E-01    0.871E-02
DAV:   8    -0.467301340085E+03    0.16654E-04   -0.34096E-04   648   0.154E-01
   1 F= -.46730134E+03 E0= -.46730134E+03  d E =-.642658E-16  mag=     1.0000

  free  energy   TOTEN  =      -467.30134009 eV
  energy  without entropy=     -467.30134009  energy(sigma->0) =     -467.30134009
```

It has 1 electron more than the nominal charges would give. It started from the perfect crystal's positions, with the bonds round one or two ions bent to hold the extra charge, slightly shaken. In 39 steps F fell by 1.34 eV, E0 ended at −467.3013 eV, and the largest force ended at 0.059 eV/Å. The cell's moment is 1.00 μB. The relaxation and the second sampling of k took 47 min of wall time on 16 CPU cores.

Its atoms are Li 1 to 18, Na 19 to 23, Cl 24 to 55, K 56 to 57, Cu 58 to 61 and Ag 62 to 64. These are the relaxed atoms nearest to the defect, and any others that moved far or hold much spin, with the moments that VASP found in their spheres.

| Atom | From the defect (Å) | Offset x, y, z (Å) | Moved (Å) | Moment (μB) |
|---|---|---|---|---|
| Ag64 (the defect's) | 0.00 | 0.00 0.00 0.00 | 0.53 | 0.00 |
| Cl33 | 2.63 | 0.79 2.40 0.73 | 0.11 | 0.00 |
| Cl34 | 2.69 | −1.04 0.60 −2.40 | 0.29 | 0.00 |
| Cl28 | 2.75 | −0.51 −2.65 0.53 | 0.09 | 0.00 |
| Cl29 | 2.75 | −2.02 0.46 1.81 | 0.18 | 0.00 |
| Cl32 | 2.77 | 2.29 −0.90 −1.25 | 0.16 | 0.00 |
| Cl35 | 3.00 | 1.60 −0.52 2.48 | 0.10 | 0.00 |
| Ag63 | 3.46 | −3.26 0.85 −0.78 | 0.05 | 0.00 |
| Cu61 | 3.50 | 1.61 −2.99 −0.85 | 0.06 | 0.00 |
| K56 | 3.62 | −1.68 −2.35 −2.18 | 0.13 | 0.02 |
| Li11 | 3.67 | −1.34 2.96 1.71 | 0.17 | 0.00 |
| K57 | 3.77 | 2.71 2.16 −1.48 | 0.11 | 0.00 |
| Li17 | 3.78 | −2.68 −1.97 1.80 | 0.11 | 0.00 |
| Li10 | 3.83 | −0.66 0.17 3.77 | 0.18 | 0.00 |
| Cl47 | 4.99 | 0.33 4.78 −1.41 | 0.51 | 0.07 |
| Cu60 | 5.14 | 0.19 3.80 −3.46 | 1.56 | 0.13 |
| Cl44 | 5.70 | 0.72 −0.21 5.65 | 0.57 | 0.08 |
| Ag62 | 6.25 | −0.50 −4.77 −4.02 | 0.45 | 0.15 |
| Cu58 | 6.81 | −3.07 −4.07 −4.51 | 0.89 | 0.14 |

These pairs are much closer than any of their kind in the perfect crystal: Cu–Cu at 2.44 Å, Cu–Ag at 2.56 Å, Cu–Ag at 2.70 Å and Ag–Ag at 3.46 Å.

VASP's levels round the last filled one were these, in eV.

```
 spin component 1
 k-point     1 :       0.2300    0.2700   -0.3750
  band No.  band energies     occupation
    180       2.1932      1.00000
    181       2.2799      1.00000
    182       2.4070      1.00000
    183       2.4639      1.00000
    184       2.6488      1.00000
    185       3.7623      1.00000
    186       5.7208      0.00000
    187       6.2007      0.00000
    188       6.4352      0.00000
    189       6.6592      0.00000
    190       6.9231      0.00000
    191       7.3452      0.00000
 spin component 2
 k-point     1 :       0.2300    0.2700   -0.3750
  band No.  band energies     occupation
    179       2.1243      1.00000
    180       2.2558      1.00000
    181       2.3026      1.00000
    182       2.4246      1.00000
    183       2.5884      1.00000
    184       2.6647      1.00000
    185       4.2939      0.00000
    186       5.7389      0.00000
    187       6.3357      0.00000
    188       6.4480      0.00000
    189       6.8142      0.00000
    190       6.9558      0.00000
```

The mean potential at the atoms differs from the perfect cell's so that −0.091 eV is added to each, and the perfect cell's highest filled level, 2.663 eV, is taken away. The shares are from VASP's projections on the atoms.

| Spin | Band | Level (eV) | Filling | Atoms spanned | Largest shares |
|---|---|---|---|---|---|
| up | 185 | 1.01 | 1.00 | 6.6 | Cu58 22%, Ag62 21%, Cu60 20% |
| up | 186 | 2.97 | 0.00 | 8.9 | Ag64 24%, Ag63 19%, Cl34 6% |
| down | 184 | −0.09 | 1.00 | 1.8 | Cu59 74%, Cu58 6%, Cu60 4% |
| down | 185 | 1.54 | 0.00 | 6.5 | Ag62 24%, Cu58 21%, Cu60 19% |

VASP's potentials at the atoms were these, in eV.

```
       1 -29.2222       2 -29.2360       3 -28.9542       4 -29.1525       5 -29.3321
       6 -29.3216       7 -29.1606       8 -29.2322       9 -29.2677      10 -28.9537
      11 -29.1457      12 -29.1219      13 -28.9749      14 -29.1311      15 -28.9435
      16 -28.9644      17 -29.3048      18 -29.1315      19 -51.0496      20 -51.0450
      21 -51.2021      22 -51.0152      23 -50.8838      24 -96.1797      25 -96.1082
      26 -96.2973      27 -96.0771      28 -96.3034      29 -96.2179      30 -96.3173
      31 -96.1227      32 -96.4445      33 -95.8768      34 -96.2589      35 -95.9580
      36 -96.1869      37 -96.3351      38 -96.5280      39 -95.9871      40 -96.2387
      41 -95.9380      42 -96.1611      43 -95.9656      44 -96.2890      45 -96.1794
      46 -95.9048      47 -95.9082      48 -96.2366      49 -96.2432      50 -96.0057
      51 -96.2778      52 -96.0799      53 -96.2116      54 -96.1629      55 -95.9361
      56 -13.8064      57 -14.0300      58 -72.2477      59 -72.0495      60 -72.4983
      61 -72.2261      62 -79.9450      63 -79.9416      64 -79.9151
```

The point-charge model gives +0.138 eV for the images. Beyond 4.89 Å the 39 far atoms' potentials differ from the model's by −0.135 V, with a scatter of 0.193 V. So E_corr = 0.138 − (−1)(−0.135) = +0.004 eV.

E_defect − E_perfect = −467.3013 − (−455.8332) = −11.468 eV.

With the second sampling of k the same atoms gave this.

```
   1 F= -.46728487E+03 E0= -.46728487E+03  d E =-.264282E-23  mag=     1.0000
```

There the difference is −467.2849 − (−455.8319) = −11.453 eV. The error bar is √(0.015² + 0.193² + 0.003²), which is rounded to 0.20 eV.

Against the pure elements, with E_F = 0, E_f = −11.468 + (0.004) + (−2.320) − (−21.045) + (−1)(1.530) = 5.73 ± 0.20 eV. It becomes 5.73 + (−2.95) − (−0.02) = 2.80 eV when fixed by the rival phases.

##### Charge −2

VASP printed this energy after each step of the relaxation, in eV, and then these last iterations.

```
   1 F= -.45975091E+03 E0= -.45975091E+03  d E =-.564818E-27
   1 F= -.46062870E+03 E0= -.46062870E+03  d E =-.460629E+03
   2 F= -.46100244E+03 E0= -.46100244E+03  d E =-.461002E+03
   3 F= -.46110173E+03 E0= -.46110173E+03  d E =-.461102E+03
   4 F= -.46123678E+03 E0= -.46123678E+03  d E =-.461237E+03
   5 F= -.46128393E+03 E0= -.46128393E+03  d E =-.461284E+03
   6 F= -.46141684E+03 E0= -.46141684E+03  d E =-.461417E+03
   7 F= -.46151249E+03 E0= -.46151249E+03  d E =-.461512E+03
   8 F= -.46165170E+03 E0= -.46165170E+03  d E =-.461652E+03
   9 F= -.46178280E+03 E0= -.46178280E+03  d E =-.461783E+03
  10 F= -.46200347E+03 E0= -.46200347E+03  d E =-.462003E+03
  11 F= -.46209948E+03 E0= -.46209948E+03  d E =-.462099E+03
  12 F= -.46206233E+03 E0= -.46206233E+03  d E =-.462062E+03
  13 F= -.46232742E+03 E0= -.46232742E+03  d E =-.462327E+03
  14 F= -.46246273E+03 E0= -.46246273E+03  d E =-.462463E+03
  15 F= -.46258261E+03 E0= -.46258261E+03  d E =-.462583E+03
  16 F= -.46266874E+03 E0= -.46266874E+03  d E =-.462669E+03
  17 F= -.46279453E+03 E0= -.46279453E+03  d E =-.462795E+03
  18 F= -.46280803E+03 E0= -.46280803E+03  d E =-.462808E+03
  19 F= -.46289640E+03 E0= -.46289640E+03  d E =-.462896E+03
  20 F= -.46293422E+03 E0= -.46293422E+03  d E =-.462934E+03
  21 F= -.46297759E+03 E0= -.46297759E+03  d E =-.462978E+03
  22 F= -.46299247E+03 E0= -.46299247E+03  d E =-.462992E+03
  23 F= -.46300829E+03 E0= -.46300829E+03  d E =-.463008E+03
  24 F= -.46302736E+03 E0= -.46302736E+03  d E =-.463027E+03
  25 F= -.46304090E+03 E0= -.46304090E+03  d E =-.463041E+03
  26 F= -.46305877E+03 E0= -.46305877E+03  d E =-.463059E+03
  27 F= -.46307536E+03 E0= -.46307536E+03  d E =-.463075E+03
  28 F= -.46309429E+03 E0= -.46309429E+03  d E =-.463094E+03
  29 F= -.46310677E+03 E0= -.46310677E+03  d E =-.463107E+03
  30 F= -.46311921E+03 E0= -.46311921E+03  d E =-.463119E+03
  31 F= -.46311009E+03 E0= -.46311009E+03  d E =-.463110E+03
  32 F= -.46313319E+03 E0= -.46313319E+03  d E =-.463133E+03
  33 F= -.46313228E+03 E0= -.46313228E+03  d E =-.463132E+03
  34 F= -.46313969E+03 E0= -.46313969E+03  d E =-.463140E+03
  35 F= -.46312453E+03 E0= -.46312453E+03  d E =-.463125E+03
  36 F= -.46314917E+03 E0= -.46314917E+03  d E =-.463149E+03
  37 F= -.46315156E+03 E0= -.46315156E+03  d E =-.463152E+03
  38 F= -.46315531E+03 E0= -.46315531E+03  d E =-.463155E+03
  39 F= -.46314665E+03 E0= -.46314665E+03  d E =-.463147E+03
  40 F= -.46316062E+03 E0= -.46316062E+03  d E =-.463161E+03
   1 F= -.46316087E+03 E0= -.46316087E+03  d E =-.294668E-34

       N       E                     dE             d eps       ncg     rms          rms(c)
...
DAV:   3    -0.463158274359E+03    0.97666E-01   -0.76115E-01   552   0.459E+00    0.132E+00
DAV:   4    -0.463159186162E+03   -0.91180E-03   -0.21816E-01   576   0.374E+00    0.104E+00
DAV:   5    -0.463161987452E+03   -0.28013E-02   -0.29319E-02   608   0.101E+00    0.643E-01
DAV:   6    -0.463161180752E+03    0.80670E-03   -0.50784E-03   536   0.389E-01    0.302E-01
DAV:   7    -0.463160854805E+03    0.32595E-03   -0.35055E-03   544   0.472E-01    0.677E-02
DAV:   8    -0.463160866579E+03   -0.11774E-04   -0.42899E-04   312   0.131E-01
   1 F= -.46316087E+03 E0= -.46316087E+03  d E =-.294668E-34

  free  energy   TOTEN  =      -463.16086658 eV
  energy  without entropy=     -463.16086658  energy(sigma->0) =     -463.16086658
```

It has 2 electrons more than the nominal charges would give. It started from the perfect crystal's positions, slightly shaken. In 42 steps F fell by 3.41 eV, E0 ended at −463.1609 eV, and the largest force ended at 0.079 eV/Å. Its electrons are even in number, and this run had no unpaired spins. The relaxation and the second sampling of k took 26 min of wall time on 16 CPU cores.

Its atoms are Li 1 to 18, Na 19 to 23, Cl 24 to 55, K 56 to 57, Cu 58 to 61 and Ag 62 to 64. These are the relaxed atoms nearest to the defect, and any others that moved far.

| Atom | From the defect (Å) | Offset x, y, z (Å) | Moved (Å) |
|---|---|---|---|
| Ag64 (the defect's) | 0.00 | 0.00 0.00 0.00 | 1.00 |
| Cu60 | 2.57 | −0.47 2.30 −1.05 | 1.26 |
| Ag63 | 2.66 | −2.36 0.60 −1.07 | 0.81 |
| Cl28 | 2.88 | −0.15 −2.77 0.77 | 0.06 |
| Cl29 | 2.91 | −1.65 0.26 2.38 | 0.38 |
| Cl33 | 2.95 | 1.26 2.43 1.11 | 0.37 |
| Cl34 | 2.99 | 0.10 −0.09 −2.99 | 1.28 |
| Cl32 | 3.15 | 2.69 −1.31 −0.97 | 0.26 |
| Li11 | 3.28 | −1.07 2.51 1.81 | 0.37 |
| K56 | 3.50 | −1.30 −2.58 −1.98 | 0.07 |
| K57 | 3.54 | 2.85 1.67 −1.27 | 0.32 |
| Cl35 | 3.55 | 1.95 −0.71 2.88 | 0.06 |
| Li17 | 3.68 | −2.26 −2.08 2.03 | 0.15 |
| Cu61 | 3.88 | 1.89 −3.34 −0.53 | 0.10 |
| Cl43 | 4.23 | −2.45 3.44 −0.10 | 0.50 |
| Cu59 | 4.68 | 1.71 −0.56 −4.32 | 0.99 |
| Li4 | 4.79 | −1.75 0.51 −4.43 | 0.46 |
| Cl51 | 5.15 | 0.89 −3.17 −3.96 | 0.56 |
| Cl38 | 5.16 | 2.24 2.19 −4.10 | 0.43 |
| Cu58 | 7.06 | −0.81 5.29 −4.61 | 0.60 |

These pairs are much closer than any of their kind in the perfect crystal: Cu–Ag at 2.54 Å, Cu–Ag at 2.57 Å and Ag–Ag at 2.66 Å.

VASP's levels round the last filled one were these, in eV.

```
 k-point     1 :       0.2300    0.2700   -0.3750
  band No.  band energies     occupation
    180       2.3480      2.00000
    181       2.3598      2.00000
    182       2.4109      2.00000
    183       2.5628      2.00000
    184       2.6557      2.00000
    185       3.5395      2.00000
    186       5.8605      0.00000
    187       6.0124      0.00000
    188       6.3637      0.00000
    189       6.6737      0.00000
    190       6.9977      0.00000
    191       7.0863      0.00000
```

The mean potential at the atoms differs from the perfect cell's so that −0.094 eV is added to each, and the perfect cell's highest filled level, 2.663 eV, is taken away. The shares are from VASP's projections on the atoms.

| Band | Level (eV) | Filling | Atoms spanned | Largest shares |
|---|---|---|---|---|
| 185 | 0.78 | 1.00 | 6.9 | Cu60 26%, Ag64 18%, Ag63 16% |
| 186 | 3.10 | 0.00 | 12.6 | Ag62 19%, Ag64 12%, Ag63 11% |

VASP's potentials at the atoms were these, in eV.

```
       1 -29.2331       2 -29.2647       3 -29.2041       4 -28.9942       5 -29.4608
       6 -29.2032       7 -29.0750       8 -29.1269       9 -29.4456      10 -28.9639
      11 -29.2985      12 -29.1444      13 -28.9752      14 -29.0876      15 -28.9182
      16 -29.2477      17 -29.2227      18 -29.1738      19 -51.2541      20 -51.1289
      21 -51.2601      22 -50.9786      23 -50.9506      24 -96.1462      25 -96.1312
      26 -96.2543      27 -96.1566      28 -96.3083      29 -95.8291      30 -96.1097
      31 -96.1135      32 -96.1985      33 -95.8958      34 -95.5584      35 -96.0098
      36 -96.1564      37 -96.6019      38 -95.9329      39 -95.8615      40 -96.0798
      41 -96.3077      42 -96.1125      43 -96.0511      44 -96.4917      45 -95.9333
      46 -96.2198      47 -96.2465      48 -96.3101      49 -96.1693      50 -96.0036
      51 -96.0439      52 -96.2260      53 -96.1687      54 -96.1716      55 -96.8278
      56 -13.9996      57 -13.9399      58 -72.0391      59 -72.3016      60 -71.7695
      61 -72.2723      62 -80.0097      63 -79.6781      64 -79.5824
```

The point-charge model gives +0.553 eV for the images. Beyond 4.89 Å the 41 far atoms' potentials differ from the model's by −0.141 V, with a scatter of 0.170 V. So E_corr = 0.553 − (−2)(−0.141) = +0.272 eV.

E_defect − E_perfect = −463.1609 − (−455.8332) = −7.328 eV.

With the second sampling of k the same atoms gave this.

```
   1 F= -.46313876E+03 E0= -.46313876E+03  d E =-.961483E-27
```

There the difference is −463.1388 − (−455.8319) = −7.307 eV. The error bar is √(0.021² + 0.340² + 0.001²), which is rounded to 0.34 eV.

Against the pure elements, with E_F = 0, E_f = −7.328 + (0.272) + (−2.320) − (−21.045) + (−2)(1.530) = 8.61 ± 0.34 eV. It becomes 8.61 + (−2.95) − (−0.02) = 5.68 eV when fixed by the rival phases.

##### Its transition levels

Its lowest states cross where E_F = (5.73 − (2.88))/1 = 2.85 eV, from 0 to −1 and E_F = (8.61 − (5.73))/1 = 2.88 eV, from −1 to −2.

#### The Ag-on-Cu antisite, on site Cu2

##### Charge 0

VASP printed this energy after each step of the relaxation, in eV, and then these last iterations.

```
   1 F= -.46662663E+03 E0= -.46662663E+03  d E =-.985453E-22
   1 F= -.46664305E+03 E0= -.46664305E+03  d E =-.466643E+03
   2 F= -.46664714E+03 E0= -.46664714E+03  d E =-.466647E+03
   3 F= -.46664953E+03 E0= -.46664953E+03  d E =-.466650E+03
   1 F= -.46665116E+03 E0= -.46665116E+03  d E =-.763891E-23

       N       E                     dE             d eps       ncg     rms          rms(c)
...
DAV:   4    -0.466651928343E+03    0.46272E-02   -0.86071E-02   528   0.940E-01    0.318E-01
DAV:   5    -0.466652999744E+03   -0.10714E-02   -0.25173E-02   536   0.579E-01    0.454E-01
DAV:   6    -0.466652295130E+03    0.70461E-03   -0.16605E-03   488   0.178E-01    0.258E-01
DAV:   7    -0.466651412754E+03    0.88238E-03   -0.30918E-03   520   0.198E-01    0.121E-01
DAV:   8    -0.466651200174E+03    0.21258E-03   -0.84459E-04   416   0.155E-01    0.185E-01
DAV:   9    -0.466651155914E+03    0.44260E-04   -0.87375E-04   384   0.730E-02
   1 F= -.46665116E+03 E0= -.46665116E+03  d E =-.763891E-23

  free  energy   TOTEN  =      -466.65115591 eV
  energy  without entropy=     -466.65115591  energy(sigma->0) =     -466.65115591
```

At this charge every ion could keep its nominal one. It started from PET-MAD's structure, slightly shaken. In 5 steps F fell by 0.02 eV, E0 ended at −466.6512 eV, and the largest force ended at 0.022 eV/Å. Its electrons are even in number, and this run had no unpaired spins. The relaxation and the second sampling of k took 5 min of wall time on 16 CPU cores.

Its atoms are Li 1 to 19, Na 20 to 24, Cl 25 to 56, K 57 to 58, Cu 59 to 61 and Ag 62 to 64. These are the relaxed atoms nearest to the defect, and any others that moved far.

| Atom | From the defect (Å) | Offset x, y, z (Å) | Moved (Å) |
|---|---|---|---|
| Ag62 (the defect's) | 0.00 | 0.00 0.00 0.00 | 0.46 |
| Cl52 | 2.61 | −0.47 −2.54 −0.38 | 0.34 |
| Cl39 | 2.63 | 0.80 2.47 −0.43 | 0.27 |
| Cl35 | 2.69 | −1.83 0.83 1.78 | 0.21 |
| Cl50 | 2.81 | −1.39 0.40 −2.41 | 0.02 |
| Cl56 | 2.85 | 2.21 −0.59 −1.70 | 0.09 |
| Cl33 | 2.92 | 1.23 −0.77 2.53 | 0.17 |
| Na22 | 3.64 | 3.41 −1.00 0.79 | 0.15 |
| K58 | 3.67 | 1.80 2.21 2.32 | 0.01 |
| Li2 | 3.70 | −2.03 −2.04 −2.33 | 0.05 |
| K57 | 3.75 | −2.68 −2.11 1.57 | 0.01 |
| Li7 | 3.76 | −0.74 2.88 −2.30 | 0.02 |
| Li5 | 3.77 | 0.69 −0.15 −3.70 | 0.04 |
| Li6 | 3.80 | 2.84 1.92 −1.64 | 0.08 |

VASP's levels round the last filled one were these, in eV.

```
 k-point     1 :       0.2300    0.2700   -0.3750
  band No.  band energies     occupation
    174       2.2264      2.00000
    175       2.3060      2.00000
    176       2.3368      2.00000
    177       2.4345      2.00000
    178       2.6110      2.00000
    179       2.6911      2.00000
    180       5.5382      0.00000
    181       6.2591      0.00000
    182       6.5519      0.00000
    183       6.7773      0.00000
    184       6.9947      0.00000
    185       7.1340      0.00000
```

The mean potential at the atoms differs from the perfect cell's so that −0.069 eV is added to each, and the perfect cell's highest filled level, 2.663 eV, is taken away. The shares are from VASP's projections on the atoms.

| Band | Level (eV) | Filling | Atoms spanned | Largest shares |
|---|---|---|---|---|
| 179 | −0.04 | 1.00 | 1.5 | Cu59 83%, Cl46 3%, Cl42 3% |
| 180 | 2.81 | 0.00 | 8.7 | Ag62 24%, Ag63 20%, Ag64 9% |

E_defect − E_perfect = −466.6512 − (−455.8332) = −10.818 eV.

With the second sampling of k the same atoms gave this.

```
   1 F= -.46664781E+03 E0= -.46664781E+03  d E =-.291828E-22
```

There the difference is −466.6478 − (−455.8319) = −10.816 eV. The error bar is √(0.002² + 0.002²), which is rounded to 0.01 eV.

Against the pure elements, with E_F = 0, E_f = −10.818 + (−10.538) − (−21.045) = −0.31 ± 0.01 eV. It becomes −0.31 + (0.04) − (−0.02) = −0.25 eV when fixed by the rival phases.

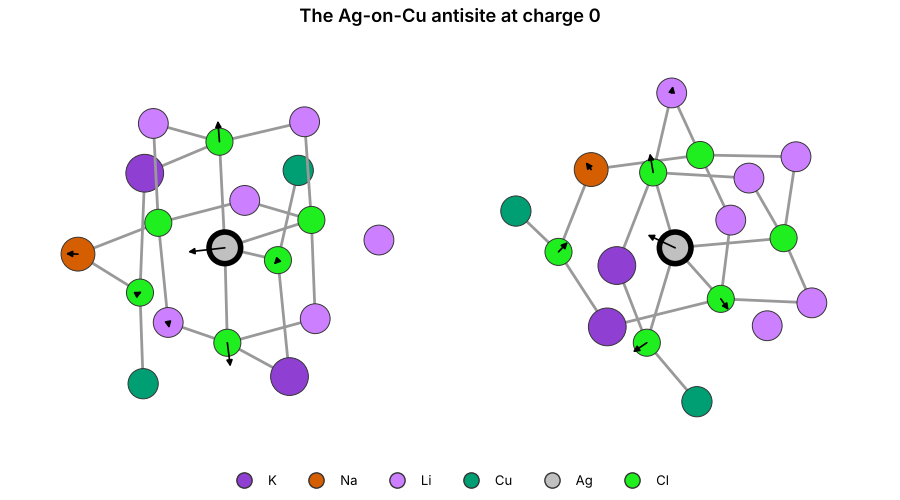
The relaxed atoms within 4.2 Å of the Ag-on-Cu antisite at charge 0, in two views. The defect's own atom has a thick black ring. An arrow starts at an atom's new place and shows the move that brought it there, 2 times enlarged, where that is over 0.1 Å.

##### Charge −1

VASP printed this energy after each step of the relaxation, in eV, and then these last iterations.

```
   1 F= -.46073311E+03 E0= -.46073311E+03  d E =-.227698E-10  mag=     1.0000
   1 F= -.46104776E+03 E0= -.46104776E+03  d E =-.461048E+03  mag=     1.0001
   2 F= -.46121174E+03 E0= -.46121174E+03  d E =-.461212E+03  mag=     1.0000
   3 F= -.46125890E+03 E0= -.46125890E+03  d E =-.461259E+03  mag=     1.0000
   4 F= -.46130528E+03 E0= -.46130528E+03  d E =-.461305E+03  mag=     1.0000
   5 F= -.46132890E+03 E0= -.46132890E+03  d E =-.461329E+03  mag=     1.0001
   6 F= -.46134979E+03 E0= -.46134979E+03  d E =-.461350E+03  mag=     1.0001
   7 F= -.46135875E+03 E0= -.46135875E+03  d E =-.461359E+03  mag=     1.0000
   8 F= -.46136424E+03 E0= -.46136424E+03  d E =-.461364E+03  mag=     1.0000
   9 F= -.46136711E+03 E0= -.46136711E+03  d E =-.461367E+03  mag=     1.0000
  10 F= -.46136901E+03 E0= -.46136901E+03  d E =-.461369E+03  mag=     1.0000
  11 F= -.46136966E+03 E0= -.46136966E+03  d E =-.461370E+03  mag=     1.0000
   1 F= -.46137072E+03 E0= -.46137072E+03  d E =-.488886E-13  mag=     1.0000

       N       E                     dE             d eps       ncg     rms          rms(c)
...
DAV:   2    -0.461393135399E+03    0.67240E-01   -0.28610E-01   944   0.217E+00    0.128E+00
DAV:   3    -0.461369004352E+03    0.24131E-01   -0.11706E-01  1016   0.108E+00    0.401E-01
DAV:   4    -0.461370737906E+03   -0.17336E-02   -0.33627E-02  1088   0.653E-01    0.429E-01
DAV:   5    -0.461370950763E+03   -0.21286E-03   -0.30132E-03  1072   0.356E-01    0.270E-01
DAV:   6    -0.461370810652E+03    0.14011E-03   -0.35720E-04   544   0.121E-01    0.136E-01
DAV:   7    -0.461370717202E+03    0.93450E-04   -0.11808E-03   920   0.100E-01
   1 F= -.46137072E+03 E0= -.46137072E+03  d E =-.488886E-13  mag=     1.0000

  free  energy   TOTEN  =      -461.37071720 eV
  energy  without entropy=     -461.37071720  energy(sigma->0) =     -461.37071720
```

It has 1 electron more than the nominal charges would give. It started from the perfect crystal's positions, with the bonds round one or two ions bent to hold the extra charge, slightly shaken. In 13 steps F fell by 0.64 eV, E0 ended at −461.3707 eV, and the largest force ended at 0.022 eV/Å. The cell's moment is 1.00 μB. The relaxation and the second sampling of k took 14 min of wall time on 16 CPU cores.

Its atoms are Li 1 to 19, Na 20 to 24, Cl 25 to 56, K 57 to 58, Cu 59 to 61 and Ag 62 to 64. These are the relaxed atoms nearest to the defect, and any others that moved far or hold much spin, with the moments that VASP found in their spheres.

| Atom | From the defect (Å) | Offset x, y, z (Å) | Moved (Å) | Moment (μB) |
|---|---|---|---|---|
| Ag62 (the defect's) | 0.00 | 0.00 0.00 0.00 | 0.64 | 0.27 |
| Cl52 | 2.77 | −0.60 −2.65 −0.54 | 0.40 | 0.02 |
| Cl39 | 2.81 | 0.70 2.65 −0.62 | 0.50 | 0.03 |
| Cl35 | 2.86 | −2.08 0.81 1.78 | 0.36 | 0.02 |
| Cl50 | 3.00 | −1.52 0.37 −2.56 | 0.03 | 0.01 |
| Cl56 | 3.02 | 2.16 −0.65 −2.01 | 0.11 | 0.03 |
| Cl33 | 3.13 | 1.12 −0.84 2.80 | 0.25 | 0.03 |
| Na22 | 3.23 | 3.00 −1.00 0.64 | 0.11 | 0.01 |
| K58 | 3.39 | 1.59 2.11 2.12 | 0.10 | 0.03 |
| Li6 | 3.71 | 2.70 1.86 −1.74 | 0.07 | 0.00 |
| Cu60 | 3.78 | −1.88 3.03 1.27 | 0.10 | 0.00 |
| K57 | 3.78 | −2.78 −2.12 1.45 | 0.07 | 0.00 |
| Li7 | 3.84 | −0.86 2.84 −2.44 | 0.01 | 0.00 |
| Li2 | 3.85 | −2.14 −2.06 −2.44 | 0.02 | 0.00 |

VASP's levels round the last filled one were these, in eV.

```
 spin component 1
 k-point     1 :       0.2300    0.2700   -0.3750
  band No.  band energies     occupation
    175       2.2225      1.00000
    176       2.2487      1.00000
    177       2.3641      1.00000
    178       2.5513      1.00000
    179       2.6260      1.00000
    180       4.8427      1.00000
    181       6.1006      0.00000
    182       6.2327      0.00000
    183       6.6271      0.00000
    184       6.9136      0.00000
    185       7.0367      0.00000
    186       7.3098      0.00000
 spin component 2
 k-point     1 :       0.2300    0.2700   -0.3750
  band No.  band energies     occupation
    174       2.1595      1.00000
    175       2.2269      1.00000
    176       2.2521      1.00000
    177       2.3700      1.00000
    178       2.5573      1.00000
    179       2.6288      1.00000
    180       5.3988      0.00000
    181       6.2474      0.00000
    182       6.3553      0.00000
    183       6.6827      0.00000
    184       6.9591      0.00000
    185       7.0659      0.00000
```

The mean potential at the atoms differs from the perfect cell's so that −0.056 eV is added to each, and the perfect cell's highest filled level, 2.663 eV, is taken away. The shares are from VASP's projections on the atoms.

| Spin | Band | Level (eV) | Filling | Atoms spanned | Largest shares |
|---|---|---|---|---|---|
| up | 180 | 2.12 | 1.00 | 4 | Ag62 48%, Ag63 8%, Cl33 5% |
| up | 181 | 3.38 | 0.00 | 11.6 | Ag64 24%, Ag62 10%, Ag63 6% |
| down | 179 | −0.09 | 1.00 | 1.5 | Cu59 81%, Cu60 3%, Cl46 3% |
| down | 180 | 2.68 | 0.00 | 6.5 | Ag62 35%, Ag63 12%, Ag64 7% |

VASP's potentials at the atoms were these, in eV.

```
       1 -29.2248       2 -29.1543       3 -29.0151       4 -29.1632       5 -29.3331
       6 -29.2423       7 -29.0193       8 -29.2028       9 -29.4847      10 -29.0996
      11 -29.2188      12 -29.1471      13 -29.1629      14 -29.2187      15 -29.0590
      16 -29.3562      17 -29.3898      18 -29.3182      19 -29.0725      20 -51.1606
      21 -51.1736      22 -51.2381      23 -51.0470      24 -50.9252      25 -96.2192
      26 -96.2437      27 -96.2590      28 -96.2088      29 -96.3077      30 -96.1555
      31 -96.2774      32 -96.1852      33 -96.3562      34 -95.9375      35 -96.3256
      36 -96.1593      37 -96.1953      38 -96.5611      39 -96.0247      40 -96.1706
      41 -96.2469      42 -96.3029      43 -96.0384      44 -96.2276      45 -96.4011
      46 -96.1511      47 -96.2864      48 -96.3762      49 -96.2286      50 -96.0101
      51 -96.1110      52 -96.1305      53 -96.1270      54 -96.1554      55 -96.2274
      56 -95.9603      57 -14.0228      58 -13.9408      59 -72.0702      60 -72.0204
      61 -72.3213      62 -79.2139      63 -79.8534      64 -79.8802
```

The point-charge model gives +0.138 eV for the images. Beyond 4.89 Å the 39 far atoms' potentials differ from the model's by −0.110 V, with a scatter of 0.087 V. So E_corr = 0.138 − (−1)(−0.110) = +0.028 eV.

E_defect − E_perfect = −461.3707 − (−455.8332) = −5.538 eV.

With the second sampling of k the same atoms gave this.

```
   1 F= -.46132227E+03 E0= -.46132227E+03  d E =-.366757E-12  mag=     1.0000
```

There the difference is −461.3223 − (−455.8319) = −5.490 eV. The error bar is √(0.047² + 0.087² + 0.001²), which is rounded to 0.10 eV.

Against the pure elements, with E_F = 0, E_f = −5.538 + (0.028) + (−10.538) − (−21.045) + (−1)(1.530) = 3.47 ± 0.10 eV. It becomes 3.47 + (0.04) − (−0.02) = 3.53 eV when fixed by the rival phases.

##### Charge −2

VASP printed this energy after each step of the relaxation, in eV, and then these last iterations.

```
   1 F= -.45434318E+03 E0= -.45434318E+03  d E =-.163037E-20
   1 F= -.45538644E+03 E0= -.45538644E+03  d E =-.455386E+03
   2 F= -.45576404E+03 E0= -.45576404E+03  d E =-.455764E+03
   3 F= -.45584605E+03 E0= -.45584605E+03  d E =-.455846E+03
   4 F= -.45590955E+03 E0= -.45590955E+03  d E =-.455910E+03
   5 F= -.45597546E+03 E0= -.45597546E+03  d E =-.455975E+03
   6 F= -.45602602E+03 E0= -.45602602E+03  d E =-.456026E+03
   7 F= -.45607770E+03 E0= -.45607770E+03  d E =-.456078E+03
   8 F= -.45611519E+03 E0= -.45611519E+03  d E =-.456115E+03
   9 F= -.45614310E+03 E0= -.45614310E+03  d E =-.456143E+03
  10 F= -.45616707E+03 E0= -.45616707E+03  d E =-.456167E+03
  11 F= -.45618540E+03 E0= -.45618540E+03  d E =-.456185E+03
  12 F= -.45620857E+03 E0= -.45620857E+03  d E =-.456209E+03
  13 F= -.45623435E+03 E0= -.45623435E+03  d E =-.456234E+03
  14 F= -.45630345E+03 E0= -.45630345E+03  d E =-.456303E+03
  15 F= -.45653463E+03 E0= -.45653463E+03  d E =-.456535E+03
  16 F= -.45645193E+03 E0= -.45645193E+03  d E =-.456452E+03
  17 F= -.45674733E+03 E0= -.45674733E+03  d E =-.456747E+03
  18 F= -.45686297E+03 E0= -.45686297E+03  d E =-.456863E+03
  19 F= -.45702604E+03 E0= -.45702604E+03  d E =-.457026E+03
  20 F= -.45716162E+03 E0= -.45716162E+03  d E =-.457162E+03
  21 F= -.45735493E+03 E0= -.45735493E+03  d E =-.457355E+03
  22 F= -.45742800E+03 E0= -.45742800E+03  d E =-.457428E+03
  23 F= -.45753820E+03 E0= -.45753820E+03  d E =-.457538E+03
  24 F= -.45767112E+03 E0= -.45767112E+03  d E =-.457671E+03
  25 F= -.45777708E+03 E0= -.45777708E+03  d E =-.457777E+03
  26 F= -.45784717E+03 E0= -.45784717E+03  d E =-.457847E+03
  27 F= -.45790538E+03 E0= -.45790538E+03  d E =-.457905E+03
  28 F= -.45795662E+03 E0= -.45795662E+03  d E =-.457957E+03
  29 F= -.45802283E+03 E0= -.45802283E+03  d E =-.458023E+03
  30 F= -.45808859E+03 E0= -.45808859E+03  d E =-.458089E+03
  31 F= -.45815594E+03 E0= -.45815594E+03  d E =-.458156E+03
  32 F= -.45819007E+03 E0= -.45819007E+03  d E =-.458190E+03
  33 F= -.45821099E+03 E0= -.45821099E+03  d E =-.458211E+03
  34 F= -.45823284E+03 E0= -.45823284E+03  d E =-.458233E+03
  35 F= -.45824830E+03 E0= -.45824830E+03  d E =-.458248E+03
  36 F= -.45826470E+03 E0= -.45826470E+03  d E =-.458265E+03
  37 F= -.45827558E+03 E0= -.45827558E+03  d E =-.458276E+03
  38 F= -.45828563E+03 E0= -.45828563E+03  d E =-.458286E+03
  39 F= -.45829668E+03 E0= -.45829668E+03  d E =-.458297E+03
  40 F= -.45830395E+03 E0= -.45830395E+03  d E =-.458304E+03
  41 F= -.45831242E+03 E0= -.45831242E+03  d E =-.458312E+03
  42 F= -.45831714E+03 E0= -.45831714E+03  d E =-.458317E+03
  43 F= -.45832237E+03 E0= -.45832237E+03  d E =-.458322E+03
  44 F= -.45832637E+03 E0= -.45832637E+03  d E =-.458326E+03
  45 F= -.45833023E+03 E0= -.45833023E+03  d E =-.458330E+03
  46 F= -.45833219E+03 E0= -.45833219E+03  d E =-.458332E+03
   1 F= -.45833510E+03 E0= -.45833510E+03  d E =-.247577E-36

       N       E                     dE             d eps       ncg     rms          rms(c)
...
DAV:   3    -0.458334634308E+03    0.27352E-01   -0.11651E-01   512   0.122E+00    0.434E-01
DAV:   4    -0.458335540679E+03   -0.90637E-03   -0.42947E-02   544   0.938E-01    0.418E-01
DAV:   5    -0.458335554208E+03   -0.13529E-04   -0.59646E-03   512   0.623E-01    0.310E-01
DAV:   6    -0.458335342688E+03    0.21152E-03   -0.67036E-04   272   0.164E-01    0.188E-01
DAV:   7    -0.458335153243E+03    0.18944E-03   -0.20452E-03   520   0.183E-01    0.103E-01
DAV:   8    -0.458335102174E+03    0.51069E-04   -0.25937E-04   256   0.102E-01
   1 F= -.45833510E+03 E0= -.45833510E+03  d E =-.247577E-36

  free  energy   TOTEN  =      -458.33510217 eV
  energy  without entropy=     -458.33510217  energy(sigma->0) =     -458.33510217
```

It has 2 electrons more than the nominal charges would give. It started from the perfect crystal's positions, slightly shaken. In 48 steps F fell by 3.99 eV, E0 ended at −458.3351 eV, and the largest force ended at 0.036 eV/Å. Its electrons are even in number, and this run had no unpaired spins. The relaxation and the second sampling of k took 36 min of wall time on 16 CPU cores.

Its atoms are Li 1 to 19, Na 20 to 24, Cl 25 to 56, K 57 to 58, Cu 59 to 61 and Ag 62 to 64. These are the relaxed atoms nearest to the defect, and any others that moved far.

| Atom | From the defect (Å) | Offset x, y, z (Å) | Moved (Å) |
|---|---|---|---|
| Ag62 (the defect's) | 0.00 | 0.00 0.00 0.00 | 0.28 |
| Cl39 | 2.55 | 0.84 2.36 −0.50 | 0.26 |
| Cl52 | 2.56 | −0.06 −2.52 −0.44 | 0.26 |
| Cl35 | 2.61 | −1.65 0.56 1.95 | 0.42 |
| Cl50 | 2.77 | −1.26 0.24 −2.46 | 0.12 |
| Cl33 | 3.01 | 1.49 −0.84 2.48 | 0.21 |
| Cl56 | 3.05 | 2.43 −0.61 −1.74 | 0.09 |
| Li4 | 3.55 | −3.28 0.84 −1.06 | 0.17 |
| K58 | 3.65 | 1.72 2.29 2.28 | 0.33 |
| K57 | 3.71 | −2.33 −2.37 1.66 | 0.24 |
| Li2 | 3.79 | −1.84 −2.21 −2.47 | 0.20 |
| Li5 | 3.80 | 0.89 −0.24 −3.69 | 0.06 |
| Na22 | 3.81 | 3.58 −1.06 0.78 | 0.10 |
| Li6 | 3.90 | 2.99 1.91 −1.61 | 0.15 |
| Li7 | 4.07 | −0.42 3.26 −2.40 | 0.48 |
| Cu60 | 4.22 | −0.83 4.14 0.14 | 1.75 |
| Ag63 | 4.79 | −1.72 −4.44 −0.56 | 1.05 |
| Cl48 | 5.35 | −0.38 4.73 2.47 | 0.56 |
| Cu59 | 5.62 | −4.18 −3.72 −0.50 | 0.77 |
| Cl36 | 6.05 | 1.01 −0.54 5.94 | 0.48 |
| Cl45 | 6.08 | −2.34 −4.60 −3.21 | 1.11 |

These pairs are much closer than any of their kind in the perfect crystal: Cu–Cu at 2.32 Å, Cu–Ag at 2.44 Å, Cu–Ag at 2.56 Å and Li–Cu at 2.72 Å.

VASP's levels round the last filled one were these, in eV.

```
 k-point     1 :       0.2300    0.2700   -0.3750
  band No.  band energies     occupation
    175       2.3344      2.00000
    176       2.3577      2.00000
    177       2.5391      2.00000
    178       2.5921      2.00000
    179       2.9926      2.00000
    180       3.4771      2.00000
    181       5.7676      0.00000
    182       6.2455      0.00000
    183       6.6386      0.00000
    184       6.8488      0.00000
    185       7.0916      0.00000
    186       7.2738      0.00000
```

The mean potential at the atoms differs from the perfect cell's so that −0.065 eV is added to each, and the perfect cell's highest filled level, 2.663 eV, is taken away. The shares are from VASP's projections on the atoms.

| Band | Level (eV) | Filling | Atoms spanned | Largest shares |
|---|---|---|---|---|
| 179 | 0.27 | 1.00 | 2.5 | Cu59 55%, Cu60 31%, Ag63 6% |
| 180 | 0.75 | 1.00 | 5.3 | Cu60 34%, Ag63 18%, Cu59 17% |
| 181 | 3.04 | 0.00 | 8 | Ag62 28%, Ag64 19%, Ag63 5% |

VASP's potentials at the atoms were these, in eV.

```
       1 -29.2176       2 -29.4189       3 -29.1801       4 -29.1329       5 -29.3844
       6 -29.3787       7 -29.2155       8 -29.3868       9 -29.1512      10 -29.0083
      11 -29.2725      12 -29.2382      13 -29.2699      14 -29.3131      15 -29.1058
      16 -28.9394      17 -29.2417      18 -29.4360      19 -29.1385      20 -51.1027
      21 -51.1550      22 -51.2490      23 -51.0780      24 -51.0701      25 -96.2913
      26 -96.3116      27 -96.3782      28 -96.3390      29 -96.2915      30 -96.2881
      31 -96.4404      32 -96.2553      33 -96.5394      34 -95.8571      35 -96.0010
      36 -95.9436      37 -96.2603      38 -96.1871      39 -96.3534      40 -96.1633
      41 -96.2277      42 -96.1681      43 -96.1122      44 -96.0093      45 -95.8748
      46 -96.4330      47 -96.2124      48 -95.4911      49 -96.2491      50 -96.1564
      51 -96.0795      52 -96.2696      53 -96.2621      54 -96.2543      55 -96.3073
      56 -96.1010      57 -13.7849      58 -14.0305      59 -71.6994      60 -71.8904
      61 -72.2906      62 -80.0295      63 -79.7259      64 -79.9641
```

The point-charge model gives +0.553 eV for the images. Beyond 4.89 Å the 39 far atoms' potentials differ from the model's by −0.191 V, with a scatter of 0.250 V. So E_corr = 0.553 − (−2)(−0.191) = +0.172 eV.

E_defect − E_perfect = −458.3351 − (−455.8332) = −2.502 eV.

With the second sampling of k the same atoms gave this.

```
   1 F= -.45833346E+03 E0= -.45833346E+03  d E =-.127125E-28
```

There the difference is −458.3335 − (−455.8319) = −2.502 eV. The error bar is √(0.000² + 0.500² + 0.002²), which is rounded to 0.50 eV.

Against the pure elements, with E_F = 0, E_f = −2.502 + (0.172) + (−10.538) − (−21.045) + (−2)(1.530) = 5.12 ± 0.50 eV. It becomes 5.12 + (0.04) − (−0.02) = 5.18 eV when fixed by the rival phases.

##### Its transition levels

Its lowest states cross where E_F = (5.12 − (−0.31))/2 = 2.71 eV, from 0 to −2.

#### The Cl vacancy, on site Cl11

##### Charge +1

VASP printed this energy after each step of the relaxation, in eV, and then these last iterations.

```
   1 F= -.44913575E+03 E0= -.44913575E+03  d E =-.448687E-25
   1 F= -.44965655E+03 E0= -.44965655E+03  d E =-.449657E+03
   2 F= -.44999292E+03 E0= -.44999292E+03  d E =-.449993E+03
   3 F= -.45010578E+03 E0= -.45010578E+03  d E =-.450106E+03
   4 F= -.45015173E+03 E0= -.45015173E+03  d E =-.450152E+03
   5 F= -.45018532E+03 E0= -.45018532E+03  d E =-.450185E+03
   6 F= -.45021639E+03 E0= -.45021639E+03  d E =-.450216E+03
   7 F= -.45024185E+03 E0= -.45024185E+03  d E =-.450242E+03
   8 F= -.45026371E+03 E0= -.45026371E+03  d E =-.450264E+03
   9 F= -.45028482E+03 E0= -.45028482E+03  d E =-.450285E+03
  10 F= -.45029957E+03 E0= -.45029957E+03  d E =-.450300E+03
  11 F= -.45030421E+03 E0= -.45030421E+03  d E =-.450304E+03
  12 F= -.45032066E+03 E0= -.45032066E+03  d E =-.450321E+03
  13 F= -.45033323E+03 E0= -.45033323E+03  d E =-.450333E+03
  14 F= -.45034724E+03 E0= -.45034724E+03  d E =-.450347E+03
  15 F= -.45036168E+03 E0= -.45036168E+03  d E =-.450362E+03
  16 F= -.45036770E+03 E0= -.45036770E+03  d E =-.450368E+03
  17 F= -.45033362E+03 E0= -.45033362E+03  d E =-.450334E+03
  18 F= -.45037258E+03 E0= -.45037258E+03  d E =-.450373E+03
  19 F= -.45037773E+03 E0= -.45037773E+03  d E =-.450378E+03
  20 F= -.45037558E+03 E0= -.45037558E+03  d E =-.450376E+03
  21 F= -.45038047E+03 E0= -.45038047E+03  d E =-.450380E+03
   1 F= -.45038112E+03 E0= -.45038112E+03  d E =-.344188E-20

       N       E                     dE             d eps       ncg     rms          rms(c)
...
DAV:   3    -0.450378907557E+03    0.30267E-01   -0.12030E-01   416   0.893E-01    0.369E-01
DAV:   4    -0.450381501183E+03   -0.25936E-02   -0.41766E-02   552   0.598E-01    0.447E-01
DAV:   5    -0.450381532512E+03   -0.31329E-04   -0.19843E-03   544   0.281E-01    0.269E-01
DAV:   6    -0.450381242388E+03    0.29012E-03   -0.24147E-04   256   0.151E-01    0.129E-01
DAV:   7    -0.450381162806E+03    0.79582E-04   -0.22231E-03   504   0.135E-01    0.763E-02
DAV:   8    -0.450381118681E+03    0.44125E-04   -0.16250E-04   232   0.579E-02
   1 F= -.45038112E+03 E0= -.45038112E+03  d E =-.344188E-20

  free  energy   TOTEN  =      -450.38111868 eV
  energy  without entropy=     -450.38111868  energy(sigma->0) =     -450.38111868
```

At this charge every ion could keep its nominal one. It started from the perfect crystal's positions, slightly shaken. In 23 steps F fell by 1.25 eV, E0 ended at −450.3811 eV, and the largest force ended at 0.060 eV/Å. Its electrons are even in number, and this run had no unpaired spins. The relaxation and the second sampling of k took 14 min of wall time on 16 CPU cores.

Its atoms are Li 1 to 19, Na 20 to 24, Cl 25 to 55, K 56 to 57, Cu 58 to 61 and Ag 62 to 63. These are the relaxed atoms nearest to the defect, and any others that moved far.

| Atom | From the defect (Å) | Offset x, y, z (Å) | Moved (Å) |
|---|---|---|---|
| K56 | 2.32 | −0.62 −2.23 0.14 | 0.79 |
| Cu59 | 3.13 | 1.95 −0.90 −2.27 | 0.75 |
| Ag63 | 3.16 | −2.63 0.30 1.73 | 0.32 |
| Li4 | 3.23 | −1.84 0.09 −2.65 | 0.23 |
| Li17 | 3.27 | 1.20 −0.70 2.96 | 0.28 |
| Cl38 | 3.29 | 2.37 1.31 −1.86 | 0.19 |
| Cl33 | 3.32 | 2.75 −1.52 1.07 | 0.28 |
| Cl43 | 3.46 | −1.67 2.60 1.56 | 0.10 |
| Cl40 | 3.49 | −0.92 2.34 −2.42 | 0.13 |
| Cl34 | 3.65 | 1.62 1.71 2.79 | 0.10 |
| Cu60 | 3.66 | 0.40 3.47 −1.11 | 1.52 |
| Cl36 | 3.86 | −3.68 0.59 −1.00 | 0.08 |
| Cl51 | 3.88 | 1.40 −3.09 −1.88 | 0.03 |
| K57 | 4.00 | 3.69 1.34 0.76 | 0.10 |
| Cl47 | 4.85 | 1.36 4.64 0.41 | 0.59 |

These pairs are much closer than any of their kind in the perfect crystal: Cu–Cu at 2.58 Å and Cu–Ag at 2.96 Å.

VASP's levels round the last filled one were these, in eV.

```
 k-point     1 :       0.2300    0.2700   -0.3750
  band No.  band energies     occupation
    170       1.8881      2.00000
    171       1.9121      2.00000
    172       2.0283      2.00000
    173       2.2500      2.00000
    174       2.3851      2.00000
    175       2.4090      2.00000
    176       5.0332      0.00000
    177       5.4888      0.00000
    178       5.9563      0.00000
    179       6.2352      0.00000
    180       6.6859      0.00000
    181       6.8227      0.00000
```

The mean potential at the atoms differs from the perfect cell's so that +0.159 eV is added to each, and the perfect cell's highest filled level, 2.663 eV, is taken away. The shares are from VASP's projections on the atoms.

| Band | Level (eV) | Filling | Atoms spanned | Largest shares |
|---|---|---|---|---|
| 175 | −0.09 | 1.00 | 3.2 | Cu61 51%, Cu58 21%, Cu59 11% |
| 176 | 2.53 | 0.00 | 10.6 | Ag62 24%, Cu60 9%, Ag63 9% |

VASP's potentials at the atoms were these, in eV.

```
       1 -29.4174       2 -29.2655       3 -29.3116       4 -29.2554       5 -29.4999
       6 -29.4893       7 -29.2371       8 -29.4824       9 -29.4846      10 -29.3783
      11 -29.2405      12 -29.3374      13 -29.2377      14 -29.2805      15 -29.1568
      16 -29.4274      17 -29.3882      18 -29.3923      19 -29.4249      20 -51.1133
      21 -51.3109      22 -51.3488      23 -51.2291      24 -50.9542      25 -96.2950
      26 -96.3693      27 -96.4647      28 -96.3696      29 -96.3046      30 -96.3191
      31 -96.4954      32 -96.3043      33 -96.5024      34 -95.9685      35 -96.3911
      36 -96.2748      37 -96.6853      38 -96.5115      39 -96.3390      40 -96.8553
      41 -96.4487      42 -96.4931      43 -96.2982      44 -96.7844      45 -96.3620
      46 -96.4670      47 -96.9308      48 -96.2563      49 -96.4499      50 -96.2419
      51 -96.4625      52 -96.2741      53 -96.2952      54 -96.3086      55 -96.4541
      56 -14.4636      57 -14.0643      58 -72.4408      59 -72.4225      60 -73.1413
      61 -72.2803      62 -80.3205      63 -80.3860
```

The point-charge model gives +0.138 eV for the images. Beyond 4.89 Å the 38 far atoms' potentials differ from the model's by +0.183 V, with a scatter of 0.094 V. So E_corr = 0.138 − (+1)(0.183) = −0.044 eV.

E_defect − E_perfect = −450.3811 − (−455.8332) = 5.452 eV.

With the second sampling of k the same atoms gave this.

```
   1 F= -.45036323E+03 E0= -.45036323E+03  d E =-.126931E-24
```

There the difference is −450.3632 − (−455.8319) = 5.469 eV. The error bar is √(0.017² + 0.094² + 0.001²), which is rounded to 0.10 eV.

Against the pure elements, with E_F = 0, E_f = 5.452 + (−0.044) + (−5.949) + (+1)(1.530) = 0.99 ± 0.10 eV. It becomes 0.99 + (−1.00) = −0.01 eV when fixed by the rival phases.

##### Charge 0

VASP printed this energy after each step of the relaxation, in eV, and then these last iterations.

```
   1 F= -.44534376E+03 E0= -.44534376E+03  d E =-.618654E-13  mag=     1.0000
   1 F= -.44553721E+03 E0= -.44553721E+03  d E =-.445537E+03  mag=     1.0000
   2 F= -.44565467E+03 E0= -.44565467E+03  d E =-.445655E+03  mag=     1.0000
   3 F= -.44570581E+03 E0= -.44570581E+03  d E =-.445706E+03  mag=     1.0000
   4 F= -.44576595E+03 E0= -.44576595E+03  d E =-.445766E+03  mag=     1.0000
   5 F= -.44585827E+03 E0= -.44585827E+03  d E =-.445858E+03  mag=     1.0000
   6 F= -.44590716E+03 E0= -.44590716E+03  d E =-.445907E+03  mag=     1.0000
   7 F= -.44596265E+03 E0= -.44596265E+03  d E =-.445963E+03  mag=     1.0000
   8 F= -.44598291E+03 E0= -.44598291E+03  d E =-.445983E+03  mag=     1.0000
   9 F= -.44600191E+03 E0= -.44600191E+03  d E =-.446002E+03  mag=     1.0000
  10 F= -.44602858E+03 E0= -.44602858E+03  d E =-.446029E+03  mag=     1.0000
  11 F= -.44605063E+03 E0= -.44605063E+03  d E =-.446051E+03  mag=     1.0000
  12 F= -.44607250E+03 E0= -.44607250E+03  d E =-.446073E+03  mag=     1.0000
  13 F= -.44608863E+03 E0= -.44608863E+03  d E =-.446089E+03  mag=     1.0000
  14 F= -.44610360E+03 E0= -.44610360E+03  d E =-.446104E+03  mag=     1.0000
  15 F= -.44611637E+03 E0= -.44611637E+03  d E =-.446116E+03  mag=     1.0000
  16 F= -.44612567E+03 E0= -.44612567E+03  d E =-.446126E+03  mag=     1.0000
  17 F= -.44613058E+03 E0= -.44613058E+03  d E =-.446131E+03  mag=     1.0000
  18 F= -.44613464E+03 E0= -.44613464E+03  d E =-.446135E+03  mag=     1.0000
  19 F= -.44613753E+03 E0= -.44613753E+03  d E =-.446138E+03  mag=     1.0000
   1 F= -.44613788E+03 E0= -.44613788E+03  d E =-.531556E-33  mag=     1.0000

       N       E                     dE             d eps       ncg     rms          rms(c)
DAV:   1    -0.446239299980E+03   -0.44624E+03   -0.57999E+00   976   0.596E+00    0.400E+00
DAV:   2    -0.446158740595E+03    0.80559E-01   -0.35373E-01  1032   0.467E+00    0.127E+00
DAV:   3    -0.446138437611E+03    0.20303E-01   -0.17395E-01  1064   0.309E+00    0.566E-01
DAV:   4    -0.446137322383E+03    0.11152E-02   -0.54986E-02  1192   0.231E+00    0.429E-01
DAV:   5    -0.446137921504E+03   -0.59912E-03   -0.91714E-03  1176   0.689E-01    0.269E-01
DAV:   6    -0.446137877504E+03    0.43999E-04   -0.10780E-03   560   0.221E-01
   1 F= -.44613788E+03 E0= -.44613788E+03  d E =-.531556E-33  mag=     1.0000

  free  energy   TOTEN  =      -446.13787750 eV
  energy  without entropy=     -446.13787750  energy(sigma->0) =     -446.13787750
```

It has 1 electron more than the nominal charges would give. It started from PET-MAD's structure, slightly shaken. In 21 steps F fell by 0.79 eV, E0 ended at −446.1379 eV, and the largest force ended at 0.044 eV/Å. The cell's moment is 1.00 μB. The relaxation and the second sampling of k took 8 min of wall time on 16 CPU cores.

Its atoms are Li 1 to 19, Na 20 to 24, Cl 25 to 55, K 56 to 57, Cu 58 to 61 and Ag 62 to 63. These are the relaxed atoms nearest to the defect, and any others that moved far or hold much spin, with the moments that VASP found in their spheres.

| Atom | From the defect (Å) | Offset x, y, z (Å) | Moved (Å) | Moment (μB) |
|---|---|---|---|---|
| K56 | 2.84 | −0.75 −2.73 0.08 | 0.22 | 0.01 |
| Cu59 | 3.08 | 1.96 −0.83 −2.23 | 0.71 | 0.01 |
| Ag63 | 3.13 | −2.67 0.28 1.60 | 0.27 | 0.00 |
| Li4 | 3.19 | −1.76 0.18 −2.65 | 0.17 | 0.00 |
| Li17 | 3.20 | 1.15 −0.74 2.90 | 0.22 | 0.00 |
| Cl38 | 3.29 | 2.35 1.34 −1.87 | 0.23 | 0.01 |
| Cl33 | 3.37 | 2.86 −1.43 1.07 | 0.20 | 0.00 |
| Cl40 | 3.50 | −0.88 2.40 −2.39 | 0.13 | 0.01 |
| Cl43 | 3.53 | −1.74 2.59 1.64 | 0.11 | 0.00 |
| Cu60 | 3.62 | 0.86 3.30 −1.19 | 1.57 | 0.14 |
| Cl34 | 3.66 | 1.59 1.63 2.87 | 0.12 | 0.00 |
| Cl51 | 3.84 | 1.52 −2.99 −1.88 | 0.09 | 0.01 |
| Cl36 | 3.91 | −3.72 0.66 −0.99 | 0.06 | 0.00 |
| K57 | 4.01 | 3.61 1.57 0.75 | 0.14 | 0.00 |
| Cl47 | 4.53 | 1.24 4.27 0.82 | 0.50 | 0.08 |
| Cu58 | 5.60 | −2.24 −4.59 −2.30 | 0.86 | 0.13 |
| Ag62 | 5.66 | 0.27 −5.39 −1.71 | 0.48 | 0.15 |
| Cl44 | 6.56 | 1.72 4.68 −4.26 | 0.56 | 0.08 |

These pairs are much closer than any of their kind in the perfect crystal: Cu–Cu at 2.41 Å, Cu–Ag at 2.56 Å and Cu–Ag at 2.70 Å.

VASP's levels round the last filled one were these, in eV.

```
 spin component 1
 k-point     1 :       0.2300    0.2700   -0.3750
  band No.  band energies     occupation
    171       1.8599      1.00000
    172       1.9208      1.00000
    173       2.1479      1.00000
    174       2.2660      1.00000
    175       2.3073      1.00000
    176       3.5450      1.00000
    177       5.1530      0.00000
    178       5.7816      0.00000
    179       6.1325      0.00000
    180       6.5827      0.00000
    181       6.6820      0.00000
    182       7.0037      0.00000
 spin component 2
 k-point     1 :       0.2300    0.2700   -0.3750
  band No.  band energies     occupation
    170       1.8819      1.00000
    171       1.9146      1.00000
    172       1.9336      1.00000
    173       2.1824      1.00000
    174       2.3144      1.00000
    175       2.3956      1.00000
    176       4.0642      0.00000
    177       5.1787      0.00000
    178       5.9118      0.00000
    179       6.2444      0.00000
    180       6.6183      0.00000
    181       6.7667      0.00000
```

The mean potential at the atoms differs from the perfect cell's so that +0.151 eV is added to each, and the perfect cell's highest filled level, 2.663 eV, is taken away. The shares are from VASP's projections on the atoms.

| Spin | Band | Level (eV) | Filling | Atoms spanned | Largest shares |
|---|---|---|---|---|---|
| up | 176 | 1.03 | 1.00 | 6.5 | Ag62 21%, Cu58 21%, Cu60 21% |
| up | 177 | 2.64 | 0.00 | 6.3 | Ag63 35%, K56 12%, Cl31 8% |
| down | 175 | −0.12 | 1.00 | 2.4 | Cu58 58%, Cu60 27%, Cl41 3% |
| down | 176 | 1.55 | 0.00 | 6.5 | Ag62 23%, Cu60 20%, Cu58 19% |
| down | 177 | 2.67 | 0.00 | 6 | Ag63 36%, K56 12%, Cl31 8% |

E_defect − E_perfect = −446.1379 − (−455.8332) = 9.695 eV.

With the second sampling of k the same atoms gave this.

```
   1 F= -.44612024E+03 E0= -.44612024E+03  d E =-.230314E-22  mag=     1.0000
```

There the difference is −446.1202 − (−455.8319) = 9.712 eV. The error bar is √(0.016² + 0.002²), which is rounded to 0.02 eV.

Against the pure elements, with E_F = 0, E_f = 9.695 + (−5.949) = 3.75 ± 0.02 eV. It becomes 3.75 + (−1.00) = 2.75 eV when fixed by the rival phases.

##### Charge −1

VASP printed this energy after each step of the relaxation, in eV, and then these last iterations.

```
   1 F= -.44086860E+03 E0= -.44086860E+03  d E =-.866220E-33
   1 F= -.44150227E+03 E0= -.44150227E+03  d E =-.441502E+03
   2 F= -.44210983E+03 E0= -.44210983E+03  d E =-.442110E+03
   3 F= -.44271604E+03 E0= -.44271604E+03  d E =-.442716E+03
   4 F= -.44320439E+03 E0= -.44320439E+03  d E =-.443204E+03
   5 F= -.44344089E+03 E0= -.44344089E+03  d E =-.443441E+03
   6 F= -.44376663E+03 E0= -.44376663E+03  d E =-.443767E+03
   7 F= -.44379524E+03 E0= -.44379524E+03  d E =-.443795E+03
   8 F= -.44382739E+03 E0= -.44382739E+03  d E =-.443827E+03
   9 F= -.44395939E+03 E0= -.44395939E+03  d E =-.443959E+03
  10 F= -.44401968E+03 E0= -.44401968E+03  d E =-.444020E+03
  11 F= -.44404948E+03 E0= -.44404948E+03  d E =-.444049E+03
  12 F= -.44408105E+03 E0= -.44408105E+03  d E =-.444081E+03
  13 F= -.44411808E+03 E0= -.44411808E+03  d E =-.444118E+03
  14 F= -.44414698E+03 E0= -.44414698E+03  d E =-.444147E+03
  15 F= -.44417589E+03 E0= -.44417589E+03  d E =-.444176E+03
  16 F= -.44421123E+03 E0= -.44421123E+03  d E =-.444211E+03
  17 F= -.44423451E+03 E0= -.44423451E+03  d E =-.444235E+03
  18 F= -.44424579E+03 E0= -.44424579E+03  d E =-.444246E+03
  19 F= -.44425872E+03 E0= -.44425872E+03  d E =-.444259E+03
  20 F= -.44427424E+03 E0= -.44427424E+03  d E =-.444274E+03
  21 F= -.44428230E+03 E0= -.44428230E+03  d E =-.444282E+03
  22 F= -.44429460E+03 E0= -.44429460E+03  d E =-.444295E+03
  23 F= -.44428918E+03 E0= -.44428918E+03  d E =-.444289E+03
  24 F= -.44430699E+03 E0= -.44430699E+03  d E =-.444307E+03
  25 F= -.44431341E+03 E0= -.44431341E+03  d E =-.444313E+03
  26 F= -.44431949E+03 E0= -.44431949E+03  d E =-.444319E+03
  27 F= -.44432338E+03 E0= -.44432338E+03  d E =-.444323E+03
  28 F= -.44432797E+03 E0= -.44432797E+03  d E =-.444328E+03
  29 F= -.44433299E+03 E0= -.44433299E+03  d E =-.444333E+03
  30 F= -.44433526E+03 E0= -.44433526E+03  d E =-.444335E+03
  31 F= -.44432850E+03 E0= -.44432850E+03  d E =-.444328E+03
  32 F= -.44434409E+03 E0= -.44434409E+03  d E =-.444344E+03
  33 F= -.44435762E+03 E0= -.44435762E+03  d E =-.444358E+03
  34 F= -.44436632E+03 E0= -.44436632E+03  d E =-.444366E+03
  35 F= -.44438028E+03 E0= -.44438028E+03  d E =-.444380E+03
  36 F= -.44439072E+03 E0= -.44439072E+03  d E =-.444391E+03
  37 F= -.44439785E+03 E0= -.44439785E+03  d E =-.444398E+03
  38 F= -.44440895E+03 E0= -.44440895E+03  d E =-.444409E+03
  39 F= -.44441892E+03 E0= -.44441892E+03  d E =-.444419E+03
  40 F= -.44442387E+03 E0= -.44442387E+03  d E =-.444424E+03
  41 F= -.44443483E+03 E0= -.44443483E+03  d E =-.444435E+03
  42 F= -.44444696E+03 E0= -.44444696E+03  d E =-.444447E+03
  43 F= -.44445260E+03 E0= -.44445260E+03  d E =-.444453E+03
  44 F= -.44442299E+03 E0= -.44442299E+03  d E =-.444423E+03
  45 F= -.44445737E+03 E0= -.44445737E+03  d E =-.444457E+03
  46 F= -.44445329E+03 E0= -.44445329E+03  d E =-.444453E+03
  47 F= -.44446536E+03 E0= -.44446536E+03  d E =-.444465E+03
  48 F= -.44446935E+03 E0= -.44446935E+03  d E =-.444469E+03
  49 F= -.44447206E+03 E0= -.44447206E+03  d E =-.444472E+03
  50 F= -.44447507E+03 E0= -.44447507E+03  d E =-.444475E+03
  51 F= -.44447578E+03 E0= -.44447578E+03  d E =-.444476E+03
   1 F= -.44447722E+03 E0= -.44447722E+03  d E =-.283426E-28

       N       E                     dE             d eps       ncg     rms          rms(c)
...
DAV:   3    -0.444476820835E+03    0.17112E-01   -0.81362E-02   544   0.110E+00    0.379E-01
DAV:   4    -0.444477481668E+03   -0.66083E-03   -0.27696E-02   528   0.114E+00    0.363E-01
DAV:   5    -0.444477500900E+03   -0.19231E-04   -0.46262E-03   536   0.570E-01    0.255E-01
DAV:   6    -0.444477354885E+03    0.14601E-03   -0.55513E-04   272   0.170E-01    0.146E-01
DAV:   7    -0.444477245135E+03    0.10975E-03   -0.13705E-03   504   0.272E-01    0.691E-02
DAV:   8    -0.444477224851E+03    0.20284E-04   -0.18749E-04   240   0.123E-01
   1 F= -.44447722E+03 E0= -.44447722E+03  d E =-.283426E-28

  free  energy   TOTEN  =      -444.47722485 eV
  energy  without entropy=     -444.47722485  energy(sigma->0) =     -444.47722485
```

It has 2 electrons more than the nominal charges would give. It started from the perfect crystal's positions, slightly shaken. In 53 steps F fell by 3.61 eV, E0 ended at −444.4772 eV, and the largest force ended at 0.034 eV/Å. Its electrons are even in number, and this run had no unpaired spins. The relaxation and the second sampling of k took 53 min of wall time on 16 CPU cores.

Its atoms are Li 1 to 19, Na 20 to 24, Cl 25 to 55, K 56 to 57, Cu 58 to 61 and Ag 62 to 63. These are the relaxed atoms nearest to the defect, and any others that moved far.

| Atom | From the defect (Å) | Offset x, y, z (Å) | Moved (Å) |
|---|---|---|---|
| Ag63 | 0.96 | −0.33 0.71 0.55 | 2.40 |
| Cu59 | 1.68 | 1.28 −1.04 −0.33 | 1.48 |
| Cu60 | 1.98 | 0.59 0.68 −1.76 | 2.29 |
| K56 | 3.04 | −1.14 −2.82 0.03 | 0.26 |
| Li4 | 3.16 | −1.95 0.20 −2.48 | 0.20 |
| Li17 | 3.16 | 0.99 −0.72 2.91 | 0.22 |
| Cl43 | 3.52 | −1.73 2.53 1.73 | 0.19 |
| Cl33 | 3.61 | 3.06 −1.66 0.97 | 0.22 |
| Cl40 | 3.67 | −0.88 2.52 −2.52 | 0.13 |
| Cl34 | 3.70 | 1.58 1.67 2.90 | 0.06 |
| Cl51 | 3.81 | 1.27 −3.12 −1.78 | 0.18 |
| Cl38 | 3.81 | 2.59 1.85 −2.10 | 0.47 |
| K57 | 3.82 | 3.49 1.40 0.68 | 0.11 |
| Cl49 | 4.02 | 0.43 −0.32 −3.98 | 0.08 |
| Cu58 | 5.73 | −0.32 5.07 −2.67 | 0.41 |

These pairs are much closer than any of their kind in the perfect crystal: Cu–Cu at 2.34 Å, Cu–Ag at 2.49 Å, Cu–Ag at 2.53 Å and Li–Cu at 2.68 Å.

VASP's levels round the last filled one were these, in eV.

```
 k-point     1 :       0.2300    0.2700   -0.3750
  band No.  band energies     occupation
    171       1.9000      2.00000
    172       1.9694      2.00000
    173       2.0500      2.00000
    174       2.1315      2.00000
    175       2.1893      2.00000
    176       2.3768      2.00000
    177       5.2316      0.00000
    178       5.7314      0.00000
    179       5.9114      0.00000
    180       6.4034      0.00000
    181       6.5092      0.00000
    182       6.7774      0.00000
```

The mean potential at the atoms differs from the perfect cell's so that +0.183 eV is added to each, and the perfect cell's highest filled level, 2.663 eV, is taken away. The shares are from VASP's projections on the atoms.

| Band | Level (eV) | Filling | Atoms spanned | Largest shares |
|---|---|---|---|---|
| 176 | −0.10 | 1.00 | 1.5 | Cu58 81%, Cu60 3%, Cl40 3% |
| 177 | 2.75 | 0.00 | 7.8 | Ag63 23%, Cu60 20%, Cu59 16% |

VASP's potentials at the atoms were these, in eV.

```
       1 -29.5565       2 -29.4036       3 -29.2931       4 -29.1324       5 -29.6148
       6 -29.3927       7 -29.3511       8 -29.5077       9 -29.7521      10 -29.4703
      11 -29.4062      12 -29.5027      13 -29.4171      14 -29.4784      15 -29.2298
      16 -29.4365      17 -29.6082      18 -29.5531      19 -29.3807      20 -51.2779
      21 -51.3240      22 -51.4778      23 -51.3042      24 -51.1980      25 -96.4536
      26 -96.5257      27 -96.5208      28 -96.4771      29 -96.6813      30 -96.2942
      31 -95.9765      32 -96.3942      33 -97.1700      34 -96.2130      35 -96.4867
      36 -96.1878      37 -96.6896      38 -96.4327      39 -96.0210      40 -96.5993
      41 -96.5284      42 -96.3018      43 -96.2477      44 -96.8159      45 -96.2166
      46 -96.5146      47 -95.8899      48 -96.4568      49 -96.5083      50 -96.2671
      51 -96.4478      52 -96.4628      53 -96.4447      54 -96.4393      55 -96.1520
      56 -14.0962      57 -14.2030      58 -72.3079      59 -72.6375      60 -72.5974
      61 -72.5202      62 -80.0915      63 -80.2963
```

The point-charge model gives +0.138 eV for the images. Beyond 4.89 Å the 38 far atoms' potentials differ from the model's by +0.141 V, with a scatter of 0.095 V. So E_corr = 0.138 − (−1)(0.141) = +0.280 eV.

E_defect − E_perfect = −444.4772 − (−455.8332) = 11.356 eV.

With the second sampling of k the same atoms gave this.

```
   1 F= -.44447449E+03 E0= -.44447449E+03  d E =-.453978E-15
```

There the difference is −444.4745 − (−455.8319) = 11.357 eV. The error bar is √(0.001² + 0.095² + 0.001²), which is rounded to 0.10 eV.

Against the pure elements, with E_F = 0, E_f = 11.356 + (0.280) + (−5.949) + (−1)(1.530) = 4.16 ± 0.10 eV. It becomes 4.16 + (−1.00) = 3.16 eV when fixed by the rival phases.

##### Its transition levels

Its lowest states cross where E_F = (4.16 − (0.99))/2 = 1.58 eV, from +1 to −1.

#### The Cl interstitial, from void 4

##### Charge +1

VASP printed this energy after each step of the relaxation, in eV, and then these last iterations.

```
   1 F= -.46373690E+03 E0= -.46373618E+03  d E =-.142467E-02  mag=     2.0000
   1 F= -.46401291E+03 E0= -.46401240E+03  d E =-.464013E+03  mag=     2.0000
   2 F= -.46405166E+03 E0= -.46405114E+03  d E =-.464052E+03  mag=     2.0000
   3 F= -.46411468E+03 E0= -.46411435E+03  d E =-.464115E+03  mag=     2.0000
   4 F= -.46392414E+03 E0= -.46392400E+03  d E =-.463924E+03  mag=     2.0000
   5 F= -.46412868E+03 E0= -.46412840E+03  d E =-.464129E+03  mag=     2.0000
   6 F= -.46413204E+03 E0= -.46413178E+03  d E =-.464132E+03  mag=     2.0000
   7 F= -.46369591E+03 E0= -.46369559E+03  d E =-.463696E+03  mag=     2.0000
   8 F= -.46411624E+03 E0= -.46411598E+03  d E =-.464116E+03  mag=     2.0000
   9 F= -.46413867E+03 E0= -.46413834E+03  d E =-.464139E+03  mag=     2.0000
  10 F= -.46405921E+03 E0= -.46405863E+03  d E =-.464059E+03  mag=     2.0000
  11 F= -.46415990E+03 E0= -.46415946E+03  d E =-.464160E+03  mag=     2.0000
  12 F= -.46417947E+03 E0= -.46417910E+03  d E =-.464179E+03  mag=     2.0000
  13 F= -.46415934E+03 E0= -.46415899E+03  d E =-.464159E+03  mag=     2.0000
  14 F= -.46412339E+03 E0= -.46412305E+03  d E =-.464123E+03  mag=     2.0000
  15 F= -.46416859E+03 E0= -.46416820E+03  d E =-.464169E+03  mag=     2.0000
  16 F= -.46418679E+03 E0= -.46418624E+03  d E =-.464187E+03  mag=     2.0000
  17 F= -.46419683E+03 E0= -.46419613E+03  d E =-.464197E+03  mag=     2.0000
  18 F= -.46409480E+03 E0= -.46409356E+03  d E =-.464095E+03  mag=     2.0000
  19 F= -.46419282E+03 E0= -.46419183E+03  d E =-.464193E+03  mag=     2.0000
  20 F= -.46420022E+03 E0= -.46419960E+03  d E =-.464200E+03  mag=     2.0000
  21 F= -.46356214E+03 E0= -.46356199E+03  d E =-.463562E+03  mag=     2.0000
  22 F= -.46416960E+03 E0= -.46416900E+03  d E =-.464170E+03  mag=     2.0000
  23 F= -.46419855E+03 E0= -.46419798E+03  d E =-.464199E+03  mag=     2.0000
  24 F= -.46419236E+03 E0= -.46419181E+03  d E =-.464192E+03  mag=     2.0000
   1 F= -.46419463E+03 E0= -.46419380E+03  d E =-.164374E-02  mag=     2.0000

       N       E                     dE             d eps       ncg     rms          rms(c)
DAV:   1    -0.464198803739E+03   -0.46420E+03   -0.35613E-02   488   0.741E-01    0.255E+00
DAV:   2    -0.464194267129E+03    0.45366E-02   -0.15208E-02   472   0.346E-01    0.931E-01
DAV:   3    -0.464194626577E+03   -0.35945E-03   -0.28652E-03   424   0.147E-01
   1 F= -.46419463E+03 E0= -.46419380E+03  d E =-.164374E-02  mag=     2.0000

  free  energy   TOTEN  =      -464.19462658 eV
  energy  without entropy=     -464.19298284  energy(sigma->0) =     -464.19380471
```

It has 2 holes more than the nominal charges would give. It started from PET-MAD's structure, with the bonds round one or two ions bent to hold the extra charge, slightly shaken. In 26 steps F fell by 0.46 eV, E0 ended at −464.1938 eV, and the largest force ended at 0.255 eV/Å. The cell's moment is 2.00 μB. The relaxation and the second sampling of k took 118 min of wall time on 16 CPU cores.

Its atoms are Li 1 to 19, Na 20 to 24, Cl 25 to 57, K 58 to 59, Cu 60 to 63 and Ag 64 to 65. These are the relaxed atoms nearest to the defect, and any others that moved far or hold much spin, with the moments that VASP found in their spheres.

| Atom | From the defect (Å) | Offset x, y, z (Å) | Moved (Å) | Moment (μB) |
|---|---|---|---|---|
| Cl57 (the defect's) | 0.00 | 0.00 0.00 0.00 |  | 0.11 |
| Cu63 | 2.24 | −1.28 0.27 1.81 | 0.16 | 0.46 |
| Na22 | 2.70 | 1.75 2.03 −0.34 | 0.24 | 0.00 |
| Na20 | 2.71 | 0.51 −2.64 −0.34 | 0.16 | 0.00 |
| Li1 | 2.72 | −0.47 0.20 −2.67 | 0.27 | 0.00 |
| Cl42 | 2.92 | 2.83 −0.60 −0.39 | 1.19 | 0.07 |
| Cl52 | 3.11 | −2.50 1.02 −1.54 | 0.44 | 0.04 |
| Cl38 | 3.11 | −1.65 −2.01 1.70 | 0.55 | 0.07 |
| Cl33 | 3.15 | −0.72 2.50 1.79 | 0.30 | 0.07 |
| Na21 | 3.36 | 2.38 −0.78 2.24 | 0.18 | 0.00 |
| Cl43 | 3.67 | −1.03 −2.36 −2.61 | 0.14 | 0.01 |
| Cl56 | 3.73 | 0.39 2.54 −2.71 | 0.22 | 0.01 |
| Ag64 | 3.74 | −3.05 −1.88 −1.09 | 0.01 | 0.01 |
| Cl27 | 3.85 | 0.27 −0.13 3.84 | 0.07 | 0.00 |
| Cu61 | 4.10 | −2.05 3.23 −1.48 | 0.20 | 0.36 |
| Cu60 | 4.26 | 3.41 −0.63 −2.48 | 0.34 | 0.21 |
| Cu62 | 5.20 | 3.51 −3.82 0.33 | 0.12 | 0.23 |
| Cl48 | 5.26 | −4.67 −2.28 0.83 | 0.42 | 0.03 |

VASP's levels round the last filled one were these, in eV.

```
 spin component 1
 k-point     1 :       0.2300    0.2700   -0.3750
  band No.  band energies     occupation
    178       1.3409      1.00000
    179       1.3637      1.00000
    180       1.4062      1.00000
    181       1.5751      1.00000
    182       1.6784      1.00000
    183       1.8045      1.00000
    184       5.5364      0.00000
    185       6.0997      0.00000
    186       6.8459      0.00000
    187       6.9857      0.00000
    188       7.0663      0.00000
    189       7.2241      0.00000
 spin component 2
 k-point     1 :       0.2300    0.2700   -0.3750
  band No.  band energies     occupation
    176       1.4717      1.00000
    177       1.5877      1.00000
    178       1.6713      1.00000
    179       1.9307      1.00000
    180       1.9984      1.00000
    181       2.1467      0.97517
    182       2.2022      0.02483
    183       2.3814      0.00000
    184       5.5546      0.00000
    185       6.1119      0.00000
    186       6.9011      0.00000
    187       7.0283      0.00000
```

The mean potential at the atoms differs from the perfect cell's so that −0.080 eV is added to each, and the perfect cell's highest filled level, 2.663 eV, is taken away. The shares are from VASP's projections on the atoms.

| Spin | Band | Level (eV) | Filling | Atoms spanned | Largest shares |
|---|---|---|---|---|---|
| up | 183 | −0.94 | 1.00 | 1.6 | Cu60 78%, Cl42 7%, Cl46 6% |
| up | 184 | 2.79 | 0.00 | 5.3 | Ag64 40%, Cu61 7%, Ag65 7% |
| down | 181 | −0.60 | 0.98 | 3.2 | Cu60 53%, Cu63 14%, Cu61 11% |
| down | 182 | −0.54 | 0.02 | 4.4 | Cu61 40%, Cu62 24%, Cl35 5% |

VASP's potentials at the atoms were these, in eV.

```
       1 -29.1394       2 -28.7218       3 -28.9160       4 -28.6562       5 -29.0442
       6 -29.0707       7 -28.8820       8 -29.1804       9 -29.1041      10 -29.1130
      11 -28.9923      12 -29.0408      13 -28.9566      14 -28.9813      15 -28.7556
      16 -29.0433      17 -28.9158      18 -29.2326      19 -28.9413      20 -51.0676
      21 -51.1010      22 -51.0463      23 -50.8409      24 -50.6710      25 -96.0725
      26 -96.0560      27 -96.0660      28 -96.0324      29 -96.4120      30 -96.0371
      31 -96.1944      32 -96.0303      33 -96.2258      34 -95.6487      35 -96.5985
      36 -95.9899      37 -95.9854      38 -96.3085      39 -96.2387      40 -95.9035
      41 -96.0660      42 -95.8863      43 -96.3104      44 -96.5939      45 -96.5676
      46 -95.8046      47 -96.3962      48 -96.3524      49 -95.9603      50 -96.1858
      51 -95.9498      52 -96.3376      53 -96.0849      54 -95.9183      55 -95.9287
      56 -96.0105      57 -96.0283      58 -13.7977      59 -13.5750      60 -72.8950
      61 -73.8875      62 -73.1837      63 -74.4895      64 -80.2076      65 -79.9505
```

Cu61, 4.1 Å away, lies 2.0 V from the far atoms' median, and its moment has gone from 0.00 to 0.36 μB, so it holds a carrier. So the alignment leaves out Cl35, Cl39 and Cl50.

The point-charge model gives +0.138 eV for the images. Beyond 4.89 Å the 38 remaining far atoms' potentials differ from the model's by −0.157 V, with a scatter of 0.248 V. So E_corr = 0.138 − (+1)(−0.157) = +0.296 eV.

E_defect − E_perfect = −464.1938 − (−455.8332) = −8.361 eV.

With the second sampling of k the same atoms gave this.

```
   1 F= -.46417799E+03 E0= -.46417699E+03  d E =-.200388E-02  mag=     2.0000
```

There the difference is −464.1770 − (−455.8319) = −8.345 eV. The error bar is √(0.015² + 0.248² + 0.012²), which is rounded to 0.25 eV.

Against the pure elements, with E_F = 0, E_f = −8.361 + (0.296) − (−5.949) + (+1)(1.530) = −0.59 ± 0.25 eV. It becomes −0.59 − (−1.00) = 0.41 eV when fixed by the rival phases.

##### Charge 0

VASP printed this energy after each step of the relaxation, in eV, and then these last iterations.

```
   1 F= -.46169269E+03 E0= -.46168966E+03  d E =-.606830E-02  mag=     1.0004
   1 F= -.46178568E+03 E0= -.46178230E+03  d E =-.461786E+03  mag=     1.0000
   2 F= -.46181699E+03 E0= -.46181333E+03  d E =-.461817E+03  mag=     1.0000
   3 F= -.46182708E+03 E0= -.46182373E+03  d E =-.461827E+03  mag=     1.0001
   4 F= -.46183501E+03 E0= -.46183157E+03  d E =-.461835E+03  mag=     1.0000
   5 F= -.46183976E+03 E0= -.46183615E+03  d E =-.461840E+03  mag=     1.0000
   6 F= -.46184325E+03 E0= -.46183975E+03  d E =-.461843E+03  mag=     1.0000
   7 F= -.46184645E+03 E0= -.46184307E+03  d E =-.461846E+03  mag=     0.9999
   8 F= -.46184846E+03 E0= -.46184489E+03  d E =-.461848E+03  mag=     0.9999
   9 F= -.46185081E+03 E0= -.46184723E+03  d E =-.461851E+03  mag=     1.0002
  10 F= -.46185199E+03 E0= -.46184850E+03  d E =-.461852E+03  mag=     1.0000
  11 F= -.46185301E+03 E0= -.46184984E+03  d E =-.461853E+03  mag=     1.0000
  12 F= -.46185475E+03 E0= -.46185140E+03  d E =-.461855E+03  mag=     1.0000
  13 F= -.46185596E+03 E0= -.46185255E+03  d E =-.461856E+03  mag=     1.0000
  14 F= -.46179893E+03 E0= -.46179565E+03  d E =-.461799E+03  mag=     1.0000
  15 F= -.46185541E+03 E0= -.46185201E+03  d E =-.461855E+03  mag=     1.0000
  16 F= -.46185772E+03 E0= -.46185434E+03  d E =-.461858E+03  mag=     1.0000
  17 F= -.46185439E+03 E0= -.46185077E+03  d E =-.461854E+03  mag=     1.0000
   1 F= -.46185930E+03 E0= -.46185606E+03  d E =-.647371E-02  mag=     1.0000

       N       E                     dE             d eps       ncg     rms          rms(c)
...
DAV:  16    -0.461859575447E+03   -0.81727E-03   -0.26693E-03   768   0.243E-01    0.118E+00
DAV:  17    -0.461857565689E+03    0.20098E-02   -0.60332E-03   816   0.254E-01    0.384E-01
DAV:  18    -0.461859358331E+03   -0.17926E-02   -0.20380E-03   592   0.158E-01    0.496E-01
DAV:  19    -0.461858987285E+03    0.37105E-03   -0.99105E-04   488   0.121E-01    0.116E-01
DAV:  20    -0.461859276433E+03   -0.28915E-03   -0.16692E-04   456   0.557E-02    0.318E-02
DAV:  21    -0.461859296376E+03   -0.19944E-04   -0.13591E-04   416   0.584E-02
   1 F= -.46185930E+03 E0= -.46185606E+03  d E =-.647371E-02  mag=     1.0000

  free  energy   TOTEN  =      -461.85929638 eV
  energy  without entropy=     -461.85282266  energy(sigma->0) =     -461.85605952
```

It has 1 hole more than the nominal charges would give. It started from PET-MAD's structure, slightly shaken. In 19 steps F fell by 0.17 eV, E0 ended at −461.8561 eV, and the largest force ended at 0.029 eV/Å. The cell's moment is 1.00 μB. The relaxation and the second sampling of k took 37 min of wall time on 16 CPU cores.

Its atoms are Li 1 to 19, Na 20 to 24, Cl 25 to 57, K 58 to 59, Cu 60 to 63 and Ag 64 to 65. These are the relaxed atoms nearest to the defect, and any others that moved far or hold much spin, with the moments that VASP found in their spheres.

| Atom | From the defect (Å) | Offset x, y, z (Å) | Moved (Å) | Moment (μB) |
|---|---|---|---|---|
| Cl57 (the defect's) | 0.00 | 0.00 0.00 0.00 |  | 0.06 |
| Cu63 | 2.26 | −1.18 0.29 1.90 | 0.14 | 0.36 |
| Li1 | 2.58 | −0.43 0.28 −2.53 | 0.31 | 0.00 |
| Na20 | 2.68 | 0.59 −2.61 −0.18 | 0.17 | 0.00 |
| Na22 | 2.69 | 1.75 2.03 −0.23 | 0.25 | 0.00 |
| Cl42 | 2.95 | 2.88 −0.54 −0.29 | 1.20 | 0.03 |
| Cl52 | 3.11 | −2.50 1.08 −1.49 | 0.51 | 0.01 |
| Cl38 | 3.14 | −1.59 −2.02 1.81 | 0.59 | 0.04 |
| Cl33 | 3.24 | −0.58 2.54 1.92 | 0.27 | 0.04 |
| Na21 | 3.45 | 2.45 −0.73 2.31 | 0.16 | 0.00 |
| Ag64 | 3.58 | −2.97 −1.74 −0.96 | 0.09 | 0.00 |
| Cl43 | 3.58 | −0.97 −2.33 −2.54 | 0.12 | 0.00 |
| Cl56 | 3.76 | 0.52 2.58 −2.69 | 0.12 | 0.00 |
| Cl27 | 3.93 | 0.34 −0.08 3.92 | 0.05 | 0.00 |
| Cu61 | 4.21 | −2.18 3.36 −1.30 | 0.16 | 0.14 |
| Cu60 | 4.28 | 3.52 −0.48 −2.39 | 0.36 | 0.10 |
| Cl48 | 5.20 | −4.62 −2.20 0.95 | 0.41 | 0.01 |

VASP's levels round the last filled one were these, in eV.

```
 spin component 1
 k-point     1 :       0.2300    0.2700   -0.3750
  band No.  band energies     occupation
    178       1.9854      1.00000
    179       2.0568      1.00000
    180       2.0867      1.00000
    181       2.1171      1.00000
    182       2.1838      1.00000
    183       2.2145      1.00000
    184       5.5403      0.00000
    185       6.1414      0.00000
    186       6.8857      0.00000
    187       7.0030      0.00000
    188       7.1173      0.00000
    189       7.2811      0.00000
 spin component 2
 k-point     1 :       0.2300    0.2700   -0.3750
  band No.  band energies     occupation
    177       2.0584      1.00000
    178       2.1389      1.00000
    179       2.2361      1.00000
    180       2.3536      1.00000
    181       2.4613      1.00000
    182       2.5191      0.85409
    183       2.5489      0.14591
    184       5.5490      0.00000
    185       6.1464      0.00000
    186       6.9116      0.00000
    187       7.0283      0.00000
    188       7.1364      0.00000
```

The mean potential at the atoms differs from the perfect cell's so that −0.115 eV is added to each, and the perfect cell's highest filled level, 2.663 eV, is taken away. The shares are from VASP's projections on the atoms.

| Spin | Band | Level (eV) | Filling | Atoms spanned | Largest shares |
|---|---|---|---|---|---|
| up | 183 | −0.56 | 1.00 | 1.9 | Cu62 73%, Cu60 6%, Cl48 4% |
| up | 184 | 2.76 | 0.00 | 5 | Ag64 42%, Cu61 8%, Cl48 6% |
| down | 182 | −0.26 | 0.85 | 2.4 | Cu61 63%, Cu62 8%, Cu63 8% |
| down | 183 | −0.23 | 0.15 | 4.2 | Cu63 44%, Cu60 12%, Cu62 10% |

E_defect − E_perfect = −461.8561 − (−455.8332) = −6.023 eV.

With the second sampling of k the same atoms gave this.

```
   1 F= -.46185801E+03 E0= -.46185452E+03  d E =-.697339E-02  mag=     1.0000
```

There the difference is −461.8545 − (−455.8319) = −6.023 eV. The error bar is √(0.000² + 0.003²), which is rounded to 0.01 eV.

Against the pure elements, with E_F = 0, E_f = −6.023 − (−5.949) = −0.07 ± 0.01 eV. It becomes −0.07 − (−1.00) = 0.92 eV when fixed by the rival phases.

##### Charge −1

VASP printed this energy after each step of the relaxation, in eV, and then these last iterations.

```
   1 F= -.45893344E+03 E0= -.45893344E+03  d E =-.112546E-20
   1 F= -.45905159E+03 E0= -.45905159E+03  d E =-.459052E+03
   2 F= -.45907954E+03 E0= -.45907954E+03  d E =-.459080E+03
   3 F= -.45908785E+03 E0= -.45908785E+03  d E =-.459088E+03
   4 F= -.45909616E+03 E0= -.45909616E+03  d E =-.459096E+03
   5 F= -.45910046E+03 E0= -.45910046E+03  d E =-.459100E+03
   6 F= -.45910508E+03 E0= -.45910508E+03  d E =-.459105E+03
   7 F= -.45910584E+03 E0= -.45910584E+03  d E =-.459106E+03
   8 F= -.45911060E+03 E0= -.45911060E+03  d E =-.459111E+03
   9 F= -.45911243E+03 E0= -.45911243E+03  d E =-.459112E+03
  10 F= -.45911437E+03 E0= -.45911437E+03  d E =-.459114E+03
  11 F= -.45911555E+03 E0= -.45911555E+03  d E =-.459116E+03
  12 F= -.45911663E+03 E0= -.45911663E+03  d E =-.459117E+03
  13 F= -.45911701E+03 E0= -.45911701E+03  d E =-.459117E+03
  14 F= -.45911795E+03 E0= -.45911795E+03  d E =-.459118E+03
  15 F= -.45911848E+03 E0= -.45911848E+03  d E =-.459118E+03
   1 F= -.45911982E+03 E0= -.45911982E+03  d E =-.816878E-24
   1 F= -.45910331E+03 E0= -.45910331E+03  d E =-.525027E-32
   1 F= -.45911982E+03 E0= -.45911982E+03  d E =-.430262E-24

       N       E                     dE             d eps       ncg     rms          rms(c)
...
DAV:   7    -0.459121251673E+03    0.13612E-01   -0.80317E-02   552   0.110E+00    0.444E-01
DAV:   8    -0.459120651827E+03    0.59985E-03   -0.11336E-02   552   0.539E-01    0.352E-01
DAV:   9    -0.459120271937E+03    0.37989E-03   -0.50748E-03   544   0.238E-01    0.191E-01
DAV:  10    -0.459120107469E+03    0.16447E-03   -0.62749E-04   352   0.114E-01    0.932E-02
DAV:  11    -0.459119755474E+03    0.35200E-03   -0.10255E-03   440   0.233E-01    0.744E-02
DAV:  12    -0.459119817087E+03   -0.61613E-04   -0.98138E-04   392   0.856E-02
   1 F= -.45911982E+03 E0= -.45911982E+03  d E =-.430262E-24

  free  energy   TOTEN  =      -459.11981709 eV
  energy  without entropy=     -459.11981709  energy(sigma->0) =     -459.11981709
```

At this charge every ion could keep its nominal one. It started from PET-MAD's structure, slightly shaken. In 19 steps F fell by 0.19 eV, E0 ended at −459.1198 eV, and the largest force ended at 0.032 eV/Å. Its electrons are even in number, and this run had no unpaired spins. The relaxation and the second sampling of k took 17 min of wall time on 16 CPU cores.

Its atoms are Li 1 to 19, Na 20 to 24, Cl 25 to 57, K 58 to 59, Cu 60 to 63 and Ag 64 to 65. These are the relaxed atoms nearest to the defect, and any others that moved far.

| Atom | From the defect (Å) | Offset x, y, z (Å) | Moved (Å) |
|---|---|---|---|
| Cl57 (the defect's) | 0.00 | 0.00 0.00 0.00 |  |
| Cu63 | 2.35 | −0.94 0.33 2.12 | 0.17 |
| Li1 | 2.42 | −0.26 0.47 −2.36 | 0.33 |
| Na20 | 2.64 | 0.84 −2.50 0.09 | 0.21 |
| Na22 | 2.77 | 1.79 2.12 0.00 | 0.23 |
| Ag64 | 2.90 | −2.47 −1.39 −0.56 | 0.49 |
| Cl52 | 3.03 | −2.37 1.33 −1.34 | 0.64 |
| Cl42 | 3.03 | 3.01 −0.36 0.04 | 1.13 |
| Cl38 | 3.19 | −1.29 −2.05 2.08 | 0.69 |
| Cl33 | 3.38 | −0.25 2.62 2.11 | 0.19 |
| Cl43 | 3.43 | −0.79 −2.34 −2.38 | 0.16 |
| Cl56 | 3.77 | 0.72 2.72 −2.50 | 0.10 |
| Na21 | 3.79 | 2.69 −0.62 2.60 | 0.21 |
| Cl27 | 4.19 | 0.55 0.02 4.15 | 0.05 |
| Cl48 | 4.92 | −4.34 −2.03 1.13 | 0.43 |
| Li2 | 5.11 | −3.70 1.45 −3.21 | 0.32 |
| Li16 | 5.23 | −3.48 −1.84 3.45 | 0.30 |

VASP's levels round the last filled one were these, in eV.

```
 k-point     1 :       0.2300    0.2700   -0.3750
  band No.  band energies     occupation
    178       2.4526      2.00000
    179       2.5257      2.00000
    180       2.5702      2.00000
    181       2.6215      2.00000
    182       2.7636      2.00000
    183       3.2070      2.00000
    184       5.5723      0.00000
    185       6.1233      0.00000
    186       6.9211      0.00000
    187       7.0345      0.00000
    188       7.1142      0.00000
    189       7.2703      0.00000
```

The mean potential at the atoms differs from the perfect cell's so that −0.152 eV is added to each, and the perfect cell's highest filled level, 2.663 eV, is taken away. The shares are from VASP's projections on the atoms.

| Band | Level (eV) | Filling | Atoms spanned | Largest shares |
|---|---|---|---|---|
| 183 | 0.39 | 1.00 | 1.4 | Cu63 84%, Cl33 4%, Cl38 4% |
| 184 | 2.76 | 0.00 | 5.2 | Ag64 42%, Cl48 6%, Cu61 6% |

VASP's potentials at the atoms were these, in eV.

```
       1 -29.0604       2 -28.7716       3 -28.9310       4 -28.9248       5 -29.2939
       6 -29.1289       7 -29.0020       8 -29.2735       9 -29.2869      10 -29.2424
      11 -29.0954      12 -29.1293      13 -29.1507      14 -29.1641      15 -28.9699
      16 -29.1752      17 -29.2317      18 -29.2810      19 -28.9608      20 -51.1163
      21 -51.1402      22 -51.2244      23 -50.8108      24 -50.9166      25 -96.2067
      26 -96.1352      27 -96.1641      28 -96.1549      29 -96.2322      30 -96.0865
      31 -96.2350      32 -96.1443      33 -95.8716      34 -95.7609      35 -96.4483
      36 -96.1386      37 -96.0860      38 -95.9036      39 -96.0668      40 -95.9895
      41 -96.2002      42 -95.6035      43 -96.1857      44 -96.2441      45 -96.4295
      46 -95.9839      47 -96.3316      48 -96.2341      49 -96.1298      50 -96.1318
      51 -96.1331      52 -96.0775      53 -96.2099      54 -96.0711      55 -96.1176
      56 -95.9242      57 -95.6209      58 -13.8475      59 -13.5150      60 -71.9817
      61 -72.0272      62 -71.9387      63 -71.7214      64 -80.0762      65 -79.9321
```

The point-charge model gives +0.138 eV for the images. Beyond 4.89 Å the 41 far atoms' potentials differ from the model's by −0.183 V, with a scatter of 0.100 V. So E_corr = 0.138 − (−1)(−0.183) = −0.044 eV.

E_defect − E_perfect = −459.1198 − (−455.8332) = −3.287 eV.

With the second sampling of k the same atoms gave this.

```
   1 F= -.45912376E+03 E0= -.45912376E+03  d E =-.221870E-29
```

There the difference is −459.1238 − (−455.8319) = −3.292 eV. The error bar is √(0.005² + 0.100² + 0.001²), which is rounded to 0.10 eV.

Against the pure elements, with E_F = 0, E_f = −3.287 + (−0.044) − (−5.949) + (−1)(1.530) = 1.09 ± 0.10 eV. It becomes 1.09 − (−1.00) = 2.08 eV when fixed by the rival phases.

##### Its transition levels

Its lowest states cross where E_F = (−0.07 − (−0.59))/1 = 0.51 eV, from +1 to 0 and E_F = (1.09 − (−0.07))/1 = 1.16 eV, from 0 to −1.

### Self-trapping

A carrier can trap itself in the perfect crystal, if the ions' relaxation pays for its confinement. To test that, it's added to the perfect supercell and started on one ion of the kind that makes up its band's edge, which needn't be the best site.

#### An added hole

VASP printed this energy after each step of the relaxation, in eV, and then these last iterations.

```
   1 F= -.45801052E+03 E0= -.45800488E+03  d E =-.112789E-01  mag=     0.2615
   1 F= -.45816916E+03 E0= -.45816387E+03  d E =-.458169E+03  mag=     0.3462
   2 F= -.45822910E+03 E0= -.45822408E+03  d E =-.458229E+03  mag=     0.4275
   3 F= -.45823300E+03 E0= -.45823037E+03  d E =-.458233E+03  mag=     0.4570
   4 F= -.45824927E+03 E0= -.45824451E+03  d E =-.458249E+03  mag=     0.4864
   5 F= -.45825498E+03 E0= -.45825043E+03  d E =-.458255E+03  mag=     0.4847
   6 F= -.45825897E+03 E0= -.45825460E+03  d E =-.458259E+03  mag=     0.4799
   7 F= -.45826285E+03 E0= -.45825875E+03  d E =-.458263E+03  mag=     0.4756
   8 F= -.45826713E+03 E0= -.45826246E+03  d E =-.458267E+03  mag=     0.4746
   9 F= -.45826957E+03 E0= -.45826495E+03  d E =-.458270E+03  mag=     0.4624
  10 F= -.45827245E+03 E0= -.45826767E+03  d E =-.458272E+03  mag=     0.4493
  11 F= -.45824802E+03 E0= -.45824291E+03  d E =-.458248E+03  mag=     0.3835
  12 F= -.45827463E+03 E0= -.45826982E+03  d E =-.458275E+03  mag=     0.4282
  13 F= -.45827706E+03 E0= -.45827225E+03  d E =-.458277E+03  mag=     0.4321
  14 F= -.45825699E+03 E0= -.45825221E+03  d E =-.458257E+03  mag=     0.4410
  15 F= -.45827585E+03 E0= -.45827096E+03  d E =-.458276E+03  mag=     0.4360
  16 F= -.45827360E+03 E0= -.45826908E+03  d E =-.458274E+03  mag=     0.4253
  17 F= -.45827744E+03 E0= -.45827248E+03  d E =-.458277E+03  mag=     0.4046
   1 F= -.45827736E+03 E0= -.45827252E+03  d E =-.969390E-02  mag=     0.4056

       N       E                     dE             d eps       ncg     rms          rms(c)
...
DAV:   9    -0.458272593619E+03   -0.18921E-02   -0.16474E-02   992   0.474E-01    0.114E+00
DAV:  10    -0.458275653042E+03   -0.30594E-02   -0.47783E-03   976   0.295E-01    0.560E-01
DAV:  11    -0.458276765754E+03   -0.11127E-02   -0.72480E-04   576   0.156E-01    0.438E-01
DAV:  12    -0.458277132218E+03   -0.36646E-03   -0.54567E-04   584   0.139E-01    0.241E-01
DAV:  13    -0.458277339106E+03   -0.20689E-03   -0.38423E-04   464   0.963E-02    0.312E-01
DAV:  14    -0.458277362066E+03   -0.22959E-04   -0.32638E-04   488   0.832E-02
   1 F= -.45827736E+03 E0= -.45827252E+03  d E =-.969390E-02  mag=     0.4056

  free  energy   TOTEN  =      -458.27736207 eV
  energy  without entropy=     -458.26766816  energy(sigma->0) =     -458.27251511
```

It started from the perfect crystal's positions, with the bonds round one or two ions bent to hold the extra charge, slightly shaken. In 19 steps F fell by 0.27 eV, E0 ended at −458.2725 eV, and the largest force ended at 0.077 eV/Å. The cell's moment is 0.43 μB. The relaxation and the second sampling of k took 28 min of wall time on 16 CPU cores.

Its atoms are Li 1 to 19, Na 20 to 24, Cl 25 to 56, K 57 to 58, Cu 59 to 62 and Ag 63 to 64. These are the relaxed atoms nearest to the carrier, which is placed at the centre of the change in the moments, and any others that moved far or hold much spin, with the moments that VASP found in their spheres.

| Atom | From the carrier (Å) | Offset x, y, z (Å) | Moved (Å) | Moment (μB) |
|---|---|---|---|---|
| Cu60 | 1.90 | 1.66 0.84 −0.36 | 0.24 | 0.26 |
| Cl52 | 2.07 | 1.44 −1.45 −0.31 | 0.04 | 0.02 |
| Cl35 | 2.07 | 0.02 1.59 1.32 | 0.22 | 0.03 |
| K57 | 2.22 | −0.85 −1.31 1.57 | 0.05 | 0.00 |
| Cl46 | 2.58 | −2.27 −0.69 −0.99 | 0.13 | −0.01 |
| Li4 | 2.59 | −1.63 1.80 −0.91 | 0.07 | 0.00 |
| Li2 | 2.69 | −0.19 −1.25 −2.37 | 0.06 | 0.00 |
| Cl50 | 2.75 | 0.43 1.19 −2.45 | 0.03 | 0.01 |
| Cl39 | 3.98 | 2.57 3.01 −0.43 | 0.02 | 0.02 |
| Cl33 | 4.00 | 3.03 0.06 2.61 | 0.06 | 0.01 |
| Cu61 | 4.11 | 0.05 3.87 1.39 | 0.13 | 0.17 |
| Ag63 | 4.27 | 0.53 −4.24 −0.04 | 0.01 | 0.01 |
| Ag64 | 4.31 | −2.41 1.79 3.09 | 0.06 | 0.00 |
| Cl37 | 4.33 | −3.64 2.28 0.55 | 0.04 | 0.00 |
| Cu62 | 4.36 | 2.41 −2.07 2.98 | 0.02 | 0.11 |
| Cu59 | 4.44 | −3.01 −3.09 −1.09 | 0.16 | −0.22 |

VASP's levels round the last filled one were these, in eV.

```
 spin component 1
 k-point     1 :       0.2300    0.2700   -0.3750
  band No.  band energies     occupation
    174       1.5655      1.00000
    175       1.6637      1.00000
    176       1.6668      1.00000
    177       1.7222      1.00000
    178       1.8851      1.00000
    179       2.2432      0.71334
    180       5.4575      0.00000
    181       6.0759      0.00000
    182       6.5518      0.00000
    183       6.7962      0.00000
    184       6.8913      0.00000
    185       6.9973      0.00000
 spin component 2
 k-point     1 :       0.2300    0.2700   -0.3750
  band No.  band energies     occupation
    173       1.5618      1.00000
    174       1.6074      1.00000
    175       1.6995      1.00000
    176       1.8187      1.00000
    177       2.0798      1.00000
    178       2.2081      0.99882
    179       2.2590      0.28784
    180       5.4638      0.00000
    181       6.0818      0.00000
    182       6.5426      0.00000
    183       6.8222      0.00000
    184       6.9076      0.00000
```

The mean potential at the atoms differs from the perfect cell's so that +0.037 eV is added to each, and the perfect cell's highest filled level, 2.663 eV, is taken away. The shares are from VASP's projections on the atoms.

| Spin | Band | Level (eV) | Filling | Atoms spanned | Largest shares |
|---|---|---|---|---|---|
| up | 179 | −0.38 | 0.71 | 1.6 | Cu59 80%, Cl42 4%, Cl46 4% |
| up | 180 | 2.83 | 0.00 | 6.8 | Ag63 34%, Cu60 10%, Ag64 8% |
| down | 178 | −0.42 | 1.00 | 2.3 | Cu62 65%, Cu61 13%, Cu60 6% |
| down | 179 | −0.37 | 0.29 | 4.2 | Cu60 38%, Cu61 25%, Cu62 16% |

Some of these orbitals are only partly filled, so a further distortion or another spin state could lower the energy.

VASP's potentials at the atoms were these, in eV.

```
       1 -29.2089       2 -29.1534       3 -29.0844       4 -29.2294       5 -29.3217
       6 -29.1937       7 -29.0715       8 -29.2647       9 -29.3109      10 -29.2610
      11 -29.1211      12 -29.2206      13 -29.0735      14 -29.1255      15 -28.9925
      16 -29.3837      17 -29.3832      18 -29.2750      19 -29.1832      20 -51.0038
      21 -51.2010      22 -51.1345      23 -51.1445      24 -50.8199      25 -96.1899
      26 -96.1556      27 -96.3511      28 -96.1450      29 -96.2989      30 -96.1523
      31 -96.3237      32 -96.1276      33 -96.3946      34 -95.8923      35 -96.6479
      36 -96.1744      37 -96.1171      38 -96.6776      39 -96.3483      40 -96.0613
      41 -96.3378      42 -96.3146      43 -96.3115      44 -96.6064      45 -96.6422
      46 -96.1718      47 -96.3127      48 -96.6128      49 -96.1229      50 -96.3495
      51 -96.0826      52 -96.3727      53 -96.1315      54 -96.0951      55 -96.1499
      56 -96.0818      57 -13.9641      58 -13.9293      59 -73.0943      60 -73.2638
      61 -72.9380      62 -72.7364      63 -80.1704      64 -80.0139
```

The point-charge model gives +0.138 eV for the images. Beyond 4.89 Å the 34 far atoms' potentials differ from the model's by +0.009 V, with a scatter of 0.055 V. So E_corr = 0.138 − (+1)(0.009) = +0.129 eV.

E_defect − E_perfect = −458.2725 − (−455.8332) = −2.439 eV.

With the second sampling of k the same atoms gave this.

```
   1 F= -.45826982E+03 E0= -.45826417E+03  d E =-.112838E-01  mag=    -0.0000
```

There the difference is −458.2642 − (−455.8319) = −2.432 eV. The error bar is √(0.007² + 0.055² + 0.004²), which is rounded to 0.06 eV.

Against a free hole at the band's edge its energy is −2.439 + 0.129 + (+1)(1.530) = −0.78 ± 0.06 eV, or +0.37 eV with the edge of r²SCAN+rVV10. A negative value means that it traps itself.

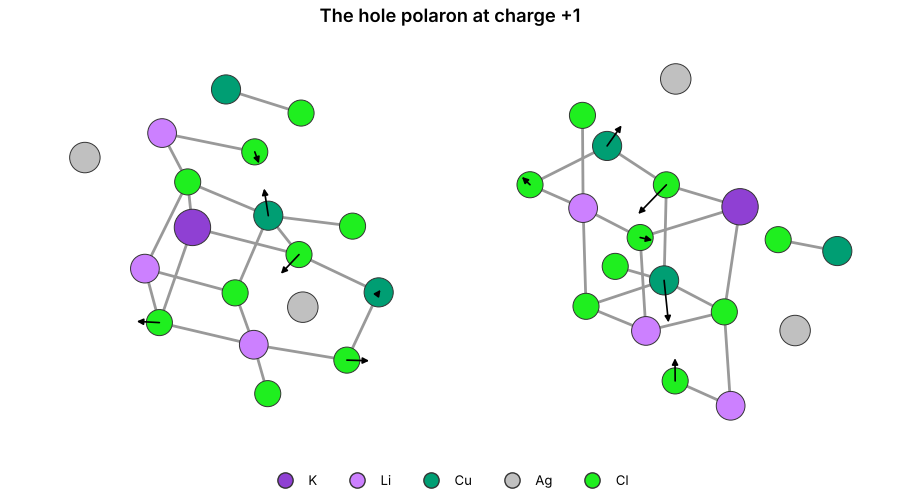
The relaxed atoms within 4.4 Å of the hole polaron at charge +1, in two views. An arrow starts at an atom's new place and shows the move that brought it there, 5 times enlarged, where that is over 0.1 Å.

#### An added electron

VASP printed this energy after each step of the relaxation, in eV, and then these last iterations.

```
   1 F= -.45014516E+03 E0= -.45014516E+03  d E =-.827156E-12  mag=     1.0014
   1 F= -.45044183E+03 E0= -.45044183E+03  d E =-.450442E+03  mag=     1.0000
   2 F= -.45066464E+03 E0= -.45066464E+03  d E =-.450665E+03  mag=     1.0000
   3 F= -.45070902E+03 E0= -.45070902E+03  d E =-.450709E+03  mag=     1.0000
   4 F= -.45073524E+03 E0= -.45073524E+03  d E =-.450735E+03  mag=     1.0000
   5 F= -.45074249E+03 E0= -.45074249E+03  d E =-.450742E+03  mag=     1.0000
   6 F= -.45074755E+03 E0= -.45074755E+03  d E =-.450748E+03  mag=     1.0000
   7 F= -.45075219E+03 E0= -.45075219E+03  d E =-.450752E+03  mag=     1.0000
   8 F= -.45075493E+03 E0= -.45075493E+03  d E =-.450755E+03  mag=     1.0000
   9 F= -.45075839E+03 E0= -.45075839E+03  d E =-.450758E+03  mag=     1.0000
  10 F= -.45076338E+03 E0= -.45076338E+03  d E =-.450763E+03  mag=     1.0000
  11 F= -.45076858E+03 E0= -.45076858E+03  d E =-.450769E+03  mag=     1.0000
  12 F= -.45079872E+03 E0= -.45079872E+03  d E =-.450799E+03  mag=     1.0000
  13 F= -.45080314E+03 E0= -.45080314E+03  d E =-.450803E+03  mag=     1.0000
  14 F= -.45082931E+03 E0= -.45082931E+03  d E =-.450829E+03  mag=     1.0000
  15 F= -.45085046E+03 E0= -.45085046E+03  d E =-.450850E+03  mag=     1.0000
  16 F= -.45083431E+03 E0= -.45083431E+03  d E =-.450834E+03  mag=     1.0000
  17 F= -.45090381E+03 E0= -.45090381E+03  d E =-.450904E+03  mag=     1.0000
  18 F= -.45092291E+03 E0= -.45092291E+03  d E =-.450923E+03  mag=     1.0000
  19 F= -.45093651E+03 E0= -.45093651E+03  d E =-.450937E+03  mag=     1.0000
  20 F= -.45097889E+03 E0= -.45097889E+03  d E =-.450979E+03  mag=     1.0000
  21 F= -.45099147E+03 E0= -.45099147E+03  d E =-.450991E+03  mag=     1.0000
  22 F= -.45100694E+03 E0= -.45100694E+03  d E =-.451007E+03  mag=     1.0000
  23 F= -.45101875E+03 E0= -.45101875E+03  d E =-.451019E+03  mag=     1.0000
  24 F= -.45103424E+03 E0= -.45103424E+03  d E =-.451034E+03  mag=     1.0000
  25 F= -.45105635E+03 E0= -.45105635E+03  d E =-.451056E+03  mag=     1.0000
  26 F= -.45108627E+03 E0= -.45108627E+03  d E =-.451086E+03  mag=     1.0000
  27 F= -.45107245E+03 E0= -.45107245E+03  d E =-.451072E+03  mag=     1.0000
  28 F= -.45112605E+03 E0= -.45112605E+03  d E =-.451126E+03  mag=     1.0000
  29 F= -.45113536E+03 E0= -.45113536E+03  d E =-.451135E+03  mag=     1.0000
  30 F= -.45116334E+03 E0= -.45116334E+03  d E =-.451163E+03  mag=     1.0000
  31 F= -.45121678E+03 E0= -.45121678E+03  d E =-.451217E+03  mag=     1.0000
  32 F= -.45125487E+03 E0= -.45125487E+03  d E =-.451255E+03  mag=     1.0000
  33 F= -.45129505E+03 E0= -.45129505E+03  d E =-.451295E+03  mag=     1.0000
  34 F= -.45133030E+03 E0= -.45133030E+03  d E =-.451330E+03  mag=     1.0000
  35 F= -.45138508E+03 E0= -.45138508E+03  d E =-.451385E+03  mag=     1.0000
  36 F= -.45142125E+03 E0= -.45142125E+03  d E =-.451421E+03  mag=     1.0000
  37 F= -.45146298E+03 E0= -.45146298E+03  d E =-.451463E+03  mag=     1.0000
  38 F= -.45149060E+03 E0= -.45149060E+03  d E =-.451491E+03  mag=     1.0000
  39 F= -.45150779E+03 E0= -.45150779E+03  d E =-.451508E+03  mag=     1.0000
  40 F= -.45152663E+03 E0= -.45152663E+03  d E =-.451527E+03  mag=     1.0000
  41 F= -.45154143E+03 E0= -.45154143E+03  d E =-.451541E+03  mag=     1.0000
  42 F= -.45155007E+03 E0= -.45155007E+03  d E =-.451550E+03  mag=     1.0000
  43 F= -.45155909E+03 E0= -.45155909E+03  d E =-.451559E+03  mag=     1.0000
  44 F= -.45156743E+03 E0= -.45156743E+03  d E =-.451567E+03  mag=     1.0000
  45 F= -.45157276E+03 E0= -.45157276E+03  d E =-.451573E+03  mag=     1.0000
  46 F= -.45157701E+03 E0= -.45157701E+03  d E =-.451577E+03  mag=     1.0000
   1 F= -.45157933E+03 E0= -.45157933E+03  d E =-.449090E-20  mag=     1.0000
   1 F= -.45157384E+03 E0= -.45157384E+03  d E =-.709597E-21  mag=     1.0000
   1 F= -.45158130E+03 E0= -.45158130E+03  d E =-.873389E-19  mag=     1.0000

       N       E                     dE             d eps       ncg     rms          rms(c)
...
DAV:   5    -0.451587920025E+03    0.28789E-02   -0.10797E-01  1088   0.315E+00    0.103E+00
DAV:   6    -0.451585703302E+03    0.22167E-02   -0.14253E-02  1096   0.703E-01    0.651E-01
DAV:   7    -0.451581928236E+03    0.37751E-02   -0.16528E-02  1088   0.650E-01    0.230E-01
DAV:   8    -0.451581526207E+03    0.40203E-03   -0.48933E-03  1072   0.505E-01    0.265E-01
DAV:   9    -0.451581371239E+03    0.15497E-03   -0.14378E-03  1040   0.169E-01    0.160E-01
DAV:  10    -0.451581296465E+03    0.74774E-04   -0.21032E-04   528   0.123E-01
   1 F= -.45158130E+03 E0= -.45158130E+03  d E =-.873389E-19  mag=     1.0000

  free  energy   TOTEN  =      -451.58129647 eV
  energy  without entropy=     -451.58129647  energy(sigma->0) =     -451.58129647
```

It started from the perfect crystal's positions, with the bonds round one or two ions bent to hold the extra charge, slightly shaken. In 50 steps F fell by 1.44 eV, E0 ended at −451.5813 eV, and the largest force ended at 0.052 eV/Å. The cell's moment is 1.00 μB. The relaxation and the second sampling of k took 100 min of wall time on 16 CPU cores.

Its atoms are Li 1 to 19, Na 20 to 24, Cl 25 to 56, K 57 to 58, Cu 59 to 62 and Ag 63 to 64. These are the relaxed atoms nearest to the carrier, which is placed at the centre of the change in the moments, and any others that moved far or hold much spin, with the moments that VASP found in their spheres.

| Atom | From the carrier (Å) | Offset x, y, z (Å) | Moved (Å) | Moment (μB) |
|---|---|---|---|---|
| Cu59 | 1.44 | −1.05 0.87 −0.46 | 0.92 | 0.15 |
| Cu61 | 1.50 | −0.55 −1.27 0.58 | 1.68 | 0.13 |
| Ag63 | 1.52 | 1.51 0.14 0.07 | 0.48 | 0.15 |
| Cl45 | 2.47 | 0.11 0.22 −2.45 | 0.60 | 0.08 |
| Cl48 | 2.71 | −0.38 −0.36 2.66 | 0.46 | 0.07 |
| K57 | 3.19 | 0.30 2.53 1.91 | 0.11 | 0.02 |
| Cl41 | 3.21 | −2.45 −1.98 −0.64 | 0.09 | 0.01 |
| Cl39 | 3.24 | 0.83 −3.13 −0.11 | 0.11 | 0.02 |
| Li7 | 3.28 | −0.53 −2.40 −2.17 | 0.16 | 0.00 |
| Cl42 | 3.47 | −3.19 1.12 0.76 | 0.27 | 0.01 |
| Cl46 | 3.54 | −1.04 3.30 −0.71 | 0.12 | 0.01 |
| Li2 | 3.59 | 0.93 2.72 −2.14 | 0.12 | 0.00 |
| Cl52 | 3.73 | 2.70 2.57 −0.03 | 0.16 | 0.01 |
| Cl43 | 4.02 | 3.72 −0.77 −1.32 | 0.04 | 0.00 |

These pairs are much closer than any of their kind in the perfect crystal: Cu–Cu at 2.42 Å, Cu–Ag at 2.55 Å and Cu–Ag at 2.71 Å.

VASP's levels round the last filled one were these, in eV.

```
 spin component 1
 k-point     1 :       0.2300    0.2700   -0.3750
  band No.  band energies     occupation
    175       2.1354      1.00000
    176       2.2055      1.00000
    177       2.3236      1.00000
    178       2.3784      1.00000
    179       2.5655      1.00000
    180       3.6188      1.00000
    181       5.8786      0.00000
    182       6.1498      0.00000
    183       6.5778      0.00000
    184       6.8128      0.00000
    185       7.2176      0.00000
    186       7.4202      0.00000
 spin component 2
 k-point     1 :       0.2300    0.2700   -0.3750
  band No.  band energies     occupation
    174       2.0400      1.00000
    175       2.1823      1.00000
    176       2.2319      1.00000
    177       2.3507      1.00000
    178       2.4888      1.00000
    179       2.5804      1.00000
    180       4.1534      0.00000
    181       5.9336      0.00000
    182       6.2621      0.00000
    183       6.7272      0.00000
    184       6.8427      0.00000
    185       7.2722      0.00000
```

The mean potential at the atoms differs from the perfect cell's so that +0.021 eV is added to each, and the perfect cell's highest filled level, 2.663 eV, is taken away. The shares are from VASP's projections on the atoms.

| Spin | Band | Level (eV) | Filling | Atoms spanned | Largest shares |
|---|---|---|---|---|---|
| up | 180 | 0.98 | 1.00 | 6.6 | Cu59 22%, Ag63 21%, Cu61 20% |
| up | 181 | 3.24 | 0.00 | 10.1 | Ag64 26%, Cu60 9%, Ag63 9% |
| down | 179 | −0.06 | 1.00 | 1.7 | Cu60 76%, Cu59 5%, Cu61 3% |
| down | 180 | 1.51 | 0.00 | 6.5 | Ag63 23%, Cu59 21%, Cu61 20% |

VASP's potentials at the atoms were these, in eV.

```
       1 -29.3375       2 -29.3429       3 -29.0841       4 -29.3058       5 -29.4575
       6 -29.4366       7 -29.2735       8 -29.3797       9 -29.4448      10 -29.1050
      11 -29.2767      12 -29.2530      13 -29.1900      14 -29.2946      15 -29.1394
      16 -29.1386      17 -29.5019      18 -29.4408      19 -29.2245      20 -51.1498
      21 -51.1485      22 -51.3672      23 -51.1418      24 -51.0160      25 -96.3280
      26 -96.2501      27 -96.4004      28 -96.1685      29 -96.3355      30 -96.3156
      31 -96.4120      32 -96.2566      33 -96.4648      34 -95.9257      35 -96.0832
      36 -96.1971      37 -96.3214      38 -96.4160      39 -96.5868      40 -96.1255
      41 -96.3672      42 -95.9783      43 -96.2970      44 -96.0601      45 -96.4005
      46 -96.3107      47 -96.0608      48 -96.0508      49 -96.3475      50 -96.3119
      51 -96.1359      52 -96.3403      53 -96.2152      54 -96.3365      55 -96.3385
      56 -96.0212      57 -13.8515      58 -14.1262      59 -72.3665      60 -72.1147
      61 -72.5941      62 -72.2945      63 -80.0619      64 -79.9748
```

The point-charge model gives +0.138 eV for the images. Beyond 4.89 Å the 40 far atoms' potentials differ from the model's by −0.016 V, with a scatter of 0.113 V. So E_corr = 0.138 − (−1)(−0.016) = +0.122 eV.

E_defect − E_perfect = −451.5813 − (−455.8332) = 4.252 eV.

With the second sampling of k the same atoms gave this.

```
   1 F= -.45156689E+03 E0= -.45156689E+03  d E =-.295483E-20  mag=     1.0000
```

There the difference is −451.5669 − (−455.8319) = 4.265 eV. The error bar is √(0.013² + 0.113² + 0.002²), which is rounded to 0.12 eV.

Against a free electron at the band's edge its energy is 4.252 + 0.122 + (−1)(5.433) = −1.06 ± 0.12 eV, or −0.78 eV with the edge of r²SCAN+rVV10. A negative value means that it traps itself.

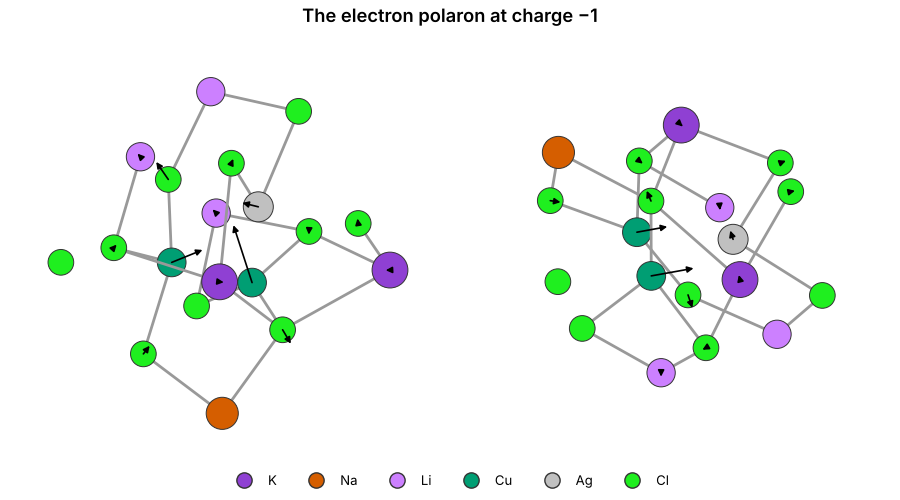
The relaxed atoms within 4.5 Å of the electron polaron at charge −1, in two views. An arrow starts at an atom's new place and shows the move that brought it there, at true scale, where that is over 0.1 Å.

### All the formation energies

| Defect | Charge | fixed by the rival phases (eV) | Error bar (eV) |
|---|---|---|---|
| K vacancy | +1 | −0.90 | 0.27 |
| K vacancy | 0 | −0.32 | 0.02 |
| K vacancy | −1 | 0.75 | 0.05 |
| K interstitial | +1 | 0.26 | 0.24 |
| K interstitial | 0 | 2.93 | 0.01 |
| K interstitial | −1 | 6.87 | 0.22 |
| K-on-Na antisite | 0 | 0.20 | 0.01 |
| K-on-Li antisite | 0 | 0.37 | 0.01 |
| K-on-Cu antisite | 0 | 0.30 | 0.02 |
| K-on-Ag antisite | 0 | 0.33 | 0.03 |
| Na vacancy | +1 | −0.77 | 0.12 |
| Na vacancy | 0 | −0.29 | 0.01 |
| Na vacancy | −1 | 0.76 | 0.04 |
| Na interstitial | +1 | −0.24 | 0.22 |
| Na interstitial | 0 | 2.36 | 0.02 |
| Na interstitial | −1 | 6.47 | 0.20 |
| Na-on-K antisite | 0 | −0.03 | 0.01 |
| Na-on-K antisite | −1 | 3.68 | 0.13 |
| Na-on-K antisite | −2 | 5.42 | 0.36 |
| Na-on-Li antisite | 0 | −0.04 | 0.01 |
| Na-on-Cu antisite | 0 | −0.19 | 0.02 |
| Na-on-Ag antisite | 0 | 0.01 | 0.01 |
| Li vacancy | +1 | −0.65 | 0.19 |
| Li vacancy | 0 | −0.26 | 0.01 |
| Li vacancy | −1 | 0.77 | 0.08 |
| Li interstitial | +1 | 0.29 | 0.06 |
| Li interstitial | 0 | 3.10 | 0.01 |
| Li interstitial | −1 | 4.89 | 0.21 |
| Li-on-K antisite | 0 | 0.18 | 0.01 |
| Li-on-K antisite | −1 | 3.92 | 0.11 |
| Li-on-K antisite | −2 | 7.00 | 0.32 |
| Li-on-Na antisite | 0 | −0.11 | 0.01 |
| Li-on-Na antisite | −1 | 2.73 | 0.22 |
| Li-on-Na antisite | −2 | 5.14 | 0.67 |
| Li-on-Cu antisite | 0 | −0.20 | 0.02 |
| Li-on-Ag antisite | 0 | 0.04 | 0.01 |
| Cu vacancy | +1 | −0.39 | 0.08 |
| Cu vacancy | 0 | −0.27 | 0.02 |
| Cu vacancy | −1 | 0.62 | 0.09 |
| Cu interstitial | +1 | −0.06 | 0.06 |
| Cu interstitial | 0 | 2.64 | 0.01 |
| Cu interstitial | −1 | 4.76 | 0.11 |
| Cu-on-K antisite | 0 | 0.03 | 0.02 |
| Cu-on-K antisite | −1 | 2.92 | 0.11 |
| Cu-on-K antisite | −2 | 5.11 | 0.25 |
| Cu-on-Na antisite | 0 | 0.07 | 0.01 |
| Cu-on-Na antisite | −1 | 3.48 | 0.11 |
| Cu-on-Na antisite | −2 | 6.56 | 0.24 |
| Cu-on-Li antisite | 0 | 0.12 | 0.02 |
| Cu-on-Li antisite | −1 | 2.93 | 0.17 |
| Cu-on-Li antisite | −2 | 5.24 | 0.49 |
| Cu-on-Ag antisite | 0 | 0.28 | 0.01 |
| Ag vacancy | +1 | −0.86 | 0.11 |
| Ag vacancy | 0 | −0.35 | 0.02 |
| Ag vacancy | −1 | 0.73 | 0.06 |
| Ag interstitial | +1 | 0.12 | 0.05 |
| Ag interstitial | 0 | 2.66 | 0.01 |
| Ag interstitial | −1 | 4.79 | 0.14 |
| Ag-on-K antisite | 0 | −0.03 | 0.03 |
| Ag-on-K antisite | −1 | 2.40 | 0.13 |
| Ag-on-K antisite | −2 | 4.54 | 0.31 |
| Ag-on-Na antisite | 0 | −0.05 | 0.01 |
| Ag-on-Na antisite | −1 | 3.22 | 0.09 |
| Ag-on-Na antisite | −2 | 5.53 | 0.30 |
| Ag-on-Li antisite | 0 | −0.04 | 0.01 |
| Ag-on-Li antisite | −1 | 2.80 | 0.20 |
| Ag-on-Li antisite | −2 | 5.68 | 0.34 |
| Ag-on-Cu antisite | 0 | −0.25 | 0.01 |
| Ag-on-Cu antisite | −1 | 3.53 | 0.10 |
| Ag-on-Cu antisite | −2 | 5.18 | 0.50 |
| Cl vacancy | +1 | −0.01 | 0.10 |
| Cl vacancy | 0 | 2.75 | 0.02 |
| Cl vacancy | −1 | 3.16 | 0.10 |
| Cl interstitial | +1 | 0.41 | 0.25 |
| Cl interstitial | 0 | 0.92 | 0.01 |
| Cl interstitial | −1 | 2.08 | 0.10 |

These are for a Fermi level at the valence band's top, and each grows by its charge times the Fermi level.

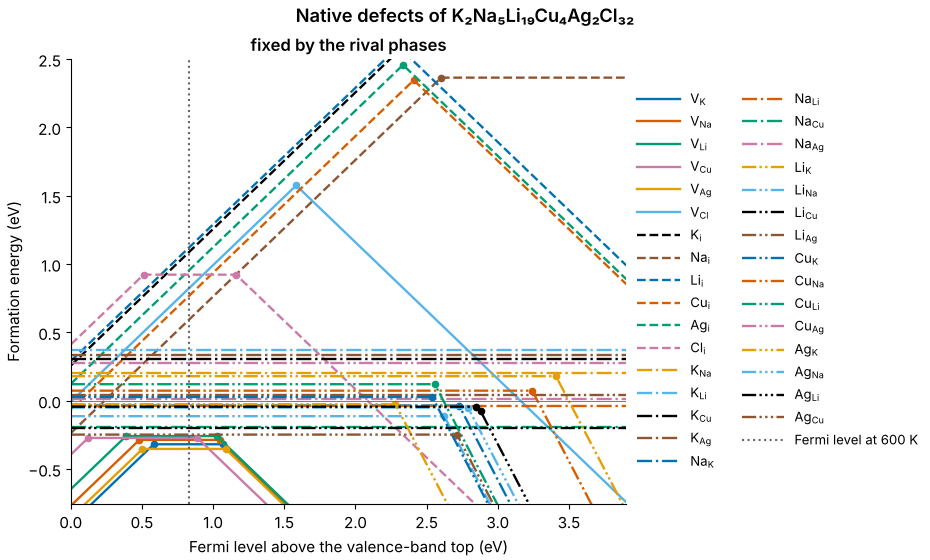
Each defect's formation energy against the Fermi level, in the lowest of the charge states that gave an energy, at the chemical potentials that the neighbouring phases fix. A line's slope is the charge, and a dot is a transition level. Vacancies (V) are solid, interstitials (i) dashed and antisites dash-dotted. The dotted line is the Fermi level at which the undoped crystal is neutral at 600 K. Lines above 2.5 eV or below −0.8 eV are cut off.

| Defect | Transition levels (eV above the valence band's top) |
|---|---|
| K vacancy | (+1/0) at 0.58 ± 0.27; (0/−1) at 1.07 ± 0.05 (at +1 a hole is on a host Cu 6.4 Å away) (at 0 the hole is on a host Cu 3.8 Å away) |
| K interstitial | (+1/0) at 2.67 ± 0.24 |
| K-on-Na antisite | 0 throughout, of the charges tried |
| K-on-Li antisite | 0 throughout, of the charges tried |
| K-on-Cu antisite | 0 throughout, of the charges tried |
| K-on-Ag antisite | 0 throughout, of the charges tried |
| Na vacancy | (+1/0) at 0.48 ± 0.12; (0/−1) at 1.05 ± 0.04 (at +1 a hole is on a host Cu 4.3 Å away) |
| Na interstitial | (+1/0) at 2.60 ± 0.22 |
| Na-on-K antisite | (0/−2) at 2.73 ± 0.18 |
| Na-on-Li antisite | 0 throughout, of the charges tried |
| Na-on-Cu antisite | 0 throughout, of the charges tried |
| Na-on-Ag antisite | 0 throughout, of the charges tried |
| Li vacancy | (+1/0) at 0.39 ± 0.18; (0/−1) at 1.03 ± 0.08 (at +1 a hole is on a host Cu 5.9 Å away) |
| Li interstitial | (+1/−1) at 2.30 ± 0.11 |
| Li-on-K antisite | (0/−2) at 3.41 ± 0.16 |
| Li-on-Na antisite | (0/−2) at 2.62 ± 0.33 |
| Li-on-Cu antisite | 0 throughout, of the charges tried |
| Li-on-Ag antisite | 0 throughout, of the charges tried |
| Cu vacancy | (+1/0) at 0.12 ± 0.08; (0/−1) at 0.89 ± 0.08 (at +1 a hole is on a host Cu 3.8 Å away) (at 0 the hole is on a host Cu 6.1 Å away) |
| Cu interstitial | (+1/−1) at 2.41 ± 0.06 |
| Cu-on-K antisite | (0/−2) at 2.54 ± 0.12 |
| Cu-on-Na antisite | (0/−2) at 3.24 ± 0.12 |
| Cu-on-Li antisite | (0/−2) at 2.56 ± 0.25 |
| Cu-on-Ag antisite | 0 throughout, of the charges tried |
| Ag vacancy | (+1/0) at 0.50 ± 0.11; (0/−1) at 1.09 ± 0.05 (doubtful: partly filled orbitals at 0) (at +1 a hole is on a host Cu 3.8 Å away) (at 0 the hole is on a host Cu 3.8 Å away) |
| Ag interstitial | (+1/−1) at 2.33 ± 0.07 |
| Ag-on-K antisite | (0/−2) at 2.28 ± 0.15 |
| Ag-on-Na antisite | (0/−2) at 2.79 ± 0.15 |
| Ag-on-Li antisite | (0/−1) at 2.85 ± 0.19; (−1/−2) at 2.88 ± 0.39 |
| Ag-on-Cu antisite | (0/−2) at 2.71 ± 0.25 |
| Cl vacancy | (+1/−1) at 1.58 ± 0.07 |
| Cl interstitial | (+1/0) at 0.51 ± 0.25; (0/−1) at 1.16 ± 0.10 (at +1 a hole is on a host Cu 4.1 Å away) |

The valence top is a level of single Cu ions, on which holes trap themselves by 0.78 eV. So where a host Cu holds a defect's carrier, a transition level no more than 0.1 eV deeper than that is that of the host's own holes, which the defect hardly binds. Each charge's carriers may have ended on other ions, so such a level that skips a charge is no sign of a negative U.

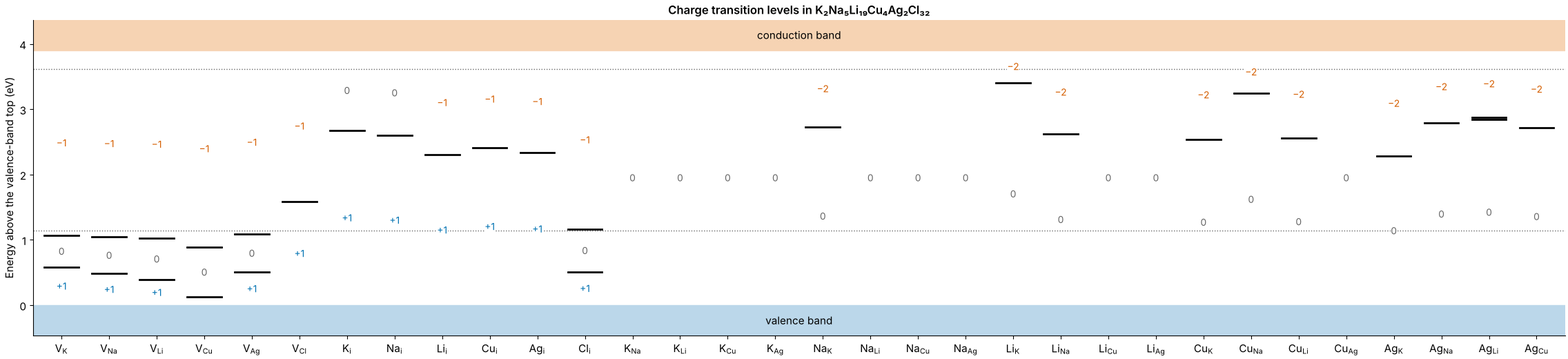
Each defect's transition levels in the gap, as black bars, with the charge that it takes for a Fermi level between them. Only some charges were tried, so a level can be missing, most of all for a dear defect. A defect without a bar keeps one of those charges across the gap, and a range too narrow for a label has none. The band edges are HSE06's, and the dotted lines are those of r²SCAN+rVV10.

### Disorder that keeps the composition

A set of defects that changes neither the composition nor the charge has an energy that depends on no chemical potential or band edge. Its members are far apart, and take the cheapest of their calculated charges that cancel, one for each kind. Where a charge gave no energy, that can force unlikely ones, and the sum is only an upper bound. In its error bar their changes with k add with their signs. A set whose energy is negative means that this ordering isn't the lowest, so the equilibrium below is only formal.

| Set | Defects | Their E_f against the pure elements (eV) | Sum (eV) | For each defect (eV) |
|---|---|---|---|---|
| Na–Li exchange | Na-on-Li antisite at 0, Li-on-Na antisite at 0 | (−0.11) + (−0.04) | −0.15 ± 0.01 | −0.08 |
| Na–Cu exchange | Na-on-Cu antisite at 0, Cu-on-Na antisite at 0 | (−3.25) + (3.13) | −0.12 ± 0.02 | −0.06 |
| Li–Cu exchange | Li-on-Cu antisite at 0, Cu-on-Li antisite at 0 | (−3.19) + (3.11) | −0.08 ± 0.01 | −0.04 |
| Na–Ag exchange | Na-on-Ag antisite at 0, Ag-on-Na antisite at 0 | (−2.98) + (2.94) | −0.04 ± 0.01 | −0.02 |
| Li–Ag exchange | Li-on-Ag antisite at 0, Ag-on-Li antisite at 0 | (−2.88) + (2.88) | 0.00 ± 0.01 | 0.00 |
| Cu–Ag exchange | Cu-on-Ag antisite at 0, Ag-on-Cu antisite at 0 | (0.34) + (−0.31) | 0.03 ± 0.01 | 0.02 |
| K–Na exchange | K-on-Na antisite at 0, Na-on-K antisite at 0 | (−0.03) + (0.20) | 0.17 ± 0.02 | 0.08 |
| K–Ag exchange | K-on-Ag antisite at 0, Ag-on-K antisite at 0 | (−2.90) + (3.20) | 0.31 ± 0.01 | 0.15 |
| K–Cu exchange | K-on-Cu antisite at 0, Cu-on-K antisite at 0 | (−2.99) + (3.32) | 0.33 ± 0.01 | 0.16 |
| Na Frenkel pair | Na vacancy at −1, Na interstitial at +1 | (3.77) + (−3.25) | 0.52 ± 0.23 | 0.26 |
| K–Li exchange | K-on-Li antisite at 0, Li-on-K antisite at 0 | (0.07) + (0.48) | 0.55 ± 0.02 | 0.28 |
| Cu Frenkel pair | Cu vacancy at −1, Cu interstitial at +1 | (0.58) + (−0.02) | 0.55 ± 0.11 | 0.28 |
| Schottky set | 2 × Ag vacancy at −1, 32 × Cl vacancy at +1, 4 × Cu vacancy at −1, 2 × K vacancy at −1, 19 × Li vacancy at −1, 5 × Na vacancy at −1 | 2 × (0.76) + 32 × (0.99) + 4 × (0.58) + 2 × (4.00) + 19 × (3.71) + 5 × (3.77), with 64 atoms returned to the crystal at −1.708 each | 23.58 ± 3.46 | 0.37 |
| Ag Frenkel pair | Ag vacancy at −1, Ag interstitial at +1 | (0.76) + (0.10) | 0.86 ± 0.08 | 0.43 |
| K Frenkel pair | K vacancy at −1, K interstitial at +1 | (4.00) + (−2.99) | 1.01 ± 0.25 | 0.50 |
| Li Frenkel pair | Li vacancy at −1, Li interstitial at +1 | (3.71) + (−2.66) | 1.06 ± 0.10 | 0.53 |
| Cl Frenkel pair | Cl vacancy at +1, Cl interstitial at −1 | (0.99) + (1.09) | 2.08 ± 0.14 | 1.04 |

### Equilibrium

A charge state's concentration is its sites per cm³ times exp(−E_f/kT), held below the number of sites, which a defect's charges share, and the Fermi level is where all charges cancel. Different defects don't compete for a site. Only the chosen site and its equivalents are counted. The entropy of vibrations and of spins is left out, as are clusters of defects. Free carriers follow Boltzmann's statistics in one parabolic valley, whose mass comes from the curvatures along x, y and z at the band's very edge. Those are taken from the calculation that relaxed the crystal. In a band this undercounts the states, and so the carriers, if there are several valleys, other bands near the edge, or a heavy direction between the axes. For holes the inverse masses along x, y and z are 0.063, 0.105 and 0.000, of which any under 0.02 in size counts as that, so the mass is (1² × 15.87 × 9.52 × 50.00)^(1/3) = 19.63, where the first factor is the edge's degeneracy. For electrons the inverse masses along x, y and z are 1.449, 2.026 and 1.029, so the mass is (1² × 0.69 × 0.49 × 0.97)^(1/3) = 0.69, where the first factor is the edge's degeneracy. A band then offers 2(2πmkT/h²)^(3/2) states, but a level of single ions no more than one for each ion on its site and the equivalent ones. At 600 K that is 8.4×10²⁰ cm⁻³ for holes and 4.1×10¹⁹ cm⁻³ for electrons. Self-trapped carriers count towards the neutrality too, with one site on each ion of the kind that holds them, within that same limit. The temperatures are chosen to show the trend, and aren't a recipe for growth. The crystal may not survive the higher ones.

#### fixed by the rival phases

|  | 450 K | 600 K | 750 K | 900 K | E_f at 600 K (eV) |
|---|---|---|---|---|---|
| Fermi level (eV) | 0.83 | 0.83 | 0.82 | 0.82 |  |
| Ag-on-Cu antisite at 0 (cm⁻³) | 8.4×10²⁰ | 8.3×10²⁰ | 8.2×10²⁰ | 8.1×10²⁰ | −0.25 |
| Ag vacancy at 0 (cm⁻³) | 8.4×10²⁰ | 8.3×10²⁰ | 8.2×10²⁰ | 7.9×10²⁰ | −0.35 |
| Na vacancy at 0 (cm⁻³) | 8.4×10²⁰ | 8.2×10²⁰ | 8.0×10²⁰ | 7.7×10²⁰ | −0.29 |
| K vacancy at 0 (cm⁻³) | 8.4×10²⁰ | 8.2×10²⁰ | 8.0×10²⁰ | 7.6×10²⁰ | −0.32 |
| Li-on-Cu antisite at 0 (cm⁻³) | 8.4×10²⁰ | 8.2×10²⁰ | 8.0×10²⁰ | 7.8×10²⁰ | −0.20 |
| Na-on-Cu antisite at 0 (cm⁻³) | 8.3×10²⁰ | 8.2×10²⁰ | 8.0×10²⁰ | 7.8×10²⁰ | −0.19 |
| Li vacancy at 0 (cm⁻³) | 8.3×10²⁰ | 8.2×10²⁰ | 7.9×10²⁰ | 7.6×10²⁰ | −0.26 |
| Li-on-Na antisite at 0 (cm⁻³) | 8.0×10²⁰ | 7.6×10²⁰ | 7.2×10²⁰ | 6.8×10²⁰ | −0.11 |
| Cu vacancy at 0 (cm⁻³) | 6.8×10²⁰ | 6.4×10²⁰ | 6.1×10²⁰ | 5.9×10²⁰ | −0.27 |
| Ag-on-Na antisite at 0 (cm⁻³) | 6.6×10²⁰ | 6.1×10²⁰ | 5.8×10²⁰ | 5.5×10²⁰ | −0.05 |
| Ag-on-Li antisite at 0 (cm⁻³) | 6.3×10²⁰ | 5.9×10²⁰ | 5.6×10²⁰ | 5.3×10²⁰ | −0.04 |
| Na-on-Li antisite at 0 (cm⁻³) | 6.2×10²⁰ | 5.8×10²⁰ | 5.5×10²⁰ | 5.3×10²⁰ | −0.04 |
| Na-on-K antisite at 0 (cm⁻³) | 6.0×10²⁰ | 5.6×10²⁰ | 5.3×10²⁰ | 5.1×10²⁰ | −0.03 |
| Ag-on-K antisite at 0 (cm⁻³) | 5.5×10²⁰ | 5.2×10²⁰ | 5.0×10²⁰ | 4.9×10²⁰ | −0.03 |
| Free holes (cm⁻³) | 3.9×10¹¹ | 9.1×10¹³ | 2.5×10¹⁵ | 2.2×10¹⁶ |  |
| Free electrons (cm⁻³) | under 1 | under 1 | under 1 | 4.0×10² |  |
| Fermi level after cooling to 300 K (eV) | 0.83 | 0.83 | 0.83 | 0.83 |  |
| Free holes after cooling (cm⁻³) | 8.0×10⁶ | 8.0×10⁶ | 8.0×10⁶ | 7.9×10⁶ |  |
| Free electrons after cooling (cm⁻³) | under 1 | under 1 | under 1 | under 1 |  |
| Self-trapped holes (cm⁻³) | 1.7×10²⁰ | 2.3×10²⁰ | 2.8×10²⁰ | 3.2×10²⁰ |  |
| Self-trapped holes after cooling (cm⁻³) | 9.0×10¹⁹ | 9.0×10¹⁹ | 9.0×10¹⁹ | 8.9×10¹⁹ |  |
| Self-trapped electrons (cm⁻³) | under 1 | 4.0×10⁴ | 9.0×10⁷ | 1.5×10¹⁰ |  |
| Self-trapped electrons after cooling (cm⁻³) | under 1 | under 1 | under 1 | under 1 |  |

The neutrality was solved again 300 times, with each formation and trapping energy drawn independently from its error bar. The middle 68% of those put the Fermi level at 600 K at 0.79 to 0.89 eV and the Ag-on-Cu antisite at 0 at 8.3×10²⁰ cm⁻³, and after cooling gave 7.1×10⁵ to 4.5×10⁷ free holes and under 1 free electrons per cm³, with 5.1×10¹⁸ to 3.2×10²⁰ self-trapped holes.

When fixed by the rival phases, the Ag-on-Cu antisite at 0 fills 99% of the sites equivalent to its own at 600 K, which is beyond the dilute limit, so the figures only show that such disorder is easy.

In cooling, each kind of defect keeps the number that it had when hot, and only its charge changes.

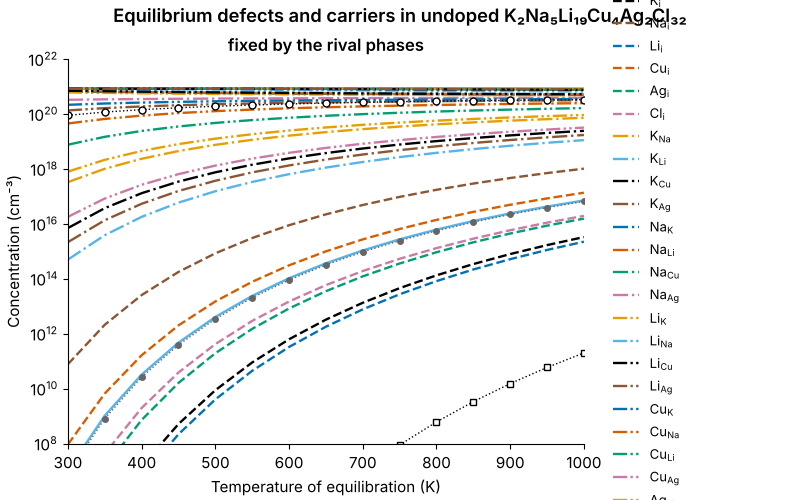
The concentrations of defects, summed over their charge states, and of carriers, if the crystal reaches equilibrium at each temperature. The formation energies and chemical potentials are those at 0 K. Two defects that compensate each other have nearly the same curve, so one can hide the other. What stays below the axis is left out.

### Limits on doping

Doping moves the Fermi level towards a band, which makes the defects of opposite sign cheaper, and it stops where one of them costs nothing. Each limit is taken at the point of the chemical potentials' region that favours it most, which a linear programme finds, and which can lie between corners. For p-type doping that is Δμ = −3.25 eV for K, −3.02 eV for Na, −2.95 eV for Li, 0.04 eV for Cu, −0.02 eV for Ag and −1.00 eV for Cl. For n-type doping that is Δμ = −3.25 eV for K, −3.02 eV for Na, −2.95 eV for Li, 0.04 eV for Cu, −0.02 eV for Ag and −1.00 eV for Cl. Even under the best conditions for p-type doping, the K vacancy at +1 costs nothing once the Fermi level falls to 0.90 eV, which is 0.90 eV short of the valence band. Even under the best conditions for n-type doping, the Cu vacancy at −1 costs nothing once the Fermi level rises to 0.62 eV, which is 3.29 eV short of the conduction band. This says nothing of whether a suitable dopant exists.

### Limits

The supercell has 64 atoms, and a larger one gave no usable comparison. Each kind was calculated on one site, from one start for each charge, except for the few that were started again, where the lowest corrected formation energy counts. Clusters and impurities are left out, so the commonest defect is only that among defects of single atoms. In 4 of the states that count the energy had nearly stopped falling, but a force of over 0.1 eV/Å was left. The error bars cover the k-points, the charge correction and the unfinished relaxation, and leave out the cell's size, the functional and any lower minimum that no start found. The two functionals put the valence and conduction edges 1.14 and 0.28 eV apart. A level's distance from an edge depends on the functional by at least that much, and by more for any that gives a wider gap than HSE06. A level outside the semilocal gap is in the gap only by that shift, and may really be shallow. Charges beyond those listed weren't tried. Semilocal DFT tends to bind holes too weakly. Only one of the polymorph's orderings was used, and it stands for orderings with 75% of the weight at 300 K.



## Dopants and hydrogen in polymorph F2 of K₂Na₅Li₁₉Cu₄Ag₂Cl₃₂

### The set-up

A dopant is useful if it takes a site as an ion of another charge, and leaves its spare electron or hole in a band. For each of the crystal's ions, the ion of one charge more or less that is nearest to it in tabulated radius, from a list of common dopants, was tried where one was near enough. Hydrogen, which gets into most crystals, was put between the sites.

The supercell of 64 atoms, the settings of VASP's r²SCAN+rVV10, the formation energy and the crystal's chemical potentials are those of the native point defects. There the perfect cell's energy was −455.8332 eV, and HSE06's band edges gave E_v = 1.530 eV and a gap of 3.90 eV.

The valence top is a level of single Cu ions, on which holes trap themselves by 0.78 eV. So where a host Cu holds a defect's carrier, a transition level no more than 0.1 eV deeper than that is that of the host's own holes, which the defect hardly binds. Each charge's carriers may have ended on other ions, so such a level that skips a charge is no sign of a negative U.

### The dopants' chemical potentials

Each dopant is as rich as it can be without forming its pure element, or one of a few of its binaries with the crystal's elements. Unlike the crystal's own competing phases, these keep their calculated energies. Its other compounds weren't calculated, and any that form first would raise its formation energy, so these values favour dissolving it. The transition levels don't depend on that. A substitute was tried ionised and neutral, and with one more carrier if the neutral one kept its first, since two carriers together can be cheaper than one.

VASP's last line for each pure dopant is this, with the cell that it's for.

```
Ca1     1 F= -.67532864E+01 E0= -.67508473E+01  d E =-.487821E-02
Zn2     1 F= -.17116649E+02 E0= -.17116188E+02  d E =-.922897E-03
Ba2     1 F= -.52396859E+02 E0= -.52392054E+02  d E =-.960953E-02
S32     1 F= -.25202777E+03 E0= -.25202777E+03  d E =-.457657E-12
Sr1     1 F= -.14836119E+02 E0= -.14831799E+02  d E =-.864043E-02
H2      1 F= -.67942095E+01 E0= -.67942095E+01  d E =-.125739E-33
```

So for each atom they have −6.7508 eV for Ca, −8.5581 eV for Zn, −26.1960 eV for Ba, −7.8759 eV for S, −14.8318 eV for Sr and −3.3971 eV for H.

For the binaries it printed these.

```
Ca2Cl4      1 F= -.53142419E+02 E0= -.53142419E+02  d E =-.490418E-52
Zn2Cl4      1 F= -.48504291E+02 E0= -.48504291E+02  d E =-.455458E-15
Ba1Cl2      1 F= -.46567462E+02 E0= -.46567462E+02  d E =-.522380E-30
K2S1        1 F= -.23009863E+02 E0= -.23009863E+02  d E =-.381749E-27
K6S6        1 F= -.94598692E+02 E0= -.94598692E+02  d E =-.288732E-15
K4S6        1 F= -.79604125E+02 E0= -.79604125E+02  d E =-.179093E-23
Na2S1       1 F= -.18264847E+02 E0= -.18264847E+02  d E =-.505576E-15
Na4S4       1 F= -.52748846E+02 E0= -.52748846E+02  d E =-.160614E-51
Li2S1       1 F= -.17020667E+02 E0= -.17020667E+02  d E =-.750138E-12
Cu8S4       1 F= -.11821343E+03 E0= -.11821343E+03  d E =-.236429E-29
Cu6S6       1 F= -.11386533E+03 E0= -.11385589E+03  d E =-.188833E-01
Cu4S8       1 F= -.10768544E+03 E0= -.10766693E+03  d E =-.370311E-01
Ag8S4       1 F= -.20108431E+03 E0= -.20108431E+03  d E =-.111603E-21
Cl8Sr4      1 F= -.14022591E+03 E0= -.14022591E+03  d E =-.256451E-18
K1H1        1 F= -.97151381E+01 E0= -.97151381E+01  d E =-.719768E-12
Na1H1       1 F= -.73038129E+01 E0= -.73038129E+01  d E =-.294112E-77
Li1H1       1 F= -.66801921E+01 E0= -.66801921E+01  d E =-.100035E-18
H2Cl2       1 F= -.20805412E+02 E0= -.20805412E+02  d E =-.170802E-24
```

A binary D_m X_n with a formation energy ΔH from the pure elements allows at most Δμ(D) = (ΔH − n Δμ(X))/m.

| Binary | ΔH (eV for its formula) | Most Δμ of the dopant, fixed by the rival phases (eV) |
|---|---|---|
| CaCl₂ | −7.92 | −5.93 |
| ZnCl₂ | −3.80 | −1.80 |
| BaCl₂ | −8.47 | −6.48 |
| K₂S | −3.72 | 2.79 |
| KS | −2.18 | 1.07 |
| K₂S₃ | −4.76 | 0.58 |
| Na₂S | −3.84 | 2.19 |
| NaS | −2.04 | 0.98 |
| Li₂S | −4.50 | 1.39 |
| Cu₂S | −0.60 | −0.69 |
| CuS | −0.56 | −0.60 |
| CuS₂ | −0.63 | −0.33 |
| Ag₂S | −0.31 | −0.26 |
| SrCl₂ | −8.33 | −6.33 |
| KH | −0.61 | 2.64 |
| NaH | −0.63 | 2.38 |
| LiH | −0.96 | 1.98 |
| HCl | −1.06 | −0.06 |

The lowest limit counts, and the pure element's is 0.

| Dopant | Δμ, fixed by the rival phases (eV) |
|---|---|
| Ca | −5.93, by CaCl₂ |
| Zn | −1.80, by ZnCl₂ |
| Ba | −6.48, by BaCl₂ |
| S | −0.69, by Cu₂S |
| Sr | −6.33, by SrCl₂ |
| H | −0.06, by HCl |

### Choosing each dopant's site

Each was first relaxed on every distinct site, neutral, in the potential PET-MAD, which returned these energies in eV. A star marks a relaxation that hadn't ended. An element's distinct sites are numbered, and so are the voids between the atoms, the widest first.

| Dopant | Sites |
|---|---|
| Ca-on-Na substitute | Na1 −247.454; Na2 −247.338; Na3 −247.425; Na4 −247.361; Na5 −247.344 |
| Zn-on-Li substitute | Li1 −242.180; Li2 −242.272; Li3 −242.280; Li4 −242.248; Li5 −242.125; Li6 −242.252; Li7 −242.284; Li8 −242.195; Li9 −242.067; Li10 −242.169; Li11 −242.232; Li12 −242.154; Li13 −242.202; Li14 −242.162; Li15 −242.289; Li16 −242.051; Li17 −242.073; Li18 −242.152; Li19 −242.184 |
| Ba-on-K substitute | K1 −247.652; K2 −247.670 |
| S-on-Cl substitute | Cl1 −245.136; Cl2 −245.168; Cl3 −245.561; Cl4 −245.175; Cl5 −245.651; Cl6 −245.511; Cl7 −245.553; Cl8 −245.264; Cl9 −246.227; Cl10 −245.568; Cl11 −246.496; Cl12 −245.269; Cl13 −245.425; Cl14 −246.265; Cl15 −246.256; Cl16 −245.291; Cl17 −246.147; Cl18 −245.611*; Cl19 −245.673; Cl20 −246.076; Cl21 −246.255; Cl22 −245.496; Cl23 −245.687; Cl24 −246.624*; Cl25 −245.256; Cl26 −245.707; Cl27 −245.179; Cl28 −246.313; Cl29 −245.054; Cl30 −245.154; Cl31 −245.198; Cl32 −245.638 |
| Sr-on-Ag substitute | Ag1 −248.113; Ag2 −248.048 |
| Zn-on-Cu substitute | Cu1 −243.095; Cu2 −243.125; Cu3 −243.034; Cu4 −242.912 |
| H interstitial | void 1 −246.786; void 2 −246.788; void 3 −247.011; void 4 −247.561*; void 5 −246.924; void 6 −246.536; void 7 −245.956; void 8 −246.179 |

Together these 72 relaxations took 1 min of wall time on 60 CPU cores.

### The dopants, one by one

Each cell's orbitals, correction and error bar are found as for the native defects.

#### The Ca-on-Na substitute, on site Na1

##### Charge +1

VASP printed this energy after each step of the relaxation, in eV, and then these last iterations.

```
   1 F= -.46386342E+03 E0= -.46386342E+03  d E =-.246415E-64
   1 F= -.46402165E+03 E0= -.46402165E+03  d E =-.464022E+03
   2 F= -.46408826E+03 E0= -.46408826E+03  d E =-.464088E+03
   3 F= -.46410754E+03 E0= -.46410754E+03  d E =-.464108E+03
   4 F= -.46411831E+03 E0= -.46411831E+03  d E =-.464118E+03
   5 F= -.46412517E+03 E0= -.46412517E+03  d E =-.464125E+03
   6 F= -.46412884E+03 E0= -.46412884E+03  d E =-.464129E+03
   7 F= -.46413075E+03 E0= -.46413075E+03  d E =-.464131E+03
   8 F= -.46413189E+03 E0= -.46413189E+03  d E =-.464132E+03
   1 F= -.46413247E+03 E0= -.46413247E+03  d E =-.246341E-17

       N       E                     dE             d eps       ncg     rms          rms(c)
...
DAV:   3    -0.464131673585E+03    0.32303E-01   -0.10698E-01   504   0.104E+00    0.456E-01
DAV:   4    -0.464132917679E+03   -0.12441E-02   -0.50499E-02   552   0.768E-01    0.419E-01
DAV:   5    -0.464133056854E+03   -0.13917E-03   -0.56594E-03   544   0.447E-01    0.334E-01
DAV:   6    -0.464132750497E+03    0.30636E-03   -0.49559E-04   288   0.133E-01    0.178E-01
DAV:   7    -0.464132518542E+03    0.23196E-03   -0.25962E-03   528   0.202E-01    0.113E-01
DAV:   8    -0.464132469688E+03    0.48854E-04   -0.28302E-04   264   0.119E-01
   1 F= -.46413247E+03 E0= -.46413247E+03  d E =-.246341E-17

  free  energy   TOTEN  =      -464.13246969 eV
  energy  without entropy=     -464.13246969  energy(sigma->0) =     -464.13246969
```

At this charge every ion could keep its nominal one. It started from the perfect crystal's positions, slightly shaken. In 10 steps F fell by 0.27 eV, E0 ended at −464.1325 eV, and the largest force ended at 0.026 eV/Å. Its electrons are even in number, and this run had no unpaired spins. The relaxation and the second sampling of k took 9 min of wall time on 16 CPU cores.

Its atoms are Li 1 to 19, Na 20 to 23, Cl 24 to 55, K 56 to 57, Ca 58, Cu 59 to 62 and Ag 63 to 64. These are the relaxed atoms nearest to the defect, and any others that moved far.

| Atom | From the defect (Å) | Offset x, y, z (Å) | Moved (Å) |
|---|---|---|---|
| Ca58 (the defect's) | 0.00 | 0.00 0.00 0.00 | 0.04 |
| Cl41 | 2.66 | 1.24 2.35 −0.10 | 0.12 |
| Cl36 | 2.68 | −0.75 −2.57 −0.09 | 0.02 |
| Cl40 | 2.70 | 2.10 −0.78 −1.50 | 0.02 |
| Cl42 | 2.73 | −1.44 0.41 −2.29 | 0.05 |
| Cl37 | 2.74 | −2.03 0.97 1.56 | 0.06 |
| Cl43 | 2.75 | 1.17 −0.55 2.43 | 0.13 |
| Cu61 | 3.42 | 3.21 −1.02 0.63 | 0.17 |
| Li4 | 3.76 | 1.33 −3.11 −1.64 | 0.11 |
| Na20 | 3.80 | 1.99 1.97 2.57 | 0.12 |
| Ag63 | 3.82 | −3.64 0.92 −0.71 | 0.08 |
| Li8 | 3.87 | 0.64 −0.20 −3.82 | 0.13 |
| Li6 | 3.97 | −2.22 −2.29 −2.37 | 0.09 |
| Li1 | 4.01 | −0.83 3.02 −2.50 | 0.14 |

VASP's levels round the last filled one were these, in eV.

```
 k-point     1 :       0.2300    0.2700   -0.3750
  band No.  band energies     occupation
    175       2.3222      2.00000
    176       2.3909      2.00000
    177       2.4742      2.00000
    178       2.5247      2.00000
    179       2.6266      2.00000
    180       2.7569      2.00000
    181       5.5088      0.00000
    182       6.1289      0.00000
    183       6.4823      0.00000
    184       6.6395      0.00000
    185       6.7436      0.00000
    186       6.7842      0.00000
```

The mean potential at the atoms differs from the perfect cell's so that −0.089 eV is added to each, and the perfect cell's highest filled level, 2.663 eV, is taken away. The shares are from VASP's projections on the atoms.

| Band | Level (eV) | Filling | Atoms spanned | Largest shares |
|---|---|---|---|---|
| 180 | 0.01 | 1.00 | 1.4 | Cu60 83%, Cl51 3%, Cl38 3% |
| 181 | 2.76 | 0.00 | 6.5 | Ag63 36%, Cu60 8%, Ag64 7% |

VASP's potentials at the atoms were these, in eV.

```
       1 -29.0732       2 -29.0661       3 -28.9197       4 -29.0903       5 -29.2586
       6 -29.1135       7 -29.0018       8 -29.1797       9 -29.3287      10 -29.1595
      11 -28.9965      12 -29.1190      13 -28.9855      14 -29.0490      15 -28.8793
      16 -29.2163      17 -29.3088      18 -29.2148      19 -29.0448      20 -51.1340
      21 -51.1772      22 -51.0206      23 -50.7169      24 -96.1409      25 -96.0940
      26 -96.2013      27 -96.0825      28 -96.1925      29 -96.1054      30 -96.2074
      31 -96.0671      32 -96.2289      33 -95.7768      34 -96.5221      35 -96.0725
      36 -96.3762      37 -96.8677      38 -96.1478      39 -95.9402      40 -96.4895
      41 -96.4972      42 -96.5166      43 -96.5247      44 -96.5487      45 -96.1409
      46 -96.2603      47 -96.5077      48 -96.1192      49 -96.2085      50 -96.0186
      51 -96.1187      52 -96.0338      53 -96.0900      54 -96.0768      55 -95.9070
      56 -13.8380      57 -13.8631      58 -50.7397      59 -72.0035      60 -71.8878
      61 -72.1403      62 -72.1515      63 -80.0780      64 -79.9027
```

The point-charge model gives +0.138 eV for the images. Beyond 4.89 Å the 39 far atoms' potentials differ from the model's by −0.086 V, with a scatter of 0.040 V. So E_corr = 0.138 − (+1)(−0.086) = +0.225 eV.

E_defect − E_perfect = −464.1325 − (−455.8332) = −8.299 eV.

With the second sampling of k the same atoms gave this.

```
   1 F= -.46413212E+03 E0= -.46413212E+03  d E =-.651120E-13
```

There the difference is −464.1321 − (−455.8319) = −8.300 eV. The error bar is √(0.001² + 0.040² + 0.001²), which is rounded to 0.04 eV.

Against the pure elements, with E_F = 0, E_f = −8.299 + (0.225) + (−3.274) − (−6.751) + (+1)(1.530) = −3.07 ± 0.04 eV. It becomes −3.07 + (−3.02) − (−5.93) = −0.15 eV when fixed by the rival phases.

##### Charge 0

VASP printed this energy after each step of the relaxation, in eV, and then these last iterations.

```
   1 F= -.45827553E+03 E0= -.45827553E+03  d E =-.737734E-13  mag=     1.0001
   1 F= -.45876613E+03 E0= -.45876613E+03  d E =-.458766E+03  mag=     1.0001
   2 F= -.45894673E+03 E0= -.45894673E+03  d E =-.458947E+03  mag=     1.0000
   3 F= -.45899325E+03 E0= -.45899325E+03  d E =-.458993E+03  mag=     1.0001
   4 F= -.45907674E+03 E0= -.45907674E+03  d E =-.459077E+03  mag=     1.0001
   5 F= -.45910316E+03 E0= -.45910316E+03  d E =-.459103E+03  mag=     0.9999
   6 F= -.45913418E+03 E0= -.45913418E+03  d E =-.459134E+03  mag=     1.0000
   7 F= -.45914689E+03 E0= -.45914689E+03  d E =-.459147E+03  mag=     1.0001
   8 F= -.45915766E+03 E0= -.45915766E+03  d E =-.459158E+03  mag=     1.0000
   9 F= -.45916435E+03 E0= -.45916435E+03  d E =-.459164E+03  mag=     1.0000
  10 F= -.45916624E+03 E0= -.45916624E+03  d E =-.459166E+03  mag=     1.0000
  11 F= -.45916876E+03 E0= -.45916876E+03  d E =-.459169E+03  mag=     1.0000
   1 F= -.45916936E+03 E0= -.45916936E+03  d E =-.602916E-21  mag=     1.0000

       N       E                     dE             d eps       ncg     rms          rms(c)
...
DAV:   4    -0.459171179781E+03   -0.52456E-02   -0.20301E-01  1152   0.183E+00    0.941E-01
DAV:   5    -0.459172004050E+03   -0.82427E-03   -0.25727E-02  1160   0.107E+00    0.720E-01
DAV:   6    -0.459170788443E+03    0.12156E-02   -0.29962E-03  1096   0.332E-01    0.385E-01
DAV:   7    -0.459169462987E+03    0.13255E-02   -0.54629E-03  1008   0.230E-01    0.170E-01
DAV:   8    -0.459169386458E+03    0.76529E-04   -0.17989E-03  1064   0.209E-01    0.195E-01
DAV:   9    -0.459169355462E+03    0.30996E-04   -0.35355E-04   552   0.774E-02
   1 F= -.45916936E+03 E0= -.45916936E+03  d E =-.602916E-21  mag=     1.0000

  free  energy   TOTEN  =      -459.16935546 eV
  energy  without entropy=     -459.16935546  energy(sigma->0) =     -459.16935546
```

It has 1 electron more than the nominal charges would give. It started from PET-MAD's structure, with the bonds round one or two ions bent to hold the extra charge, slightly shaken. In 13 steps F fell by 0.89 eV, E0 ended at −459.1694 eV, and the largest force ended at 0.031 eV/Å. The cell's moment is 1.00 μB. The relaxation and the second sampling of k took 18 min of wall time on 16 CPU cores.

Its atoms are Li 1 to 19, Na 20 to 23, Cl 24 to 55, K 56 to 57, Ca 58, Cu 59 to 62 and Ag 63 to 64. These are the relaxed atoms nearest to the defect, and any others that moved far or hold much spin, with the moments that VASP found in their spheres.

| Atom | From the defect (Å) | Offset x, y, z (Å) | Moved (Å) | Moment (μB) |
|---|---|---|---|---|
| Ca58 (the defect's) | 0.00 | 0.00 0.00 0.00 | 0.43 | 0.05 |
| Cl41 | 2.69 | 1.54 2.21 −0.11 | 0.03 | 0.00 |
| Cl36 | 2.72 | −0.41 −2.68 −0.11 | 0.13 | 0.00 |
| Cl42 | 2.74 | −0.80 0.30 −2.60 | 0.40 | 0.04 |
| Cl37 | 2.82 | −1.71 0.89 2.05 | 0.42 | 0.04 |
| Cl43 | 2.83 | 1.42 −0.69 2.36 | 0.32 | 0.00 |
| Cl40 | 2.91 | 2.38 −0.89 −1.41 | 0.15 | 0.00 |
| Ag63 | 3.18 | −3.06 0.47 −0.75 | 0.32 | 0.28 |
| Cu61 | 3.71 | 3.45 −1.17 0.69 | 0.07 | 0.00 |
| Li6 | 3.79 | −1.84 −2.41 −2.28 | 0.11 | 0.00 |
| K57 | 3.83 | −2.86 −1.94 1.64 | 0.13 | 0.02 |
| Li1 | 3.83 | −0.34 2.86 −2.54 | 0.18 | 0.00 |
| Na20 | 3.94 | 2.37 1.77 2.61 | 0.10 | 0.00 |
| Li4 | 3.98 | 1.72 −3.23 −1.56 | 0.05 | 0.00 |

VASP's levels round the last filled one were these, in eV.

```
 spin component 1
 k-point     1 :       0.2300    0.2700   -0.3750
  band No.  band energies     occupation
    176       2.3950      1.00000
    177       2.4272      1.00000
    178       2.6272      1.00000
    179       2.6392      1.00000
    180       2.7015      1.00000
    181       4.2653      1.00000
    182       5.9911      0.00000
    183       6.3600      0.00000
    184       6.6837      0.00000
    185       6.7261      0.00000
    186       6.8712      0.00000
    187       7.1010      0.00000
 spin component 2
 k-point     1 :       0.2300    0.2700   -0.3750
  band No.  band energies     occupation
    175       2.3497      1.00000
    176       2.4011      1.00000
    177       2.4348      1.00000
    178       2.6316      1.00000
    179       2.6439      1.00000
    180       2.7204      1.00000
    181       5.1136      0.00000
    182       6.0471      0.00000
    183       6.4650      0.00000
    184       6.7266      0.00000
    185       6.8474      0.00000
    186       6.9951      0.00000
```

The mean potential at the atoms differs from the perfect cell's so that −0.079 eV is added to each, and the perfect cell's highest filled level, 2.663 eV, is taken away. The shares are from VASP's projections on the atoms.

| Spin | Band | Level (eV) | Filling | Atoms spanned | Largest shares |
|---|---|---|---|---|---|
| up | 181 | 1.52 | 1.00 | 3.7 | Ag63 49%, Ca58 9%, Cl42 7% |
| up | 182 | 3.25 | 0.00 | 5.7 | Ag64 40%, Cl30 6%, Ca58 5% |
| down | 180 | −0.02 | 1.00 | 1.7 | Cu60 77%, Cu61 4%, Cl34 3% |
| down | 181 | 2.37 | 0.00 | 3.8 | Ag63 49%, Ca58 7%, Cl42 5% |

E_defect − E_perfect = −459.1694 − (−455.8332) = −3.336 eV.

With the second sampling of k the same atoms gave this.

```
   1 F= -.45914454E+03 E0= -.45914454E+03  d E =-.534025E-28  mag=     1.0000
```

There the difference is −459.1445 − (−455.8319) = −3.313 eV. The error bar is √(0.023² + 0.001²), which is rounded to 0.03 eV.

Against the pure elements, with E_F = 0, E_f = −3.336 + (−3.274) − (−6.751) = 0.14 ± 0.03 eV. It becomes 0.14 + (−3.02) − (−5.93) = 3.05 eV when fixed by the rival phases.

##### Charge −1

VASP printed this energy after each step of the relaxation, in eV, and then these last iterations.

```
   1 F= -.45391605E+03 E0= -.45391605E+03  d E =-.110453E-14
   1 F= -.45423005E+03 E0= -.45423005E+03  d E =-.454230E+03
   2 F= -.45433368E+03 E0= -.45433368E+03  d E =-.454334E+03
   3 F= -.45436664E+03 E0= -.45436664E+03  d E =-.454367E+03
   4 F= -.45439653E+03 E0= -.45439653E+03  d E =-.454397E+03
   5 F= -.45442067E+03 E0= -.45442067E+03  d E =-.454421E+03
   6 F= -.45444312E+03 E0= -.45444312E+03  d E =-.454443E+03
   7 F= -.45446019E+03 E0= -.45446019E+03  d E =-.454460E+03
   8 F= -.45447786E+03 E0= -.45447786E+03  d E =-.454478E+03
   9 F= -.45448909E+03 E0= -.45448909E+03  d E =-.454489E+03
  10 F= -.45449873E+03 E0= -.45449873E+03  d E =-.454499E+03
  11 F= -.45451076E+03 E0= -.45451076E+03  d E =-.454511E+03
  12 F= -.45451794E+03 E0= -.45451794E+03  d E =-.454518E+03
  13 F= -.45451979E+03 E0= -.45451979E+03  d E =-.454520E+03
  14 F= -.45453159E+03 E0= -.45453159E+03  d E =-.454532E+03
  15 F= -.45453768E+03 E0= -.45453768E+03  d E =-.454538E+03
  16 F= -.45454155E+03 E0= -.45454155E+03  d E =-.454542E+03
  17 F= -.45454800E+03 E0= -.45454800E+03  d E =-.454548E+03
  18 F= -.45455204E+03 E0= -.45455204E+03  d E =-.454552E+03
  19 F= -.45455667E+03 E0= -.45455667E+03  d E =-.454557E+03
   1 F= -.45455891E+03 E0= -.45455891E+03  d E =-.140821E-64
   1 F= -.45455689E+03 E0= -.45455689E+03  d E =-.979428E-64
   1 F= -.45456307E+03 E0= -.45456307E+03  d E =-.526897E-63

       N       E                     dE             d eps       ncg     rms          rms(c)
...
DAV:   4    -0.454565807846E+03   -0.34239E-02   -0.40774E-01   576   0.371E+00    0.131E+00
DAV:   5    -0.454567417206E+03   -0.16094E-02   -0.64248E-02   592   0.157E+00    0.869E-01
DAV:   6    -0.454564648150E+03    0.27691E-02   -0.83555E-03   568   0.507E-01    0.416E-01
DAV:   7    -0.454563113738E+03    0.15344E-02   -0.63340E-03   560   0.359E-01    0.144E-01
DAV:   8    -0.454563084831E+03    0.28907E-04   -0.15842E-03   544   0.166E-01    0.138E-01
DAV:   9    -0.454563067695E+03    0.17136E-04   -0.24604E-04   256   0.649E-02
   1 F= -.45456307E+03 E0= -.45456307E+03  d E =-.526897E-63

  free  energy   TOTEN  =      -454.56306769 eV
  energy  without entropy=     -454.56306769  energy(sigma->0) =     -454.56306769
```

It has 2 electrons more than the nominal charges would give. It started from the neutral state's atoms. In 23 steps F fell by 0.65 eV, E0 ended at −454.5631 eV, and the largest force ended at 0.046 eV/Å. Its electrons are even in number, and this run had no unpaired spins. The relaxation and the second sampling of k took 17 min of wall time on 16 CPU cores.

Its atoms are Li 1 to 19, Na 20 to 23, Cl 24 to 55, K 56 to 57, Ca 58, Cu 59 to 62 and Ag 63 to 64. These are the relaxed atoms nearest to the defect, and any others that moved far.

| Atom | From the defect (Å) | Offset x, y, z (Å) | Moved (Å) |
|---|---|---|---|
| Ca58 (the defect's) | 0.00 | 0.00 0.00 0.00 | 0.61 |
| Cl42 | 2.70 | −0.37 0.43 −2.64 | 0.72 |
| Cl41 | 2.74 | 1.67 2.17 −0.08 | 0.09 |
| Cl36 | 2.75 | −0.19 −2.74 −0.05 | 0.11 |
| Cl43 | 2.83 | 1.38 −0.65 2.38 | 0.54 |
| Cl37 | 2.86 | −1.66 0.99 2.11 | 0.46 |
| Ag63 | 3.00 | −2.89 0.06 −0.80 | 0.72 |
| Cl40 | 3.06 | 2.60 −0.95 −1.31 | 0.10 |
| Li6 | 3.56 | −1.96 −2.30 −1.88 | 0.49 |
| K57 | 3.67 | −2.58 −1.93 1.76 | 0.13 |
| Li1 | 3.78 | −0.08 2.83 −2.51 | 0.27 |
| Cl51 | 3.82 | −1.98 3.12 −0.97 | 0.42 |
| Li8 | 3.99 | 1.43 −0.47 −3.69 | 0.26 |
| Na20 | 4.02 | 2.45 1.72 2.68 | 0.09 |
| Cu61 | 4.26 | 3.98 −1.43 0.59 | 0.48 |
| Cl46 | 4.85 | 1.98 2.32 −3.77 | 0.31 |
| Cl47 | 4.88 | 4.59 0.52 1.57 | 0.35 |
| Cl38 | 4.94 | −4.09 −2.70 −0.66 | 0.82 |
| Cl34 | 5.06 | 3.31 −3.58 1.35 | 0.42 |
| K56 | 5.45 | −4.24 3.29 0.98 | 0.34 |
| Cu60 | 5.55 | −1.78 5.21 −0.70 | 0.69 |
| Li17 | 6.98 | 4.46 −4.05 3.51 | 0.32 |

These pairs are much closer than any of their kind in the perfect crystal: Li–Ag at 2.76 Å.

VASP's levels round the last filled one were these, in eV.

```
 k-point     1 :       0.2300    0.2700   -0.3750
  band No.  band energies     occupation
    176       2.3091      2.00000
    177       2.3671      2.00000
    178       2.4873      2.00000
    179       2.5489      2.00000
    180       2.6083      2.00000
    181       4.1182      2.00000
    182       6.0923      0.00000
    183       6.4190      0.00000
    184       6.6663      0.00000
    185       6.7682      0.00000
    186       6.8795      0.00000
    187       7.0776      0.00000
```

The mean potential at the atoms differs from the perfect cell's so that −0.069 eV is added to each, and the perfect cell's highest filled level, 2.663 eV, is taken away. The shares are from VASP's projections on the atoms.

| Band | Level (eV) | Filling | Atoms spanned | Largest shares |
|---|---|---|---|---|
| 181 | 1.39 | 1.00 | 3.4 | Ag63 53%, Ca58 7%, Cl42 5% |
| 182 | 3.36 | 0.00 | 9 | Ag64 30%, Ca58 5%, Cu62 5% |

VASP's potentials at the atoms were these, in eV.

```
       1 -29.0130       2 -29.2741       3 -29.0045       4 -29.1174       5 -29.4072
       6 -29.0190       7 -29.4283       8 -28.9450       9 -29.5565      10 -29.0784
      11 -29.2399      12 -28.9976      13 -29.1297      14 -29.2682      15 -29.0299
      16 -29.3318      17 -29.2910      18 -29.2553      19 -29.1937      20 -51.1420
      21 -51.3478      22 -50.9695      23 -50.9377      24 -96.2434      25 -96.0529
      26 -96.3701      27 -96.0738      28 -96.2493      29 -96.2008      30 -96.2401
      31 -96.2203      32 -96.4841      33 -95.9619      34 -96.1053      35 -96.1004
      36 -96.3062      37 -96.4491      38 -96.4525      39 -96.2070      40 -96.3043
      41 -96.5555      42 -95.9710      43 -96.0944      44 -96.3287      45 -96.2534
      46 -96.2383      47 -95.9245      48 -96.2565      49 -95.9682      50 -96.1782
      51 -96.4287      52 -96.1592      53 -96.3078      54 -96.1746      55 -96.0507
      56 -13.9722      57 -13.8259      58 -50.4093      59 -72.1146      60 -72.3800
      61 -71.8907      62 -72.4012      63 -78.9450      64 -79.8193
```

The point-charge model gives +0.138 eV for the images. Beyond 4.89 Å the 40 far atoms' potentials differ from the model's by −0.067 V, with a scatter of 0.165 V. So E_corr = 0.138 − (−1)(−0.067) = +0.071 eV.

E_defect − E_perfect = −454.5631 − (−455.8332) = 1.270 eV.

With the second sampling of k the same atoms gave this.

```
   1 F= -.45451072E+03 E0= -.45451072E+03  d E =-.171808E-28
```

There the difference is −454.5107 − (−455.8319) = 1.321 eV. The error bar is √(0.051² + 0.165² + 0.004²), which is rounded to 0.17 eV.

Against the pure elements, with E_F = 0, E_f = 1.270 + (0.071) + (−3.274) − (−6.751) + (−1)(1.530) = 3.29 ± 0.17 eV. It becomes 3.29 + (−3.02) − (−5.93) = 6.20 eV when fixed by the rival phases.

##### Charge −1, another start, with two parallel spins

VASP printed this energy after each step of the relaxation, in eV, and then these last iterations.

```
   1 F= -.45309902E+03 E0= -.45309902E+03  d E =-.217179E-15  mag=     2.0000
   1 F= -.45333028E+03 E0= -.45333028E+03  d E =-.453330E+03  mag=     2.0000
   2 F= -.45349352E+03 E0= -.45349352E+03  d E =-.453494E+03  mag=     2.0000
   3 F= -.45358039E+03 E0= -.45358039E+03  d E =-.453580E+03  mag=     2.0000
   4 F= -.45362863E+03 E0= -.45362863E+03  d E =-.453629E+03  mag=     2.0000
   5 F= -.45369501E+03 E0= -.45369501E+03  d E =-.453695E+03  mag=     2.0000
   6 F= -.45372634E+03 E0= -.45372634E+03  d E =-.453726E+03  mag=     2.0000
   7 F= -.45375646E+03 E0= -.45375646E+03  d E =-.453756E+03  mag=     2.0000
   8 F= -.45378056E+03 E0= -.45378056E+03  d E =-.453781E+03  mag=     2.0000
   9 F= -.45379940E+03 E0= -.45379940E+03  d E =-.453799E+03  mag=     2.0000
  10 F= -.45381779E+03 E0= -.45381779E+03  d E =-.453818E+03  mag=     2.0000
  11 F= -.45381962E+03 E0= -.45381962E+03  d E =-.453820E+03  mag=     2.0000
  12 F= -.45384759E+03 E0= -.45384759E+03  d E =-.453848E+03  mag=     2.0000
  13 F= -.45385758E+03 E0= -.45385758E+03  d E =-.453858E+03  mag=     2.0000
  14 F= -.45387029E+03 E0= -.45387029E+03  d E =-.453870E+03  mag=     2.0000
  15 F= -.45388511E+03 E0= -.45388511E+03  d E =-.453885E+03  mag=     2.0000
  16 F= -.45389499E+03 E0= -.45389499E+03  d E =-.453895E+03  mag=     2.0000
  17 F= -.45390971E+03 E0= -.45390971E+03  d E =-.453910E+03  mag=     2.0000
  18 F= -.45392627E+03 E0= -.45392627E+03  d E =-.453926E+03  mag=     2.0000
  19 F= -.45393239E+03 E0= -.45393239E+03  d E =-.453932E+03  mag=     2.0000
  20 F= -.45393324E+03 E0= -.45393324E+03  d E =-.453933E+03  mag=     2.0000
  21 F= -.45393986E+03 E0= -.45393986E+03  d E =-.453940E+03  mag=     2.0000
  22 F= -.45394254E+03 E0= -.45394254E+03  d E =-.453943E+03  mag=     2.0000
  23 F= -.45394578E+03 E0= -.45394578E+03  d E =-.453946E+03  mag=     2.0000
   1 F= -.45394735E+03 E0= -.45394735E+03  d E =-.293647E-11  mag=     2.0000

       N       E                     dE             d eps       ncg     rms          rms(c)
...
DAV:   4    -0.453949216964E+03   -0.71717E-02   -0.28405E-01  1112   0.386E+00    0.120E+00
DAV:   5    -0.453950054930E+03   -0.83797E-03   -0.43358E-02  1192   0.163E+00    0.806E-01
DAV:   6    -0.453948433366E+03    0.16216E-02   -0.63290E-03  1072   0.282E-01    0.407E-01
DAV:   7    -0.453947415260E+03    0.10181E-02   -0.60345E-03  1104   0.316E-01    0.150E-01
DAV:   8    -0.453947389047E+03    0.26213E-04   -0.12840E-03  1032   0.183E-01    0.134E-01
DAV:   9    -0.453947346680E+03    0.42367E-04   -0.17639E-04   464   0.667E-02
   1 F= -.45394735E+03 E0= -.45394735E+03  d E =-.293647E-11  mag=     2.0000

  free  energy   TOTEN  =      -453.94734668 eV
  energy  without entropy=     -453.94734668  energy(sigma->0) =     -453.94734668
```

It has 2 electrons more than the nominal charges would give. It started from the neutral state's atoms. In 25 steps F fell by 0.85 eV, E0 ended at −453.9473 eV, and the largest force ended at 0.034 eV/Å. The cell's moment was held at 2.00 μB. The relaxation and the second sampling of k took 11 min of wall time on 16 CPU cores.

Its atoms are Li 1 to 19, Na 20 to 23, Cl 24 to 55, K 56 to 57, Ca 58, Cu 59 to 62 and Ag 63 to 64. These are the relaxed atoms nearest to the defect, and any others that moved far or hold much spin, with the moments that VASP found in their spheres.

| Atom | From the defect (Å) | Offset x, y, z (Å) | Moved (Å) | Moment (μB) |
|---|---|---|---|---|
| Ca58 (the defect's) | 0.00 | 0.00 0.00 0.00 | 0.63 | 0.06 |
| Cl36 | 2.69 | −0.61 −2.58 −0.44 | 0.65 | 0.04 |
| Cl41 | 2.71 | 1.64 2.15 −0.16 | 0.11 | 0.00 |
| Cl42 | 2.74 | −0.71 0.29 −2.63 | 0.37 | 0.03 |
| Cl43 | 2.81 | 1.42 −0.70 2.32 | 0.50 | 0.03 |
| Cl37 | 2.84 | −1.74 0.69 2.13 | 0.61 | 0.04 |
| Cl40 | 2.97 | 2.45 −0.99 −1.35 | 0.29 | 0.01 |
| Ag63 | 3.17 | −3.06 0.45 −0.69 | 0.23 | 0.28 |
| Cu61 | 3.62 | 3.08 −1.67 0.89 | 0.77 | 0.08 |
| Li1 | 3.80 | −0.23 2.78 −2.58 | 0.21 | 0.00 |
| Cu62 | 3.84 | −1.07 2.81 2.39 | 0.07 | 0.00 |
| Li4 | 3.92 | 1.63 −3.25 −1.47 | 0.27 | 0.01 |
| K57 | 3.93 | −2.85 −2.20 1.57 | 0.30 | 0.01 |
| Na20 | 3.95 | 2.51 1.66 2.55 | 0.08 | 0.00 |
| Li6 | 3.95 | −1.86 −2.49 −2.45 | 0.34 | 0.00 |
| Ag64 | 4.14 | 1.37 −3.56 1.61 | 0.87 | 0.25 |
| Cl47 | 4.77 | 4.57 0.36 1.32 | 0.39 | 0.02 |
| Cl32 | 5.12 | −0.10 4.74 1.92 | 0.39 | 0.00 |
| Cl34 | 5.71 | 4.18 −3.68 1.28 | 0.71 | 0.07 |

These pairs are much closer than any of their kind in the perfect crystal: Cu–Ag at 2.65 Å and Li–Ag at 3.10 Å.

VASP's levels round the last filled one were these, in eV.

```
 spin component 1
 k-point     1 :       0.2300    0.2700   -0.3750
  band No.  band energies     occupation
    177       2.2514      1.00000
    178       2.3403      1.00000
    179       2.5326      1.00000
    180       2.7916      1.00000
    181       4.1206      1.00000
    182       4.4263      1.00000
    183       6.1172      0.00000
    184       6.5083      0.00000
    185       6.6617      0.00000
    186       6.7261      0.00000
    187       6.8479      0.00000
    188       6.9011      0.00000
 spin component 2
 k-point     1 :       0.2300    0.2700   -0.3750
  band No.  band energies     occupation
    175       2.2529      1.00000
    176       2.2837      1.00000
    177       2.3295      1.00000
    178       2.3738      1.00000
    179       2.5400      1.00000
    180       2.8323      1.00000
    181       4.8930      0.00000
    182       5.2694      0.00000
    183       6.2343      0.00000
    184       6.6382      0.00000
    185       6.8000      0.00000
    186       6.8592      0.00000
```

The mean potential at the atoms differs from the perfect cell's so that −0.081 eV is added to each, and the perfect cell's highest filled level, 2.663 eV, is taken away. The shares are from VASP's projections on the atoms.

| Spin | Band | Level (eV) | Filling | Atoms spanned | Largest shares |
|---|---|---|---|---|---|
| up | 181 | 1.38 | 1.00 | 7.5 | Ag63 30%, Ag64 16%, Cu61 8% |
| up | 182 | 1.68 | 1.00 | 7.2 | Ag64 27%, Ag63 20%, Cu61 10% |
| up | 183 | 3.37 | 0.00 | 9.2 | Ca58 24%, Cu59 16%, Cu62 12% |
| down | 180 | 0.09 | 1.00 | 1.6 | Cu60 79%, Cu61 5%, Cl34 4% |
| down | 181 | 2.15 | 0.00 | 7.9 | Ag64 28%, Ag63 15%, Cu61 11% |
| down | 182 | 2.52 | 0.00 | 5.9 | Ag63 36%, Ag64 17%, Ca58 6% |

VASP's potentials at the atoms were these, in eV.

```
       1 -29.1226       2 -29.2604       3 -29.0263       4 -29.0895       5 -29.4328
       6 -28.9403       7 -29.1487       8 -29.1583       9 -29.4451      10 -29.1923
      11 -29.1203      12 -29.1134      13 -29.1490      14 -29.1775      15 -28.9050
      16 -29.3032      17 -29.1822      18 -29.1736      19 -29.0177      20 -51.0695
      21 -51.2494      22 -50.9315      23 -50.9232      24 -96.2060      25 -96.2461
      26 -96.2274      27 -96.1392      28 -96.2504      29 -96.0478      30 -96.0636
      31 -96.2699      32 -96.1735      33 -95.9061      34 -96.3607      35 -96.1896
      36 -96.3109      37 -96.6723      38 -96.0420      39 -95.8513      40 -96.3126
      41 -96.5881      42 -96.2508      43 -96.3555      44 -96.4962      45 -96.2996
      46 -96.3303      47 -95.7490      48 -96.3081      49 -96.1627      50 -96.1544
      51 -96.1213      52 -96.2134      53 -96.2588      54 -96.1470      55 -96.0148
      56 -13.9948      57 -13.8367      58 -50.6776      59 -72.1377      60 -71.9916
      61 -72.1342      62 -72.3908      63 -79.4881      64 -79.6537
```

The point-charge model gives +0.138 eV for the images. Beyond 4.89 Å the 40 far atoms' potentials differ from the model's by −0.110 V, with a scatter of 0.114 V. So E_corr = 0.138 − (−1)(−0.110) = +0.028 eV.

E_defect − E_perfect = −453.9473 − (−455.8332) = 1.886 eV.

With the second sampling of k the same atoms gave this.

```
   1 F= -.45393206E+03 E0= -.45393206E+03  d E =-.340832E-11  mag=     2.0000
```

There the difference is −453.9321 − (−455.8319) = 1.900 eV. The error bar is √(0.014² + 0.114² + 0.001²), which is rounded to 0.12 eV.

Against the pure elements, with E_F = 0, E_f = 1.886 + (0.028) + (−3.274) − (−6.751) + (−1)(1.530) = 3.86 ± 0.12 eV. It becomes 3.86 + (−3.02) − (−5.93) = 6.77 eV when fixed by the rival phases. The first start shown for this charge has a formation energy lower by 0.573 eV, and that one counts.

##### Its transition levels

Its lowest states cross where E_F = (3.29 − (−3.07))/2 = 3.18 eV, from +1 to −1.

#### The Zn-on-Li substitute, on site Li15

##### Charge +1

VASP printed this energy after each step of the relaxation, in eV, and then these last iterations.

```
   1 F= -.46247045E+03 E0= -.46247045E+03  d E =-.157303E-29
   1 F= -.46272683E+03 E0= -.46272683E+03  d E =-.462727E+03
   2 F= -.46281413E+03 E0= -.46281413E+03  d E =-.462814E+03
   3 F= -.46283371E+03 E0= -.46283371E+03  d E =-.462834E+03
   4 F= -.46284593E+03 E0= -.46284593E+03  d E =-.462846E+03
   5 F= -.46284969E+03 E0= -.46284969E+03  d E =-.462850E+03
   6 F= -.46285424E+03 E0= -.46285424E+03  d E =-.462854E+03
   7 F= -.46285677E+03 E0= -.46285677E+03  d E =-.462857E+03
   8 F= -.46286099E+03 E0= -.46286099E+03  d E =-.462861E+03
   9 F= -.46286335E+03 E0= -.46286335E+03  d E =-.462863E+03
  10 F= -.46286555E+03 E0= -.46286555E+03  d E =-.462866E+03
  11 F= -.46286762E+03 E0= -.46286762E+03  d E =-.462868E+03
  12 F= -.46286868E+03 E0= -.46286868E+03  d E =-.462869E+03
   1 F= -.46287008E+03 E0= -.46287008E+03  d E =-.204743E-14

       N       E                     dE             d eps       ncg     rms          rms(c)
...
DAV:   3    -0.462868851040E+03    0.30137E-01   -0.10731E-01   520   0.104E+00    0.427E-01
DAV:   4    -0.462870349480E+03   -0.14984E-02   -0.45577E-02   552   0.670E-01    0.422E-01
DAV:   5    -0.462870513880E+03   -0.16440E-03   -0.41091E-03   552   0.384E-01    0.330E-01
DAV:   6    -0.462870272990E+03    0.24089E-03   -0.28848E-04   264   0.113E-01    0.195E-01
DAV:   7    -0.462870111036E+03    0.16195E-03   -0.23165E-03   480   0.130E-01    0.101E-01
DAV:   8    -0.462870080680E+03    0.30355E-04   -0.22090E-04   256   0.762E-02
   1 F= -.46287008E+03 E0= -.46287008E+03  d E =-.204743E-14

  free  energy   TOTEN  =      -462.87008068 eV
  energy  without entropy=     -462.87008068  energy(sigma->0) =     -462.87008068
```

At this charge every ion could keep its nominal one. It started from the perfect crystal's positions, slightly shaken. In 14 steps F fell by 0.40 eV, E0 ended at −462.8701 eV, and the largest force ended at 0.023 eV/Å. Its electrons are even in number, and this run had no unpaired spins. The relaxation and the second sampling of k took 9 min of wall time on 16 CPU cores.

Its atoms are Li 1 to 18, Na 19 to 23, Cl 24 to 55, K 56 to 57, Cu 58 to 61, Zn 62 and Ag 63 to 64. These are the relaxed atoms nearest to the defect, and any others that moved far.

| Atom | From the defect (Å) | Offset x, y, z (Å) | Moved (Å) |
|---|---|---|---|
| Zn62 (the defect's) | 0.00 | 0.00 0.00 0.00 | 0.02 |
| Cl33 | 2.37 | −1.40 0.37 −1.87 | 0.05 |
| Cl48 | 2.40 | 1.31 −0.33 1.98 | 0.13 |
| Cl39 | 2.47 | 1.96 −0.57 −1.39 | 0.11 |
| Cl35 | 2.51 | −0.67 −2.42 0.03 | 0.07 |
| Cl50 | 2.53 | −2.03 0.57 1.40 | 0.07 |
| Cl54 | 2.57 | 0.64 2.48 −0.07 | 0.09 |
| Li2 | 3.65 | −0.63 0.29 3.58 | 0.06 |
| Li10 | 3.67 | −2.83 −1.91 1.36 | 0.06 |
| Li9 | 3.68 | 0.86 −2.91 2.07 | 0.06 |
| Li16 | 3.68 | −2.05 −2.09 −2.24 | 0.18 |
| Li18 | 3.71 | 1.46 −3.04 −1.56 | 0.05 |
| Li15 | 3.74 | −0.80 2.98 −2.11 | 0.16 |
| Li12 | 3.74 | −1.44 3.17 1.37 | 0.08 |
| Li1 | 5.35 | 3.02 −0.73 4.36 | 0.30 |

VASP's levels round the last filled one were these, in eV.

```
 k-point     1 :       0.2300    0.2700   -0.3750
  band No.  band energies     occupation
    179       2.3433      2.00000
    180       2.3932      2.00000
    181       2.4953      2.00000
    182       2.5814      2.00000
    183       2.7178      2.00000
    184       2.7768      2.00000
    185       5.4488      0.00000
    186       5.6533      0.00000
    187       6.1851      0.00000
    188       6.6675      0.00000
    189       6.9356      0.00000
    190       6.9957      0.00000
```

The mean potential at the atoms differs from the perfect cell's so that −0.023 eV is added to each, and the perfect cell's highest filled level, 2.663 eV, is taken away. The shares are from VASP's projections on the atoms.

| Band | Level (eV) | Filling | Atoms spanned | Largest shares |
|---|---|---|---|---|
| 184 | 0.09 | 1.00 | 1.5 | Cu59 81%, Cl38 3%, Cl51 3% |
| 185 | 2.76 | 0.00 | 10 | Zn62 23%, Ag64 14%, Ag63 13% |

VASP's potentials at the atoms were these, in eV.

```
       1 -29.2812       2 -29.0594       3 -29.0438       4 -28.9794       5 -29.3291
       6 -29.1645       7 -28.9478       8 -29.2590       9 -29.3947      10 -29.2646
      11 -29.2438      12 -29.2372      13 -29.1166      14 -29.2959      15 -29.4072
      16 -29.5280      17 -29.2642      18 -29.1704      19 -50.9615      20 -51.2269
      21 -51.1070      22 -51.1205      23 -50.7754      24 -96.1847      25 -96.1411
      26 -96.2814      27 -96.1637      28 -96.3002      29 -96.1278      30 -96.3605
      31 -96.1605      32 -96.3021      33 -96.4793      34 -96.5492      35 -96.5122
      36 -96.1362      37 -96.5856      38 -96.1019      39 -96.4697      40 -96.1730
      41 -96.2955      42 -96.2244      43 -96.3645      44 -96.5199      45 -96.0755
      46 -96.2955      47 -96.4486      48 -96.5558      49 -96.2103      50 -96.3763
      51 -96.1038      52 -96.1075      53 -96.1227      54 -96.5256      55 -95.9062
      56 -13.9197      57 -13.9296      58 -71.9431      59 -71.8886      60 -71.9886
      61 -72.1642      62 -42.3075      63 -79.9840      64 -80.0186
```

The point-charge model gives +0.138 eV for the images. Beyond 4.89 Å the 38 far atoms' potentials differ from the model's by −0.020 V, with a scatter of 0.048 V. So E_corr = 0.138 − (+1)(−0.020) = +0.159 eV.

E_defect − E_perfect = −462.8701 − (−455.8332) = −7.037 eV.

With the second sampling of k the same atoms gave this.

```
   1 F= -.46287082E+03 E0= -.46287082E+03  d E =-.435739E-14
```

There the difference is −462.8708 − (−455.8319) = −7.039 eV. The error bar is √(0.002² + 0.048² + 0.001²), which is rounded to 0.05 eV.

Against the pure elements, with E_F = 0, E_f = −7.037 + (0.159) + (−2.320) − (−8.558) + (+1)(1.530) = 0.89 ± 0.05 eV. It becomes 0.89 + (−2.95) − (−1.80) = −0.25 eV when fixed by the rival phases.

##### Charge 0

VASP printed this energy after each step of the relaxation, in eV, and then these last iterations.

```
   1 F= -.45763920E+03 E0= -.45763920E+03  d E =-.397570E-12  mag=     1.0000
   1 F= -.45785045E+03 E0= -.45785045E+03  d E =-.457850E+03  mag=     0.9999
   2 F= -.45794609E+03 E0= -.45794609E+03  d E =-.457946E+03  mag=     0.9999
   3 F= -.45800214E+03 E0= -.45800214E+03  d E =-.458002E+03  mag=     0.9999
   4 F= -.45800992E+03 E0= -.45800992E+03  d E =-.458010E+03  mag=     1.0000
   5 F= -.45801636E+03 E0= -.45801636E+03  d E =-.458016E+03  mag=     1.0001
   6 F= -.45802224E+03 E0= -.45802224E+03  d E =-.458022E+03  mag=     1.0000
   7 F= -.45802456E+03 E0= -.45802456E+03  d E =-.458025E+03  mag=     1.0000
   8 F= -.45802608E+03 E0= -.45802608E+03  d E =-.458026E+03  mag=     1.0000
   9 F= -.45802748E+03 E0= -.45802748E+03  d E =-.458027E+03  mag=     1.0000
   1 F= -.45802798E+03 E0= -.45802798E+03  d E =-.582203E-14  mag=     1.0000

       N       E                     dE             d eps       ncg     rms          rms(c)
...
DAV:   3    -0.458027670406E+03    0.13706E-01   -0.60675E-02   952   0.707E-01    0.293E-01
DAV:   4    -0.458028306932E+03   -0.63653E-03   -0.21214E-02  1280   0.546E-01    0.257E-01
DAV:   5    -0.458028308261E+03   -0.13295E-05   -0.22994E-03  1128   0.242E-01    0.177E-01
DAV:   6    -0.458028157223E+03    0.15104E-03   -0.16182E-04   528   0.905E-02    0.103E-01
DAV:   7    -0.458027999252E+03    0.15797E-03   -0.86419E-04   848   0.133E-01    0.699E-02
DAV:   8    -0.458027984059E+03    0.15193E-04   -0.19914E-04   496   0.661E-02
   1 F= -.45802798E+03 E0= -.45802798E+03  d E =-.582203E-14  mag=     1.0000

  free  energy   TOTEN  =      -458.02798406 eV
  energy  without entropy=     -458.02798406  energy(sigma->0) =     -458.02798406
```

It has 1 electron more than the nominal charges would give. It started from PET-MAD's structure, with the bonds round one or two ions bent to hold the extra charge, slightly shaken. In 11 steps F fell by 0.39 eV, E0 ended at −458.0280 eV, and the largest force ended at 0.022 eV/Å. The cell's moment is 1.00 μB. The relaxation and the second sampling of k took 15 min of wall time on 16 CPU cores.

Its atoms are Li 1 to 18, Na 19 to 23, Cl 24 to 55, K 56 to 57, Cu 58 to 61, Zn 62 and Ag 63 to 64. These are the relaxed atoms nearest to the defect, and any others that moved far or hold much spin, with the moments that VASP found in their spheres.

| Atom | From the defect (Å) | Offset x, y, z (Å) | Moved (Å) | Moment (μB) |
|---|---|---|---|---|
| Zn62 (the defect's) | 0.00 | 0.00 0.00 0.00 | 0.07 | 0.41 |
| Cl33 | 2.53 | −1.55 0.37 −1.96 | 0.16 | 0.05 |
| Cl35 | 2.68 | −0.70 −2.59 0.08 | 0.07 | 0.03 |
| Cl39 | 2.72 | 2.17 −0.68 −1.49 | 0.19 | 0.03 |
| Cl50 | 2.73 | −2.20 0.59 1.51 | 0.10 | 0.03 |
| Cl48 | 2.77 | 1.49 −0.46 2.30 | 0.21 | 0.04 |
| Cl54 | 2.78 | 0.67 2.70 −0.04 | 0.17 | 0.04 |
| Li16 | 3.58 | −2.04 −2.08 −2.08 | 0.08 | 0.00 |
| Li15 | 3.65 | −0.83 2.92 −2.03 | 0.12 | 0.00 |
| Li2 | 3.66 | −0.62 0.24 3.60 | 0.03 | 0.00 |
| Li10 | 3.69 | −2.82 −1.91 1.41 | 0.02 | 0.00 |
| Li18 | 3.69 | 1.44 −3.05 −1.49 | 0.04 | 0.00 |
| Li12 | 3.69 | −1.43 3.11 1.40 | 0.04 | 0.00 |
| Li13 | 3.70 | 3.50 −0.97 0.66 | 0.03 | 0.00 |

VASP's levels round the last filled one were these, in eV.

```
 spin component 1
 k-point     1 :       0.2300    0.2700   -0.3750
  band No.  band energies     occupation
    180       2.3225      1.00000
    181       2.4620      1.00000
    182       2.5674      1.00000
    183       2.6665      1.00000
    184       2.6873      1.00000
    185       4.0978      1.00000
    186       5.5098      0.00000
    187       6.1690      0.00000
    188       6.6406      0.00000
    189       6.9213      0.00000
    190       6.9646      0.00000
    191       7.0689      0.00000
 spin component 2
 k-point     1 :       0.2300    0.2700   -0.3750
  band No.  band energies     occupation
    179       2.2838      1.00000
    180       2.3232      1.00000
    181       2.4625      1.00000
    182       2.5768      1.00000
    183       2.6667      1.00000
    184       2.6882      1.00000
    185       5.0330      0.00000
    186       5.5279      0.00000
    187       6.2132      0.00000
    188       6.6443      0.00000
    189       6.9340      0.00000
    190       6.9842      0.00000
```

The mean potential at the atoms differs from the perfect cell's so that −0.021 eV is added to each, and the perfect cell's highest filled level, 2.663 eV, is taken away. The shares are from VASP's projections on the atoms.

| Spin | Band | Level (eV) | Filling | Atoms spanned | Largest shares |
|---|---|---|---|---|---|
| up | 185 | 1.41 | 1.00 | 3.1 | Zn62 55%, Cl33 7%, Cl48 7% |
| up | 186 | 2.83 | 0.00 | 6.2 | Ag63 37%, Cu59 9%, Ag64 6% |
| down | 184 | 0.00 | 1.00 | 2 | Cu59 69%, Cu58 12%, Cu60 3% |
| down | 185 | 2.35 | 0.00 | 3.1 | Zn62 55%, Cl33 7%, Cl48 6% |

E_defect − E_perfect = −458.0280 − (−455.8332) = −2.195 eV.

With the second sampling of k the same atoms gave this.

```
   1 F= -.45803939E+03 E0= -.45803939E+03  d E =-.370076E-35  mag=     1.0000
```

There the difference is −458.0394 − (−455.8319) = −2.208 eV. The error bar is √(0.013² + 0.001²), which is rounded to 0.01 eV.

Against the pure elements, with E_F = 0, E_f = −2.195 + (−2.320) − (−8.558) = 4.04 ± 0.01 eV. It becomes 4.04 + (−2.95) − (−1.80) = 2.90 eV when fixed by the rival phases.

##### Charge −1

VASP printed this energy after each step of the relaxation, in eV, and then these last iterations.

```
   1 F= -.45283665E+03 E0= -.45283665E+03  d E =-.315814E-12
   1 F= -.45326634E+03 E0= -.45326634E+03  d E =-.453266E+03
   2 F= -.45357943E+03 E0= -.45357943E+03  d E =-.453579E+03
   3 F= -.45362630E+03 E0= -.45362630E+03  d E =-.453626E+03
   4 F= -.45367519E+03 E0= -.45367519E+03  d E =-.453675E+03
   5 F= -.45369892E+03 E0= -.45369892E+03  d E =-.453699E+03
   6 F= -.45372061E+03 E0= -.45372061E+03  d E =-.453721E+03
   7 F= -.45374971E+03 E0= -.45374971E+03  d E =-.453750E+03
   8 F= -.45377247E+03 E0= -.45377247E+03  d E =-.453772E+03
   9 F= -.45380694E+03 E0= -.45380694E+03  d E =-.453807E+03
  10 F= -.45383788E+03 E0= -.45383788E+03  d E =-.453838E+03
  11 F= -.45387262E+03 E0= -.45387262E+03  d E =-.453873E+03
  12 F= -.45389126E+03 E0= -.45389126E+03  d E =-.453891E+03
  13 F= -.45391219E+03 E0= -.45391219E+03  d E =-.453912E+03
  14 F= -.45392528E+03 E0= -.45392528E+03  d E =-.453925E+03
  15 F= -.45393377E+03 E0= -.45393377E+03  d E =-.453934E+03
  16 F= -.45393827E+03 E0= -.45393827E+03  d E =-.453938E+03
  17 F= -.45394347E+03 E0= -.45394347E+03  d E =-.453943E+03
  18 F= -.45394655E+03 E0= -.45394655E+03  d E =-.453947E+03
  19 F= -.45394927E+03 E0= -.45394927E+03  d E =-.453949E+03
  20 F= -.45395098E+03 E0= -.45395098E+03  d E =-.453951E+03
  21 F= -.45395501E+03 E0= -.45395501E+03  d E =-.453955E+03
  22 F= -.45395834E+03 E0= -.45395834E+03  d E =-.453958E+03
  23 F= -.45396032E+03 E0= -.45396032E+03  d E =-.453960E+03
  24 F= -.45396437E+03 E0= -.45396437E+03  d E =-.453964E+03
  25 F= -.45396970E+03 E0= -.45396970E+03  d E =-.453970E+03
  26 F= -.45397865E+03 E0= -.45397865E+03  d E =-.453979E+03
  27 F= -.45399142E+03 E0= -.45399142E+03  d E =-.453991E+03
  28 F= -.45399907E+03 E0= -.45399907E+03  d E =-.453999E+03
  29 F= -.45400642E+03 E0= -.45400642E+03  d E =-.454006E+03
  30 F= -.45400955E+03 E0= -.45400955E+03  d E =-.454010E+03
   1 F= -.45401228E+03 E0= -.45401228E+03  d E =-.100041E-34
   1 F= -.45401053E+03 E0= -.45401053E+03  d E =-.168012E-39

       N       E                     dE             d eps       ncg     rms          rms(c)
...
DAV:   5    -0.454022539070E+03   -0.66242E-02   -0.15083E-01   624   0.232E+00    0.145E+00
DAV:   6    -0.454017144152E+03    0.53949E-02   -0.16006E-02   568   0.707E-01    0.765E-01
DAV:   7    -0.454011205221E+03    0.59389E-02   -0.31473E-02   560   0.686E-01    0.340E-01
DAV:   8    -0.454010804439E+03    0.40078E-03   -0.44501E-03   536   0.286E-01    0.346E-01
DAV:   9    -0.454010515591E+03    0.28885E-03   -0.32138E-03   544   0.155E-01    0.154E-01
DAV:  10    -0.454010534931E+03   -0.19340E-04   -0.31040E-04   280   0.828E-02
   1 F= -.45401053E+03 E0= -.45401053E+03  d E =-.168012E-39

  free  energy   TOTEN  =      -454.01053493 eV
  energy  without entropy=     -454.01053493  energy(sigma->0) =     -454.01053493
```

It has 2 electrons more than the nominal charges would give. It started from the neutral state's atoms. In 33 steps F fell by 1.17 eV, E0 ended at −454.0105 eV, and the largest force ended at 0.141 eV/Å. Its electrons are even in number, and this run had no unpaired spins. The relaxation and the second sampling of k took 24 min of wall time on 16 CPU cores.

Its atoms are Li 1 to 18, Na 19 to 23, Cl 24 to 55, K 56 to 57, Cu 58 to 61, Zn 62 and Ag 63 to 64. These are the relaxed atoms nearest to the defect, and any others that moved far.

| Atom | From the defect (Å) | Offset x, y, z (Å) | Moved (Å) |
|---|---|---|---|
| Zn62 (the defect's) | 0.00 | 0.00 0.00 0.00 | 0.92 |
| Cl54 | 2.88 | 0.98 2.54 0.92 | 0.56 |
| Cl33 | 2.90 | −2.20 −0.60 −1.79 | 1.18 |
| Li15 | 2.91 | −0.51 2.57 −1.28 | 0.32 |
| Cl39 | 2.99 | 2.56 −1.25 −0.91 | 0.53 |
| Cl50 | 3.02 | −2.06 0.11 2.20 | 0.04 |
| Cl35 | 3.13 | −0.53 −2.97 0.80 | 0.07 |
| K57 | 3.23 | 0.54 −0.41 −3.15 | 0.12 |
| Na22 | 3.23 | 2.75 1.49 −0.80 | 0.13 |
| Cl48 | 3.29 | 1.53 −0.83 2.79 | 0.09 |
| Li11 | 3.35 | −3.33 0.30 0.14 | 0.17 |
| Li16 | 3.55 | −1.90 −2.78 −1.12 | 0.31 |
| Li12 | 3.63 | −1.27 2.66 2.13 | 0.08 |
| Cl24 | 3.86 | −2.55 2.90 −0.06 | 0.16 |
| Cu60 | 5.02 | −3.18 0.30 −3.88 | 0.48 |
| Cl43 | 5.46 | 4.72 1.02 −2.54 | 0.38 |
| Ag64 | 5.62 | 4.81 −1.67 −2.37 | 0.50 |
| Cl34 | 5.96 | −3.34 −1.96 −4.53 | 0.65 |

These pairs are much closer than any of their kind in the perfect crystal: Cu–Ag at 3.05 Å.

VASP's levels round the last filled one were these, in eV.

```
 k-point     1 :       0.2300    0.2700   -0.3750
  band No.  band energies     occupation
    180       2.3605      2.00000
    181       2.4582      2.00000
    182       2.6372      2.00000
    183       2.7284      2.00000
    184       2.7503      2.00000
    185       3.0545      2.00000
    186       5.4195      0.00000
    187       5.9956      0.00000
    188       6.3499      0.00000
    189       6.6449      0.00000
    190       6.8922      0.00000
    191       6.9623      0.00000
```

The mean potential at the atoms differs from the perfect cell's so that −0.030 eV is added to each, and the perfect cell's highest filled level, 2.663 eV, is taken away. The shares are from VASP's projections on the atoms.

| Band | Level (eV) | Filling | Atoms spanned | Largest shares |
|---|---|---|---|---|
| 185 | 0.36 | 1.00 | 4.8 | Zn62 32%, Cu60 29%, Cl33 10% |
| 186 | 2.73 | 0.00 | 5.6 | Ag63 40%, Cu59 8%, Ag64 6% |

VASP's potentials at the atoms were these, in eV.

```
       1 -29.0542       2 -29.3053       3 -29.0135       4 -28.9026       5 -29.2973
       6 -29.1463       7 -29.1982       8 -29.2697       9 -29.3163      10 -29.2883
      11 -29.2958      12 -29.3275      13 -29.0527      14 -28.9093      15 -29.6584
      16 -29.0818      17 -29.4128      18 -29.2998      19 -50.9824      20 -51.1445
      21 -51.2352      22 -51.2263      23 -51.0535      24 -96.3983      25 -96.2587
      26 -96.3616      27 -96.2023      28 -96.4968      29 -96.1163      30 -96.2309
      31 -96.2025      32 -96.4314      33 -95.9322      34 -96.4654      35 -96.2378
      36 -95.9856      37 -96.8347      38 -96.3245      39 -95.9309      40 -96.0549
      41 -96.2068      42 -96.3311      43 -96.2898      44 -96.6913      45 -95.9963
      46 -96.3155      47 -96.4020      48 -96.0071      49 -96.2735      50 -96.1611
      51 -96.2170      52 -96.1785      53 -96.0933      54 -96.0412      55 -96.0236
      56 -14.0459      57 -14.0182      58 -71.9498      59 -72.0120      60 -71.9224
      61 -72.3931      62 -40.4264      63 -80.2842      64 -79.9349
```

The point-charge model gives +0.138 eV for the images. Beyond 4.89 Å the 38 far atoms' potentials differ from the model's by −0.083 V, with a scatter of 0.118 V. So E_corr = 0.138 − (−1)(−0.083) = +0.056 eV.

E_defect − E_perfect = −454.0105 − (−455.8332) = 1.823 eV.

With the second sampling of k the same atoms gave this.

```
   1 F= -.45401226E+03 E0= -.45401226E+03  d E =-.884797E-27
```

There the difference is −454.0123 − (−455.8319) = 1.820 eV. The error bar is √(0.003² + 0.118² + 0.005²), which is rounded to 0.12 eV.

Against the pure elements, with E_F = 0, E_f = 1.823 + (0.056) + (−2.320) − (−8.558) + (−1)(1.530) = 6.59 ± 0.12 eV. It becomes 6.59 + (−2.95) − (−1.80) = 5.44 eV when fixed by the rival phases.

##### Its transition levels

Its lowest states cross where E_F = (6.59 − (0.89))/2 = 2.85 eV, from +1 to −1.

#### The Ba-on-K substitute, on site K2

##### Charge +1

VASP printed this energy after each step of the relaxation, in eV, and then these last iterations.

```
   1 F= -.48092303E+03 E0= -.48092303E+03  d E =-.314149E-36
   1 F= -.48107800E+03 E0= -.48107800E+03  d E =-.481078E+03
   2 F= -.48114450E+03 E0= -.48114450E+03  d E =-.481144E+03
   3 F= -.48116365E+03 E0= -.48116365E+03  d E =-.481164E+03
   4 F= -.48117831E+03 E0= -.48117831E+03  d E =-.481178E+03
   5 F= -.48118626E+03 E0= -.48118626E+03  d E =-.481186E+03
   6 F= -.48119195E+03 E0= -.48119195E+03  d E =-.481192E+03
   7 F= -.48119559E+03 E0= -.48119559E+03  d E =-.481196E+03
   1 F= -.48119712E+03 E0= -.48119712E+03  d E =-.707745E-20
   1 F= -.48119051E+03 E0= -.48119051E+03  d E =-.674524E-22
   1 F= -.48119778E+03 E0= -.48119778E+03  d E =-.103955E-22
   1 F= -.48108463E+03 E0= -.48108463E+03  d E =-.608747E-22
   1 F= -.48119980E+03 E0= -.48119980E+03  d E =-.368666E-24

       N       E                     dE             d eps       ncg     rms          rms(c)
...
DAV:   9    -0.481201242695E+03    0.19812E-02   -0.82187E-03   528   0.425E-01    0.456E-01
DAV:  10    -0.481200205011E+03    0.10377E-02   -0.50268E-03   624   0.407E-01    0.213E-01
DAV:  11    -0.481199932429E+03    0.27258E-03   -0.47411E-03   648   0.367E-01    0.213E-01
DAV:  12    -0.481200008909E+03   -0.76480E-04   -0.23804E-03   488   0.157E-01    0.209E-01
DAV:  13    -0.481199825508E+03    0.18340E-03   -0.56529E-04   336   0.958E-02    0.715E-02
DAV:  14    -0.481199799803E+03    0.25705E-04   -0.29971E-04   240   0.618E-02
   1 F= -.48119980E+03 E0= -.48119980E+03  d E =-.368666E-24

  free  energy   TOTEN  =      -481.19979980 eV
  energy  without entropy=     -481.19979980  energy(sigma->0) =     -481.19979980
```

At this charge every ion could keep its nominal one. It started from the perfect crystal's positions, slightly shaken. In 13 steps F fell by 0.28 eV, E0 ended at −481.1998 eV, and the largest force ended at 0.039 eV/Å. Its electrons are even in number, and this run had no unpaired spins. The relaxation and the second sampling of k took 12 min of wall time on 16 CPU cores.

Its atoms are Li 1 to 19, Na 20 to 24, Cl 25 to 56, K 57, Cu 58 to 61, Ag 62 to 63 and Ba 64. These are the relaxed atoms nearest to the defect, and any others that moved far.

| Atom | From the defect (Å) | Offset x, y, z (Å) | Moved (Å) |
|---|---|---|---|
| Ba64 (the defect's) | 0.00 | 0.00 0.00 0.00 | 0.22 |
| Cl39 | 2.93 | −0.86 0.06 −2.80 | 0.15 |
| Cl34 | 2.94 | −1.81 0.32 2.29 | 0.11 |
| Cl33 | 3.04 | −0.28 −3.00 0.40 | 0.12 |
| Cl37 | 3.13 | 2.61 −0.69 −1.59 | 0.09 |
| Cl38 | 3.14 | 1.41 2.80 0.03 | 0.08 |
| Cl40 | 3.15 | 1.69 −0.64 2.58 | 0.09 |
| Cl48 | 3.31 | −1.99 2.62 −0.32 | 0.13 |
| Cl35 | 3.53 | −3.20 −1.37 −0.62 | 0.21 |
| Cu60 | 3.67 | −3.43 0.94 −0.91 | 0.11 |
| Ag62 | 3.74 | −0.14 2.93 −2.32 | 0.16 |
| Li16 | 3.78 | −1.12 2.91 2.14 | 0.16 |
| Cu59 | 3.85 | −1.98 −2.09 −2.55 | 0.09 |
| Li17 | 3.86 | −2.38 −2.17 2.14 | 0.16 |

VASP's levels round the last filled one were these, in eV.

```
 k-point     1 :       0.2300    0.2700   -0.3750
  band No.  band energies     occupation
    175       2.3805      2.00000
    176       2.4711      2.00000
    177       2.5267      2.00000
    178       2.5740      2.00000
    179       2.7701      2.00000
    180       2.8258      2.00000
    181       5.5580      0.00000
    182       6.1231      0.00000
    183       6.3952      0.00000
    184       6.5955      0.00000
    185       6.6832      0.00000
    186       7.0119      0.00000
```

The mean potential at the atoms differs from the perfect cell's so that −0.185 eV is added to each, and the perfect cell's highest filled level, 2.663 eV, is taken away. The shares are from VASP's projections on the atoms.

| Band | Level (eV) | Filling | Atoms spanned | Largest shares |
|---|---|---|---|---|
| 180 | −0.02 | 1.00 | 1.4 | Cu58 84%, Cl46 3%, Cl42 3% |
| 181 | 2.71 | 0.00 | 6.4 | Ag62 37%, Cu59 8%, Ag63 7% |

VASP's potentials at the atoms were these, in eV.

```
       1 -28.9900       2 -28.9698       3 -28.8027       4 -28.9028       5 -29.1261
       6 -28.9960       7 -28.8450       8 -29.0851       9 -29.1586      10 -29.0553
      11 -28.9894      12 -29.0587      13 -28.9681      14 -28.9614      15 -28.8476
      16 -29.2362      17 -29.3334      18 -29.1008      19 -29.0015      20 -50.8041
      21 -51.0151      22 -50.9452      23 -50.9430      24 -50.6275      25 -96.0747
      26 -96.0033      27 -96.1421      28 -96.0148      29 -96.3041      30 -96.0243
      31 -96.1527      32 -95.9797      33 -96.3053      34 -95.9994      35 -96.4522
      36 -95.9964      37 -96.1662      38 -96.6135      39 -96.2052      40 -96.0602
      41 -96.0867      42 -96.0076      43 -96.0935      44 -96.2940      45 -96.4408
      46 -95.9496      47 -96.0984      48 -96.5206      49 -96.0061      50 -96.1498
      51 -95.9072      52 -96.0440      53 -95.9811      54 -95.9289      55 -96.0149
      56 -95.7420      57 -13.8222      58 -71.8157      59 -71.9239      60 -71.9986
      61 -72.1008      62 -80.0111      63 -79.8470      64 -41.9222
```

The point-charge model gives +0.138 eV for the images. Beyond 4.89 Å the 42 far atoms' potentials differ from the model's by −0.167 V, with a scatter of 0.044 V. So E_corr = 0.138 − (+1)(−0.167) = +0.305 eV.

E_defect − E_perfect = −481.1998 − (−455.8332) = −25.367 eV.

With the second sampling of k the same atoms gave this.

```
   1 F= -.48120703E+03 E0= -.48120703E+03  d E =-.175128E-23
```

There the difference is −481.2070 − (−455.8319) = −25.375 eV. The error bar is √(0.009² + 0.044² + 0.001²), which is rounded to 0.05 eV.

Against the pure elements, with E_F = 0, E_f = −25.367 + (0.305) + (−5.709) − (−26.196) + (+1)(1.530) = −3.04 ± 0.05 eV. It becomes −3.04 + (−3.25) − (−6.48) = 0.18 eV when fixed by the rival phases.

##### Charge 0

VASP printed this energy after each step of the relaxation, in eV, and then these last iterations.

```
   1 F= -.47530295E+03 E0= -.47530295E+03  d E =-.496828E-18  mag=     1.0000
   1 F= -.47578530E+03 E0= -.47578530E+03  d E =-.475785E+03  mag=     1.0003
   2 F= -.47593740E+03 E0= -.47593740E+03  d E =-.475937E+03  mag=     0.9996
   3 F= -.47606080E+03 E0= -.47606080E+03  d E =-.476061E+03  mag=     1.0000
   4 F= -.47610252E+03 E0= -.47610252E+03  d E =-.476103E+03  mag=     1.0002
   5 F= -.47612254E+03 E0= -.47612254E+03  d E =-.476123E+03  mag=     1.0002
   6 F= -.47613455E+03 E0= -.47613455E+03  d E =-.476135E+03  mag=     0.9997
   7 F= -.47614601E+03 E0= -.47614601E+03  d E =-.476146E+03  mag=     0.9998
   8 F= -.47615178E+03 E0= -.47615178E+03  d E =-.476152E+03  mag=     1.0000
   9 F= -.47615508E+03 E0= -.47615508E+03  d E =-.476155E+03  mag=     1.0000
  10 F= -.47615736E+03 E0= -.47615736E+03  d E =-.476157E+03  mag=     1.0000
  11 F= -.47615844E+03 E0= -.47615844E+03  d E =-.476158E+03  mag=     1.0000
  12 F= -.47615927E+03 E0= -.47615927E+03  d E =-.476159E+03  mag=     1.0000
   1 F= -.47615979E+03 E0= -.47615979E+03  d E =-.112139E-36  mag=     1.0000

       N       E                     dE             d eps       ncg     rms          rms(c)
...
DAV:   3    -0.476158250267E+03    0.27980E-01   -0.10863E-01  1104   0.986E-01    0.456E-01
DAV:   4    -0.476159930605E+03   -0.16803E-02   -0.40396E-02  1088   0.838E-01    0.457E-01
DAV:   5    -0.476160165766E+03   -0.23516E-03   -0.51594E-03  1080   0.490E-01    0.327E-01
DAV:   6    -0.476160001709E+03    0.16406E-03   -0.54887E-04   576   0.161E-01    0.153E-01
DAV:   7    -0.476159811040E+03    0.19067E-03   -0.17788E-03  1008   0.217E-01    0.583E-02
DAV:   8    -0.476159792220E+03    0.18820E-04   -0.19151E-04   528   0.108E-01
   1 F= -.47615979E+03 E0= -.47615979E+03  d E =-.112139E-36  mag=     1.0000

  free  energy   TOTEN  =      -476.15979222 eV
  energy  without entropy=     -476.15979222  energy(sigma->0) =     -476.15979222
```

It has 1 electron more than the nominal charges would give. It started from PET-MAD's structure, with the bonds round one or two ions bent to hold the extra charge, slightly shaken. In 14 steps F fell by 0.86 eV, E0 ended at −476.1598 eV, and the largest force ended at 0.023 eV/Å. The cell's moment is 1.00 μB. The relaxation and the second sampling of k took 15 min of wall time on 16 CPU cores.

Its atoms are Li 1 to 19, Na 20 to 24, Cl 25 to 56, K 57, Cu 58 to 61, Ag 62 to 63 and Ba 64. These are the relaxed atoms nearest to the defect, and any others that moved far or hold much spin, with the moments that VASP found in their spheres.

| Atom | From the defect (Å) | Offset x, y, z (Å) | Moved (Å) | Moment (μB) |
|---|---|---|---|---|
| Ba64 (the defect's) | 0.00 | 0.00 0.00 0.00 | 0.37 | 0.06 |
| Cl39 | 2.92 | −0.94 −0.56 −2.71 | 0.36 | 0.02 |
| Cl34 | 2.97 | −1.78 0.04 2.37 | 0.12 | 0.00 |
| Cl38 | 3.07 | 1.44 2.67 0.45 | 0.34 | 0.03 |
| Cl37 | 3.15 | 2.59 −0.91 −1.54 | 0.12 | 0.00 |
| Cl33 | 3.16 | −0.25 −3.12 0.49 | 0.11 | 0.00 |
| Cl48 | 3.23 | −2.18 2.38 0.01 | 0.30 | 0.03 |
| Cl40 | 3.24 | 1.70 −0.84 2.63 | 0.14 | 0.00 |
| Ag62 | 3.36 | −0.08 2.38 −2.36 | 0.24 | 0.28 |
| Cu60 | 3.66 | −3.52 0.67 −0.73 | 0.26 | 0.00 |
| Li16 | 3.69 | −1.09 2.72 2.23 | 0.22 | 0.00 |
| Cl35 | 3.76 | −3.32 −1.68 −0.49 | 0.13 | 0.00 |
| Na20 | 3.93 | 3.20 1.71 −1.51 | 0.22 | 0.00 |
| Li17 | 3.97 | −2.36 −2.35 2.15 | 0.11 | 0.00 |

VASP's levels round the last filled one were these, in eV.

```
 spin component 1
 k-point     1 :       0.2300    0.2700   -0.3750
  band No.  band energies     occupation
    176       2.4016      1.00000
    177       2.4759      1.00000
    178       2.5620      1.00000
    179       2.7227      1.00000
    180       2.7716      1.00000
    181       4.4304      1.00000
    182       6.0451      0.00000
    183       6.4690      0.00000
    184       6.5442      0.00000
    185       6.7100      0.00000
    186       7.0055      0.00000
    187       7.0816      0.00000
 spin component 2
 k-point     1 :       0.2300    0.2700   -0.3750
  band No.  band energies     occupation
    175       2.3619      1.00000
    176       2.4067      1.00000
    177       2.4822      1.00000
    178       2.5665      1.00000
    179       2.7377      1.00000
    180       2.7753      1.00000
    181       5.2445      0.00000
    182       6.0996      0.00000
    183       6.5188      0.00000
    184       6.5918      0.00000
    185       6.8279      0.00000
    186       7.0541      0.00000
```

The mean potential at the atoms differs from the perfect cell's so that −0.172 eV is added to each, and the perfect cell's highest filled level, 2.663 eV, is taken away. The shares are from VASP's projections on the atoms.

| Spin | Band | Level (eV) | Filling | Atoms spanned | Largest shares |
|---|---|---|---|---|---|
| up | 181 | 1.60 | 1.00 | 3.4 | Ag62 52%, Ba64 9%, Cl43 6% |
| up | 182 | 3.21 | 0.00 | 6.4 | Ag63 37%, Cl31 6%, Ba64 6% |
| down | 180 | −0.06 | 1.00 | 1.5 | Cu58 81%, Cu59 3%, Cl46 3% |
| down | 181 | 2.41 | 0.00 | 3.7 | Ag62 50%, Ba64 8%, Cl43 6% |

E_defect − E_perfect = −476.1598 − (−455.8332) = −20.327 eV.

With the second sampling of k the same atoms gave this.

```
   1 F= -.47613229E+03 E0= -.47613229E+03  d E =-.385234E-14  mag=     1.0000
```

There the difference is −476.1323 − (−455.8319) = −20.300 eV. The error bar is √(0.026² + 0.001²), which is rounded to 0.03 eV.

Against the pure elements, with E_F = 0, E_f = −20.327 + (−5.709) − (−26.196) = 0.16 ± 0.03 eV. It becomes 0.16 + (−3.25) − (−6.48) = 3.39 eV when fixed by the rival phases.

##### Charge −1

VASP printed this energy after each step of the relaxation, in eV, and then these last iterations.

```
   1 F= -.47078859E+03 E0= -.47078859E+03  d E =-.366396E-17
   1 F= -.47106412E+03 E0= -.47106412E+03  d E =-.471064E+03
   2 F= -.47116851E+03 E0= -.47116851E+03  d E =-.471169E+03
   3 F= -.47121227E+03 E0= -.47121227E+03  d E =-.471212E+03
   4 F= -.47123514E+03 E0= -.47123514E+03  d E =-.471235E+03
   5 F= -.47125107E+03 E0= -.47125107E+03  d E =-.471251E+03
   6 F= -.47126442E+03 E0= -.47126442E+03  d E =-.471264E+03
   7 F= -.47128171E+03 E0= -.47128171E+03  d E =-.471282E+03
   8 F= -.47130313E+03 E0= -.47130313E+03  d E =-.471303E+03
   9 F= -.47130992E+03 E0= -.47130992E+03  d E =-.471310E+03
  10 F= -.47132175E+03 E0= -.47132175E+03  d E =-.471322E+03
  11 F= -.47133267E+03 E0= -.47133267E+03  d E =-.471333E+03
  12 F= -.47134139E+03 E0= -.47134139E+03  d E =-.471341E+03
  13 F= -.47134727E+03 E0= -.47134727E+03  d E =-.471347E+03
  14 F= -.47135906E+03 E0= -.47135906E+03  d E =-.471359E+03
  15 F= -.47136674E+03 E0= -.47136674E+03  d E =-.471367E+03
  16 F= -.47137738E+03 E0= -.47137738E+03  d E =-.471377E+03
  17 F= -.47138673E+03 E0= -.47138673E+03  d E =-.471387E+03
  18 F= -.47139513E+03 E0= -.47139513E+03  d E =-.471395E+03
  19 F= -.47139511E+03 E0= -.47139511E+03  d E =-.471395E+03
  20 F= -.47140533E+03 E0= -.47140533E+03  d E =-.471405E+03
  21 F= -.47140957E+03 E0= -.47140957E+03  d E =-.471410E+03
  22 F= -.47141296E+03 E0= -.47141296E+03  d E =-.471413E+03
  23 F= -.47141587E+03 E0= -.47141587E+03  d E =-.471416E+03
  24 F= -.47141736E+03 E0= -.47141736E+03  d E =-.471417E+03
   1 F= -.47141891E+03 E0= -.47141891E+03  d E =-.660291E-33

       N       E                     dE             d eps       ncg     rms          rms(c)
...
DAV:   3    -0.471416880345E+03    0.75352E-01   -0.24270E-01   576   0.169E+00    0.796E-01
DAV:   4    -0.471419716577E+03   -0.28362E-02   -0.12118E-01   560   0.111E+00    0.656E-01
DAV:   5    -0.471420229553E+03   -0.51298E-03   -0.13884E-02   536   0.658E-01    0.543E-01
DAV:   6    -0.471419546166E+03    0.68339E-03   -0.14908E-03   544   0.197E-01    0.274E-01
DAV:   7    -0.471418971946E+03    0.57422E-03   -0.30870E-03   488   0.160E-01    0.141E-01
DAV:   8    -0.471418907185E+03    0.64761E-04   -0.57266E-04   336   0.122E-01
   1 F= -.47141891E+03 E0= -.47141891E+03  d E =-.660291E-33

  free  energy   TOTEN  =      -471.41890718 eV
  energy  without entropy=     -471.41890718  energy(sigma->0) =     -471.41890718
```

It has 2 electrons more than the nominal charges would give. It started from the neutral state's atoms. In 26 steps F fell by 0.63 eV, E0 ended at −471.4189 eV, and the largest force ended at 0.031 eV/Å. Its electrons are even in number, and this run had no unpaired spins. The relaxation and the second sampling of k took 19 min of wall time on 16 CPU cores.

Its atoms are Li 1 to 19, Na 20 to 24, Cl 25 to 56, K 57, Cu 58 to 61, Ag 62 to 63 and Ba 64. These are the relaxed atoms nearest to the defect, and any others that moved far.

| Atom | From the defect (Å) | Offset x, y, z (Å) | Moved (Å) |
|---|---|---|---|
| Ba64 (the defect's) | 0.00 | 0.00 0.00 0.00 | 0.42 |
| Cl39 | 2.91 | −0.96 −1.19 −2.48 | 0.92 |
| Cl34 | 3.00 | −1.78 −0.05 2.42 | 0.17 |
| Cl38 | 3.08 | 1.47 2.67 0.45 | 0.35 |
| Cl37 | 3.15 | 2.61 −0.92 −1.50 | 0.14 |
| Ag62 | 3.17 | −0.03 2.08 −2.39 | 0.47 |
| Cl48 | 3.19 | −2.26 2.25 0.18 | 0.49 |
| Cl33 | 3.23 | −0.17 −3.19 0.47 | 0.16 |
| Cl40 | 3.27 | 1.68 −0.89 2.65 | 0.15 |
| Cu60 | 3.62 | −3.54 0.49 −0.60 | 0.38 |
| Li16 | 3.72 | −1.15 2.68 2.30 | 0.27 |
| Li6 | 3.72 | 1.13 −0.17 −3.54 | 0.56 |
| Cl35 | 3.88 | −3.39 −1.87 −0.22 | 0.41 |
| Cu59 | 3.90 | −1.88 −3.02 −1.61 | 0.99 |
| Na20 | 3.92 | 3.16 1.73 −1.55 | 0.31 |
| Li7 | 4.21 | −1.84 0.66 −3.73 | 0.88 |
| Cl43 | 5.19 | 2.40 2.06 −4.11 | 0.53 |
| K57 | 5.24 | −1.54 4.96 −0.69 | 0.44 |
| Cl45 | 5.82 | −1.80 3.13 −4.56 | 0.33 |

These pairs are much closer than any of their kind in the perfect crystal: Li–Ag at 2.67 Å and Li–Ag at 2.79 Å.

VASP's levels round the last filled one were these, in eV.

```
 k-point     1 :       0.2300    0.2700   -0.3750
  band No.  band energies     occupation
    176       2.2722      2.00000
    177       2.3405      2.00000
    178       2.4414      2.00000
    179       2.4724      2.00000
    180       2.6222      2.00000
    181       4.1411      2.00000
    182       5.9748      0.00000
    183       6.4582      0.00000
    184       6.4914      0.00000
    185       6.7048      0.00000
    186       6.9691      0.00000
    187       7.0731      0.00000
```

The mean potential at the atoms differs from the perfect cell's so that −0.169 eV is added to each, and the perfect cell's highest filled level, 2.663 eV, is taken away. The shares are from VASP's projections on the atoms.

| Band | Level (eV) | Filling | Atoms spanned | Largest shares |
|---|---|---|---|---|
| 181 | 1.31 | 1.00 | 3.3 | Ag62 53%, Ba64 9%, Cl43 6% |
| 182 | 3.14 | 0.00 | 9.2 | Ag63 29%, Cu60 6%, Ba64 5% |

VASP's potentials at the atoms were these, in eV.

```
       1 -28.8183       2 -28.9270       3 -28.7254       4 -28.8535       5 -29.2070
       6 -29.0799       7 -28.7351       8 -28.9034       9 -29.3925      10 -28.8721
      11 -29.1005      12 -28.8137      13 -29.1051      14 -29.2120      15 -28.9800
      16 -29.2189      17 -29.3019      18 -29.1496      19 -29.1394      20 -51.0630
      21 -51.1812      22 -51.1454      23 -50.9496      24 -50.8642      25 -96.1516
      26 -96.0177      27 -96.2607      28 -95.9501      29 -96.4020      30 -96.1175
      31 -96.2485      32 -95.9511      33 -96.7062      34 -95.9835      35 -96.6252
      36 -96.0966      37 -96.2212      38 -96.2896      39 -95.8603      40 -96.1921
      41 -96.2756      42 -96.2162      43 -95.8217      44 -96.3767      45 -96.1744
      46 -96.0276      47 -96.1001      48 -96.1076      49 -96.1618      50 -95.5625
      51 -95.9475      52 -96.1239      53 -96.0457      54 -96.1539      55 -96.1065
      56 -95.5338      57 -13.8957      58 -72.0424      59 -72.1748      60 -72.1513
      61 -72.3465      62 -78.9287      63 -79.9282      64 -41.4507
```

The point-charge model gives +0.138 eV for the images. Beyond 4.89 Å the 40 far atoms' potentials differ from the model's by −0.235 V, with a scatter of 0.188 V. So E_corr = 0.138 − (−1)(−0.235) = −0.097 eV.

E_defect − E_perfect = −471.4189 − (−455.8332) = −15.586 eV.

With the second sampling of k the same atoms gave this.

```
   1 F= -.47135652E+03 E0= -.47135652E+03  d E =-.205323E-36
```

There the difference is −471.3565 − (−455.8319) = −15.525 eV. The error bar is √(0.061² + 0.188² + 0.001²), which is rounded to 0.20 eV.

Against the pure elements, with E_F = 0, E_f = −15.586 + (−0.097) + (−5.709) − (−26.196) + (−1)(1.530) = 3.27 ± 0.20 eV. It becomes 3.27 + (−3.25) − (−6.48) = 6.50 eV when fixed by the rival phases.

##### Charge −1, another start, with two parallel spins

VASP printed this energy after each step of the relaxation, in eV, and then these last iterations.

```
   1 F= -.47002413E+03 E0= -.47002413E+03  d E =-.160054E-17  mag=     2.0000
   1 F= -.47031206E+03 E0= -.47031206E+03  d E =-.470312E+03  mag=     2.0000
   2 F= -.47058421E+03 E0= -.47058421E+03  d E =-.470584E+03  mag=     2.0000
   3 F= -.47066079E+03 E0= -.47066079E+03  d E =-.470661E+03  mag=     2.0000
   4 F= -.47074574E+03 E0= -.47074574E+03  d E =-.470746E+03  mag=     2.0000
   5 F= -.47078611E+03 E0= -.47078611E+03  d E =-.470786E+03  mag=     2.0000
   6 F= -.47081452E+03 E0= -.47081452E+03  d E =-.470815E+03  mag=     2.0000
   7 F= -.47083907E+03 E0= -.47083907E+03  d E =-.470839E+03  mag=     2.0000
   8 F= -.47087975E+03 E0= -.47087975E+03  d E =-.470880E+03  mag=     2.0000
   9 F= -.47090397E+03 E0= -.47090397E+03  d E =-.470904E+03  mag=     2.0000
  10 F= -.47092714E+03 E0= -.47092714E+03  d E =-.470927E+03  mag=     2.0000
  11 F= -.47093525E+03 E0= -.47093525E+03  d E =-.470935E+03  mag=     2.0000
  12 F= -.47094767E+03 E0= -.47094767E+03  d E =-.470948E+03  mag=     2.0000
  13 F= -.47095640E+03 E0= -.47095640E+03  d E =-.470956E+03  mag=     2.0000
  14 F= -.47096352E+03 E0= -.47096352E+03  d E =-.470964E+03  mag=     2.0000
  15 F= -.47096885E+03 E0= -.47096885E+03  d E =-.470969E+03  mag=     2.0000
  16 F= -.47097621E+03 E0= -.47097621E+03  d E =-.470976E+03  mag=     2.0000
  17 F= -.47098365E+03 E0= -.47098365E+03  d E =-.470984E+03  mag=     2.0000
  18 F= -.47099198E+03 E0= -.47099198E+03  d E =-.470992E+03  mag=     2.0000
  19 F= -.47100477E+03 E0= -.47100477E+03  d E =-.471005E+03  mag=     2.0000
  20 F= -.47101873E+03 E0= -.47101873E+03  d E =-.471019E+03  mag=     2.0000
  21 F= -.47103408E+03 E0= -.47103408E+03  d E =-.471034E+03  mag=     2.0000
  22 F= -.47103688E+03 E0= -.47103688E+03  d E =-.471037E+03  mag=     2.0000
  23 F= -.47105260E+03 E0= -.47105260E+03  d E =-.471053E+03  mag=     2.0000
  24 F= -.47106060E+03 E0= -.47106060E+03  d E =-.471061E+03  mag=     2.0000
  25 F= -.47106856E+03 E0= -.47106856E+03  d E =-.471069E+03  mag=     2.0000
  26 F= -.47107147E+03 E0= -.47107147E+03  d E =-.471071E+03  mag=     2.0000
  27 F= -.47107955E+03 E0= -.47107955E+03  d E =-.471080E+03  mag=     2.0000
  28 F= -.47108396E+03 E0= -.47108396E+03  d E =-.471084E+03  mag=     2.0000
  29 F= -.47108592E+03 E0= -.47108592E+03  d E =-.471086E+03  mag=     2.0000
  30 F= -.47108838E+03 E0= -.47108838E+03  d E =-.471088E+03  mag=     2.0000
   1 F= -.47108989E+03 E0= -.47108989E+03  d E =-.620722E-14  mag=     2.0000

       N       E                     dE             d eps       ncg     rms          rms(c)
...
DAV:   3    -0.471091039284E+03    0.60206E-01   -0.22391E-01  1136   0.170E+00    0.873E-01
DAV:   4    -0.471091330719E+03   -0.29143E-03   -0.11227E-01  1136   0.131E+00    0.589E-01
DAV:   5    -0.471091934111E+03   -0.60339E-03   -0.20925E-02  1104   0.967E-01    0.539E-01
DAV:   6    -0.471091038800E+03    0.89531E-03   -0.23097E-03  1088   0.263E-01    0.283E-01
DAV:   7    -0.471089992215E+03    0.10466E-02   -0.40012E-03  1064   0.287E-01    0.152E-01
DAV:   8    -0.471089885170E+03    0.10704E-03   -0.12081E-03  1048   0.172E-01
   1 F= -.47108989E+03 E0= -.47108989E+03  d E =-.620722E-14  mag=     2.0000

  free  energy   TOTEN  =      -471.08988517 eV
  energy  without entropy=     -471.08988517  energy(sigma->0) =     -471.08988517
```

It has 2 electrons more than the nominal charges would give. It started from the neutral state's atoms. In 32 steps F fell by 1.07 eV, E0 ended at −471.0899 eV, and the largest force ended at 0.036 eV/Å. The cell's moment was held at 2.00 μB. The relaxation and the second sampling of k took 32 min of wall time on 16 CPU cores.

Its atoms are Li 1 to 19, Na 20 to 24, Cl 25 to 56, K 57, Cu 58 to 61, Ag 62 to 63 and Ba 64. These are the relaxed atoms nearest to the defect, and any others that moved far or hold much spin, with the moments that VASP found in their spheres.

| Atom | From the defect (Å) | Offset x, y, z (Å) | Moved (Å) | Moment (μB) |
|---|---|---|---|---|
| Ba64 (the defect's) | 0.00 | 0.00 0.00 0.00 | 0.48 | 0.06 |
| Cl39 | 2.95 | −0.93 −0.43 −2.77 | 0.35 | 0.02 |
| Cl34 | 2.95 | −1.61 0.09 2.47 | 0.18 | 0.00 |
| Cl37 | 3.09 | 2.34 −0.77 −1.86 | 0.60 | 0.05 |
| Cl38 | 3.15 | 1.66 2.64 0.44 | 0.34 | 0.03 |
| Cl48 | 3.19 | −1.91 2.55 0.14 | 0.39 | 0.04 |
| Cl35 | 3.20 | −2.61 −1.84 −0.20 | 0.75 | 0.05 |
| Cl33 | 3.28 | 0.23 −3.25 0.43 | 0.46 | 0.00 |
| Cl40 | 3.32 | 1.85 −0.88 2.61 | 0.15 | 0.00 |
| Ag62 | 3.35 | −0.10 2.50 −2.23 | 0.11 | 0.30 |
| Li16 | 3.70 | −0.93 2.79 2.25 | 0.30 | 0.00 |
| Cu59 | 3.91 | −1.71 −2.52 −2.46 | 0.21 | 0.02 |
| Li17 | 3.94 | −2.30 −2.30 2.22 | 0.20 | 0.00 |
| Na20 | 4.01 | 3.28 1.73 −1.51 | 0.27 | 0.00 |
| Cu60 | 4.24 | −4.17 −0.24 −0.70 | 1.34 | 0.13 |
| Ag63 | 4.29 | 3.91 −1.72 0.44 | 0.59 | 0.21 |
| Cl31 | 5.50 | 3.47 −4.01 1.46 | 0.32 | 0.03 |
| Li4 | 5.59 | 4.52 −1.42 −2.98 | 0.31 | 0.01 |
| Cu58 | 5.78 | −3.45 3.39 −3.15 | 0.44 | 0.01 |

These pairs are much closer than any of their kind in the perfect crystal: Cu–Ag at 2.51 Å and Li–Cu at 2.80 Å.

VASP's levels round the last filled one were these, in eV.

```
 spin component 1
 k-point     1 :       0.2300    0.2700   -0.3750
  band No.  band energies     occupation
    177       2.2343      1.00000
    178       2.4558      1.00000
    179       2.5636      1.00000
    180       2.7518      1.00000
    181       4.0514      1.00000
    182       4.5710      1.00000
    183       6.2692      0.00000
    184       6.4333      0.00000
    185       6.6023      0.00000
    186       6.8265      0.00000
    187       6.9929      0.00000
    188       7.0812      0.00000
 spin component 2
 k-point     1 :       0.2300    0.2700   -0.3750
  band No.  band energies     occupation
    175       2.1784      1.00000
    176       2.2135      1.00000
    177       2.2809      1.00000
    178       2.4640      1.00000
    179       2.5871      1.00000
    180       2.7843      1.00000
    181       4.7683      0.00000
    182       5.3539      0.00000
    183       6.4084      0.00000
    184       6.5698      0.00000
    185       6.7458      0.00000
    186       6.9109      0.00000
```

The mean potential at the atoms differs from the perfect cell's so that −0.169 eV is added to each, and the perfect cell's highest filled level, 2.663 eV, is taken away. The shares are from VASP's projections on the atoms.

| Spin | Band | Level (eV) | Filling | Atoms spanned | Largest shares |
|---|---|---|---|---|---|
| up | 181 | 1.22 | 1.00 | 5.4 | Ag63 32%, Cu60 25%, Cl35 7% |
| up | 182 | 1.74 | 1.00 | 3.7 | Ag62 50%, Ba64 9%, Cl48 6% |
| up | 183 | 3.44 | 0.00 | 14 | Ba64 16%, Cu58 13%, Ag63 9% |
| down | 180 | −0.05 | 1.00 | 1.6 | Cu59 79%, Cu60 4%, Cl35 4% |
| down | 181 | 1.94 | 0.00 | 5.2 | Ag63 36%, Cu60 21%, Cl44 6% |
| down | 182 | 2.52 | 0.00 | 3.8 | Ag62 49%, Ba64 8%, Cl48 5% |

VASP's potentials at the atoms were these, in eV.

```
       1 -29.0714       2 -29.1371       3 -28.8983       4 -28.8852       5 -29.2855
       6 -28.9471       7 -29.0800       8 -29.1094       9 -29.3001      10 -29.0191
      11 -28.9617      12 -28.9710      13 -29.1740      14 -29.1371      15 -28.9391
      16 -28.9467      17 -29.1675      18 -29.0835      19 -29.0029      20 -51.0800
      21 -50.8430      22 -51.0794      23 -50.8658      24 -50.8456      25 -96.0686
      26 -96.1757      27 -96.1400      28 -96.0893      29 -96.3710      30 -96.0042
      31 -96.1009      32 -96.1642      33 -96.2545      34 -95.9425      35 -96.3248
      36 -96.1306      37 -96.1681      38 -96.2764      39 -96.1573      40 -96.0630
      41 -96.3542      42 -96.2401      43 -95.9435      44 -96.0163      45 -96.5224
      46 -95.9583      47 -96.0960      48 -95.4520      49 -96.2410      50 -96.0127
      51 -95.9583      52 -96.1862      53 -96.1265      54 -96.2118      55 -96.1621
      56 -95.8858      57 -13.7530      58 -72.0939      59 -72.0195      60 -72.2953
      61 -72.1720      62 -79.2829      63 -79.7717      64 -41.6433
```

The point-charge model gives +0.138 eV for the images. Beyond 4.89 Å the 42 far atoms' potentials differ from the model's by −0.187 V, with a scatter of 0.132 V. So E_corr = 0.138 − (−1)(−0.187) = −0.049 eV.

E_defect − E_perfect = −471.0899 − (−455.8332) = −15.257 eV.

With the second sampling of k the same atoms gave this.

```
   1 F= -.47106308E+03 E0= -.47106308E+03  d E =-.334757E-11  mag=     2.0000
```

There the difference is −471.0631 − (−455.8319) = −15.231 eV. The error bar is √(0.025² + 0.132² + 0.003²), which is rounded to 0.14 eV.

Against the pure elements, with E_F = 0, E_f = −15.257 + (−0.049) + (−5.709) − (−26.196) + (−1)(1.530) = 3.65 ± 0.14 eV. It becomes 3.65 + (−3.25) − (−6.48) = 6.88 eV when fixed by the rival phases. The first start shown for this charge has a formation energy lower by 0.377 eV, and that one counts.

##### Its transition levels

Its lowest states cross where E_F = (3.27 − (−3.04))/2 = 3.16 eV, from +1 to −1.

#### The S-on-Cl substitute, on site Cl24

##### Charge +1, with two parallel spins

VASP printed this energy after each step of the relaxation, in eV, and then these last iterations.

```
   1 F= -.45881547E+03 E0= -.45881546E+03  d E =-.139917E-04  mag=     2.0000
   1 F= -.45890365E+03 E0= -.45890365E+03  d E =-.458904E+03  mag=     2.0000
   2 F= -.45894163E+03 E0= -.45894163E+03  d E =-.458942E+03  mag=     2.0000
   3 F= -.45894971E+03 E0= -.45894971E+03  d E =-.458950E+03  mag=     2.0000
   4 F= -.45895603E+03 E0= -.45895603E+03  d E =-.458956E+03  mag=     2.0000
   5 F= -.45895822E+03 E0= -.45895822E+03  d E =-.458958E+03  mag=     2.0000
   6 F= -.45895926E+03 E0= -.45895926E+03  d E =-.458959E+03  mag=     2.0000
   1 F= -.45896008E+03 E0= -.45896008E+03  d E =-.443723E-09  mag=     2.0000

       N       E                     dE             d eps       ncg     rms          rms(c)
...
DAV:   6    -0.458959351708E+03   -0.68033E-02   -0.24449E-02  1064   0.806E-01    0.784E-01
DAV:   7    -0.458959634330E+03   -0.28262E-03   -0.25480E-03   952   0.532E-01    0.688E-01
DAV:   8    -0.458959295291E+03    0.33904E-03   -0.60451E-03   800   0.640E-01    0.152E-01
DAV:   9    -0.458960205711E+03   -0.91042E-03   -0.20440E-03   664   0.399E-01    0.327E-01
DAV:  10    -0.458960142747E+03    0.62964E-04   -0.41499E-03   672   0.302E-01    0.224E-01
DAV:  11    -0.458960079784E+03    0.62963E-04   -0.43581E-04   464   0.172E-01
   1 F= -.45896008E+03 E0= -.45896008E+03  d E =-.443723E-09  mag=     2.0000

  free  energy   TOTEN  =      -458.96007978 eV
  energy  without entropy=     -458.96007978  energy(sigma->0) =     -458.96007978
```

It has 2 holes more than the nominal charges would give. It started from the neutral state's atoms. In 8 steps F fell by 0.14 eV, E0 ended at −458.9601 eV, and the largest force ended at 0.022 eV/Å. The cell's moment was held at 2.00 μB. The relaxation and the second sampling of k took 15 min of wall time on 16 CPU cores.

Its atoms are Li 1 to 19, Na 20 to 24, S 25, Cl 26 to 56, K 57 to 58, Cu 59 to 62 and Ag 63 to 64. These are the relaxed atoms nearest to the defect, and any others that moved far or hold much spin, with the moments that VASP found in their spheres.

| Atom | From the defect (Å) | Offset x, y, z (Å) | Moved (Å) | Moment (μB) |
|---|---|---|---|---|
| S25 (the defect's) | 0.00 | 0.00 0.00 0.00 | 0.21 | 0.16 |
| Cu59 | 2.14 | −1.55 −0.22 −1.46 | 2.07 | 0.30 |
| Cu61 | 2.18 | −0.83 −2.00 0.29 | 0.93 | 0.32 |
| Ag63 | 2.47 | 1.61 −0.04 −1.88 | 0.25 | 0.05 |
| Li16 | 2.68 | 1.02 0.18 2.48 | 0.29 | 0.00 |
| Na21 | 2.99 | −2.43 1.00 1.41 | 0.10 | 0.00 |
| K57 | 3.08 | 0.51 3.03 −0.23 | 0.21 | 0.01 |
| Cl39 | 3.43 | 3.37 −0.02 0.64 | 0.17 | 0.02 |
| Cl35 | 3.48 | 0.17 −2.54 2.38 | 0.27 | 0.05 |
| Cl43 | 3.75 | −3.31 1.28 −1.21 | 0.16 | 0.04 |
| Cl45 | 3.78 | −3.14 −1.53 1.44 | 0.11 | 0.00 |
| K58 | 3.82 | 2.42 −2.91 0.49 | 0.19 | 0.00 |
| Cl40 | 3.82 | 1.14 −2.90 −2.21 | 0.06 | 0.04 |
| Cl26 | 3.87 | −1.00 0.59 3.69 | 0.04 | 0.00 |
| Cl46 | 4.27 | 0.42 0.36 −4.24 | 0.31 | 0.01 |
| Cu62 | 4.54 | 3.86 2.09 1.14 | 0.12 | 0.25 |
| Cu60 | 5.63 | 0.53 −5.08 −2.38 | 0.60 | 0.38 |

These pairs are much closer than any of their kind in the perfect crystal: Cu–Cu at 2.60 Å.

VASP's levels round the last filled one were these, in eV.

```
 spin component 1
 k-point     1 :       0.2300    0.2700   -0.3750
  band No.  band energies     occupation
    174       1.0191      1.00000
    175       1.0656      1.00000
    176       1.1100      1.00000
    177       1.1837      1.00000
    178       1.2583      1.00000
    179       1.4441      1.00000
    180       5.6305      0.00000
    181       6.1663      0.00000
    182       6.5024      0.00000
    183       6.6104      0.00000
    184       6.7698      0.00000
    185       6.9243      0.00000
 spin component 2
 k-point     1 :       0.2300    0.2700   -0.3750
  band No.  band energies     occupation
    172       1.0472      1.00000
    173       1.1129      1.00000
    174       1.2049      1.00000
    175       1.2722      1.00000
    176       1.5608      1.00000
    177       1.8167      1.00000
    178       1.9818      0.00000
    179       2.1464      0.00000
    180       5.6763      0.00000
    181       6.1875      0.00000
    182       6.5858      0.00000
    183       6.6787      0.00000
```

The mean potential at the atoms differs from the perfect cell's so that +0.079 eV is added to each, and the perfect cell's highest filled level, 2.663 eV, is taken away. The shares are from VASP's projections on the atoms.

| Spin | Band | Level (eV) | Filling | Atoms spanned | Largest shares |
|---|---|---|---|---|---|
| up | 179 | −1.14 | 1.00 | 7.7 | Ag63 26%, S25 17%, Cu61 11% |
| up | 180 | 3.05 | 0.00 | 9.6 | Ag63 26%, Cu60 11%, Ag64 10% |
| down | 177 | −0.77 | 1.00 | 3.2 | Cu62 50%, Cu60 24%, Cl28 3% |
| down | 178 | −0.60 | 0.00 | 5.1 | Cu60 36%, Cu62 23%, Cu61 7% |

An extra carrier sits on Cu60, 5.6 Å away, so this state is a polaron at a distance from the defect, and a nearer ion might bind it more strongly.

VASP's potentials at the atoms were these, in eV.

```
       1 -29.1958       2 -29.0522       3 -28.9838       4 -28.9535       5 -29.3131
       6 -29.2376       7 -29.1084       8 -29.0870       9 -29.1378      10 -29.0616
      11 -29.2201      12 -29.1956      13 -28.8770      14 -29.1569      15 -29.1583
      16 -29.4278      17 -29.4034      18 -29.2902      19 -29.1366      20 -51.1107
      21 -51.1457      22 -51.1259      23 -50.9972      24 -50.7918      25 -91.9625
      26 -96.1954      27 -96.1023      28 -96.5335      29 -95.9992      30 -96.3921
      31 -96.1121      32 -96.3310      33 -96.1060      34 -96.5153      35 -96.6122
      36 -96.4189      37 -96.1308      38 -96.1093      39 -96.6478      40 -96.5142
      41 -96.0183      42 -96.5653      43 -96.3542      44 -96.2972      45 -96.4155
      46 -96.0075      47 -95.6405      48 -95.7864      49 -96.0670      50 -96.3814
      51 -96.0918      52 -96.4838      53 -96.0851      54 -96.0748      55 -96.2052
      56 -96.3563      57 -13.9087      58 -14.0482      59 -74.2405      60 -74.0921
      61 -74.1340      62 -73.5477      63 -80.4571      64 -79.9624
```

Cu60, 5.6 Å away, lies 2.2 V from the far atoms' median, and its moment has gone from 0.00 to 0.38 μB, so it holds a carrier. So the alignment leaves out Cu60, Cl50 and Cl56.

The point-charge model gives +0.138 eV for the images. Beyond 4.89 Å the 36 remaining far atoms' potentials differ from the model's by −0.056 V, with a scatter of 0.122 V. So E_corr = 0.138 − (+1)(−0.056) = +0.194 eV.

E_defect − E_perfect = −458.9601 − (−455.8332) = −3.127 eV.

With the second sampling of k the same atoms gave this.

```
   1 F= -.45893271E+03 E0= -.45893271E+03  d E =-.164760E-08  mag=     2.0000
```

There the difference is −458.9327 − (−455.8319) = −3.101 eV. The error bar is √(0.026² + 0.122² + 0.001²), which is rounded to 0.13 eV.

Against the pure elements, with E_F = 0, E_f = −3.127 + (0.194) + (−5.949) − (−7.876) + (+1)(1.530) = 0.52 ± 0.13 eV. It becomes 0.52 + (−1.00) − (−0.69) = 0.21 eV when fixed by the rival phases.

##### Charge +1, another start

VASP printed this energy after each step of the relaxation, in eV, and then these last iterations.

```
   1 F= -.45851079E+03 E0= -.45851072E+03  d E =-.138599E-03
   1 F= -.45859037E+03 E0= -.45859032E+03  d E =-.458590E+03
   2 F= -.45830007E+03 E0= -.45830006E+03  d E =-.458300E+03
   3 F= -.45861874E+03 E0= -.45861872E+03  d E =-.458619E+03
   4 F= -.45863046E+03 E0= -.45863045E+03  d E =-.458630E+03
   5 F= -.45858617E+03 E0= -.45858616E+03  d E =-.458586E+03
   6 F= -.45863660E+03 E0= -.45863659E+03  d E =-.458637E+03
   7 F= -.45863803E+03 E0= -.45863802E+03  d E =-.458638E+03
   8 F= -.45855017E+03 E0= -.45855017E+03  d E =-.458550E+03
   9 F= -.45863968E+03 E0= -.45863968E+03  d E =-.458640E+03
  10 F= -.45864740E+03 E0= -.45864740E+03  d E =-.458647E+03
  11 F= -.45859615E+03 E0= -.45859615E+03  d E =-.458596E+03
  12 F= -.45864476E+03 E0= -.45864476E+03  d E =-.458645E+03
  13 F= -.45864870E+03 E0= -.45864870E+03  d E =-.458649E+03
  14 F= -.45865357E+03 E0= -.45865357E+03  d E =-.458654E+03
  15 F= -.45845557E+03 E0= -.45845557E+03  d E =-.458456E+03
  16 F= -.45863809E+03 E0= -.45863809E+03  d E =-.458638E+03
  17 F= -.45865094E+03 E0= -.45865094E+03  d E =-.458651E+03
  18 F= -.45848232E+03 E0= -.45848231E+03  d E =-.458482E+03
  19 F= -.45863000E+03 E0= -.45863000E+03  d E =-.458630E+03
  20 F= -.45864789E+03 E0= -.45864789E+03  d E =-.458648E+03
   1 F= -.45865188E+03 E0= -.45865188E+03  d E =-.353828E-05

       N       E                     dE             d eps       ncg     rms          rms(c)
DAV:   1    -0.458651947914E+03   -0.45865E+03   -0.13718E-03   216   0.453E-01    0.210E-01
DAV:   2    -0.458651912223E+03    0.35691E-04   -0.53723E-04   216   0.674E-02    0.156E-01
DAV:   3    -0.458651883698E+03    0.28525E-04   -0.18568E-04   192   0.504E-02
   1 F= -.45865188E+03 E0= -.45865188E+03  d E =-.353828E-05

  free  energy   TOTEN  =      -458.65188370 eV
  energy  without entropy=     -458.65188016  energy(sigma->0) =     -458.65188193
```

It has 2 holes more than the nominal charges would give. It started from the neutral state's atoms. In 22 steps F fell by 0.14 eV, E0 ended at −458.6519 eV, and the largest force ended at 0.071 eV/Å. Its electrons are even in number, and this run had no unpaired spins. The relaxation and the second sampling of k took 47 min of wall time on 16 CPU cores.

Its atoms are Li 1 to 19, Na 20 to 24, S 25, Cl 26 to 56, K 57 to 58, Cu 59 to 62 and Ag 63 to 64. These are the relaxed atoms nearest to the defect, and any others that moved far.

| Atom | From the defect (Å) | Offset x, y, z (Å) | Moved (Å) |
|---|---|---|---|
| S25 (the defect's) | 0.00 | 0.00 0.00 0.00 | 0.24 |
| Cu59 | 2.13 | −1.63 −0.14 −1.36 | 2.04 |
| Cu61 | 2.18 | −0.80 −2.01 0.28 | 0.88 |
| Ag63 | 2.44 | 1.65 −0.14 −1.80 | 0.24 |
| Li16 | 2.72 | 1.03 0.14 2.52 | 0.26 |
| Na21 | 3.03 | −2.42 1.01 1.52 | 0.14 |
| K57 | 3.09 | 0.54 3.03 −0.18 | 0.21 |
| Cl39 | 3.40 | 3.33 −0.04 0.69 | 0.18 |
| Cl35 | 3.51 | 0.19 −2.53 2.43 | 0.28 |
| Cl40 | 3.75 | 1.14 −2.88 −2.12 | 0.07 |
| Cl45 | 3.78 | −3.12 −1.54 1.48 | 0.08 |
| Cl43 | 3.79 | −3.39 1.30 −1.07 | 0.27 |
| K58 | 3.88 | 2.45 −2.95 0.57 | 0.22 |
| Cl26 | 3.92 | −0.97 0.58 3.76 | 0.04 |
| Cl46 | 4.21 | 0.43 0.36 −4.17 | 0.31 |
| Cu60 | 5.58 | 0.53 −5.06 −2.30 | 0.58 |

These pairs are much closer than any of their kind in the perfect crystal: Cu–Cu at 2.63 Å.

VASP's levels round the last filled one were these, in eV.

```
 k-point     1 :       0.2300    0.2700   -0.3750
  band No.  band energies     occupation
    173       1.1205      2.00000
    174       1.1784      2.00000
    175       1.2380      2.00000
    176       1.3956      2.00000
    177       1.5564      2.00000
    178       1.6676      1.99997
    179       1.7860      0.00003
    180       5.6711      0.00000
    181       6.1712      0.00000
    182       6.6055      0.00000
    183       6.6915      0.00000
    184       6.8749      0.00000
```

The mean potential at the atoms differs from the perfect cell's so that +0.074 eV is added to each, and the perfect cell's highest filled level, 2.663 eV, is taken away. The shares are from VASP's projections on the atoms.

| Band | Level (eV) | Filling | Atoms spanned | Largest shares |
|---|---|---|---|---|
| 178 | −0.92 | 1.00 | 7.2 | Cu61 28%, Cu59 15%, Cu62 11% |
| 179 | −0.80 | 0.00 | 9 | Cu60 19%, Cu59 15%, Cu61 15% |

VASP's potentials at the atoms were these, in eV.

```
       1 -29.1846       2 -29.0164       3 -29.0100       4 -28.9593       5 -29.2936
       6 -29.2636       7 -29.1024       8 -29.0832       9 -29.1269      10 -29.0691
      11 -29.2207      12 -29.1724      13 -28.8762      14 -29.1690      15 -29.1529
      16 -29.4314      17 -29.3910      18 -29.2873      19 -29.1561      20 -51.1346
      21 -51.2024      22 -51.1256      23 -51.0252      24 -50.7913      25 -92.0899
      26 -96.2005      27 -96.0921      28 -96.5124      29 -96.0100      30 -96.3349
      31 -96.1165      32 -96.3539      33 -96.1104      34 -96.4879      35 -96.5073
      36 -96.5509      37 -96.1291      38 -96.1371      39 -96.7570      40 -96.6696
      41 -95.9939      42 -96.5443      43 -96.5006      44 -96.3652      45 -96.4309
      46 -95.9221      47 -95.6462      48 -95.7898      49 -96.0473      50 -96.2962
      51 -96.0754      52 -96.4068      53 -96.0730      54 -96.0733      55 -96.1865
      56 -96.4303      57 -13.8742      58 -14.0514      59 -74.0942      60 -73.7873
      61 -73.8746      62 -73.4011      63 -80.6616      64 -80.0481
```

Cu60, 5.6 Å away, lies 1.8 V from the far atoms' median. So the alignment leaves out Cu60, Cl50 and Cl56.

The point-charge model gives +0.138 eV for the images. Beyond 4.89 Å the 36 remaining far atoms' potentials differ from the model's by −0.054 V, with a scatter of 0.123 V. So E_corr = 0.138 − (+1)(−0.054) = +0.192 eV.

E_defect − E_perfect = −458.6519 − (−455.8332) = −2.819 eV.

With the second sampling of k the same atoms gave this.

```
   1 F= -.45859667E+03 E0= -.45859666E+03  d E =-.175607E-04
```

There the difference is −458.5967 − (−455.8319) = −2.765 eV. The error bar is √(0.054² + 0.123² + 0.008²), which is rounded to 0.14 eV.

Against the pure elements, with E_F = 0, E_f = −2.819 + (0.192) + (−5.949) − (−7.876) + (+1)(1.530) = 0.83 ± 0.14 eV. It becomes 0.83 + (−1.00) − (−0.69) = 0.52 eV when fixed by the rival phases. The first start shown for this charge has a formation energy lower by 0.307 eV, and that one counts.

##### Charge 0

VASP printed this energy after each step of the relaxation, in eV, and then these last iterations.

```
   1 F= -.45640487E+03 E0= -.45640487E+03  d E =-.131026E-06  mag=     1.0000
   1 F= -.45664061E+03 E0= -.45664061E+03  d E =-.456641E+03  mag=     1.0000
   2 F= -.45673360E+03 E0= -.45673360E+03  d E =-.456734E+03  mag=     1.0000
   3 F= -.45676121E+03 E0= -.45676121E+03  d E =-.456761E+03  mag=     1.0000
   4 F= -.45679129E+03 E0= -.45679129E+03  d E =-.456791E+03  mag=     1.0000
   5 F= -.45680143E+03 E0= -.45680143E+03  d E =-.456801E+03  mag=     1.0000
   6 F= -.45681409E+03 E0= -.45681409E+03  d E =-.456814E+03  mag=     1.0000
   7 F= -.45681607E+03 E0= -.45681607E+03  d E =-.456816E+03  mag=     1.0000
   8 F= -.45681940E+03 E0= -.45681940E+03  d E =-.456819E+03  mag=     1.0000
   9 F= -.45670799E+03 E0= -.45670799E+03  d E =-.456708E+03  mag=     1.0000
  10 F= -.45682131E+03 E0= -.45682131E+03  d E =-.456821E+03  mag=     1.0000
  11 F= -.45682427E+03 E0= -.45682427E+03  d E =-.456824E+03  mag=     1.0000
  12 F= -.45681664E+03 E0= -.45681664E+03  d E =-.456817E+03  mag=     1.0000
  13 F= -.45682156E+03 E0= -.45682156E+03  d E =-.456822E+03  mag=     1.0000
  14 F= -.45682256E+03 E0= -.45682256E+03  d E =-.456823E+03  mag=     1.0000
  15 F= -.45682556E+03 E0= -.45682556E+03  d E =-.456826E+03  mag=     1.0000
  16 F= -.45682641E+03 E0= -.45682641E+03  d E =-.456826E+03  mag=     1.0000
  17 F= -.45682543E+03 E0= -.45682543E+03  d E =-.456825E+03  mag=     1.0000
   1 F= -.45682714E+03 E0= -.45682714E+03  d E =-.812141E-07  mag=     1.0000

       N       E                     dE             d eps       ncg     rms          rms(c)
...
DAV:   8    -0.456827043304E+03    0.11223E-02   -0.10480E-02  1160   0.120E+00    0.119E+00
DAV:   9    -0.456824715043E+03    0.23283E-02   -0.11261E-02   720   0.569E-01    0.460E-01
DAV:  10    -0.456826554531E+03   -0.18395E-02   -0.22376E-03   960   0.285E-01    0.324E-01
DAV:  11    -0.456826914564E+03   -0.36003E-03   -0.21560E-03   656   0.289E-01    0.120E-01
DAV:  12    -0.456827181557E+03   -0.26699E-03   -0.12089E-03   560   0.171E-01    0.146E-01
DAV:  13    -0.456827139845E+03    0.41712E-04   -0.65476E-04   472   0.150E-01
   1 F= -.45682714E+03 E0= -.45682714E+03  d E =-.812141E-07  mag=     1.0000

  free  energy   TOTEN  =      -456.82713985 eV
  energy  without entropy=     -456.82713976  energy(sigma->0) =     -456.82713980
```

It has 1 hole more than the nominal charges would give. It started from PET-MAD's structure, with the bonds round one or two ions bent to hold the extra charge, slightly shaken. In 19 steps F fell by 0.42 eV, E0 ended at −456.8271 eV, and the largest force ended at 0.032 eV/Å. The cell's moment is 1.00 μB. The relaxation and the second sampling of k took 24 min of wall time on 16 CPU cores.

Its atoms are Li 1 to 19, Na 20 to 24, S 25, Cl 26 to 56, K 57 to 58, Cu 59 to 62 and Ag 63 to 64. These are the relaxed atoms nearest to the defect, and any others that moved far or hold much spin, with the moments that VASP found in their spheres.

| Atom | From the defect (Å) | Offset x, y, z (Å) | Moved (Å) | Moment (μB) |
|---|---|---|---|---|
| S25 (the defect's) | 0.00 | 0.00 0.00 0.00 | 0.20 | 0.09 |
| Cu59 | 2.15 | −1.55 −0.17 −1.47 | 2.04 | 0.18 |
| Cu61 | 2.19 | −0.86 −2.00 0.23 | 0.89 | 0.18 |
| Ag63 | 2.47 | 1.57 −0.04 −1.90 | 0.30 | 0.02 |
| Li16 | 2.59 | 0.99 0.14 2.38 | 0.26 | 0.00 |
| Na21 | 2.96 | −2.44 0.99 1.36 | 0.09 | 0.00 |
| K57 | 3.06 | 0.56 3.00 −0.26 | 0.20 | 0.00 |
| Cl39 | 3.45 | 3.39 −0.04 0.61 | 0.18 | 0.01 |
| Cl35 | 3.54 | 0.19 −2.57 2.44 | 0.18 | 0.02 |
| K58 | 3.75 | 2.35 −2.88 0.44 | 0.11 | 0.00 |
| Cl45 | 3.79 | −3.13 −1.55 1.46 | 0.15 | 0.00 |
| Cl43 | 3.83 | −3.38 1.30 −1.24 | 0.22 | 0.02 |
| Cl26 | 3.85 | −0.99 0.58 3.68 | 0.03 | 0.00 |
| Cl40 | 3.86 | 1.14 −2.91 −2.27 | 0.06 | 0.02 |
| Cl46 | 4.33 | 0.45 0.36 −4.29 | 0.34 | 0.00 |
| Cu62 | 4.52 | 3.86 2.07 1.08 | 0.13 | 0.10 |
| Cu60 | 5.67 | 0.53 −5.09 −2.45 | 0.61 | 0.21 |

These pairs are much closer than any of their kind in the perfect crystal: Cu–Cu at 2.59 Å.

VASP's levels round the last filled one were these, in eV.

```
 spin component 1
 k-point     1 :       0.2300    0.2700   -0.3750
  band No.  band energies     occupation
    174       1.5009      1.00000
    175       1.6108      1.00000
    176       1.6692      1.00000
    177       1.7862      1.00000
    178       1.8107      1.00000
    179       1.9680      1.00000
    180       5.6672      0.00000
    181       6.1520      0.00000
    182       6.6249      0.00000
    183       6.7272      0.00000
    184       6.8547      0.00000
    185       6.9892      0.00000
 spin component 2
 k-point     1 :       0.2300    0.2700   -0.3750
  band No.  band energies     occupation
    173       1.5192      1.00000
    174       1.6312      1.00000
    175       1.7374      1.00000
    176       1.8805      1.00000
    177       2.1849      1.00000
    178       2.2720      1.00000
    179       2.4096      0.00000
    180       5.6873      0.00000
    181       6.1622      0.00000
    182       6.6616      0.00000
    183       6.7563      0.00000
    184       6.8881      0.00000
```

The mean potential at the atoms differs from the perfect cell's so that +0.049 eV is added to each, and the perfect cell's highest filled level, 2.663 eV, is taken away. The shares are from VASP's projections on the atoms.

| Spin | Band | Level (eV) | Filling | Atoms spanned | Largest shares |
|---|---|---|---|---|---|
| up | 179 | −0.65 | 1.00 | 2.7 | Cu62 59%, Cu60 8%, Cl28 4% |
| up | 180 | 3.05 | 0.00 | 10 | Ag63 24%, Ag64 14%, Cu60 10% |
| down | 178 | −0.34 | 1.00 | 5.4 | Cu60 34%, Cu61 15%, Cu59 14% |
| down | 179 | −0.20 | 0.00 | 6.6 | Cu60 23%, Cu59 20%, Cu61 20% |

E_defect − E_perfect = −456.8271 − (−455.8332) = −0.994 eV.

With the second sampling of k the same atoms gave this.

```
   1 F= -.45681233E+03 E0= -.45681233E+03  d E =-.265076E-05  mag=     1.0000
```

There the difference is −456.8123 − (−455.8319) = −0.980 eV. The error bar is √(0.013² + 0.000²), which is rounded to 0.02 eV.

Against the pure elements, with E_F = 0, E_f = −0.994 + (−5.949) − (−7.876) = 0.93 ± 0.02 eV. It becomes 0.93 + (−1.00) − (−0.69) = 0.62 eV when fixed by the rival phases.

##### Charge −1

VASP printed this energy after each step of the relaxation, in eV, and then these last iterations.

```
   1 F= -.45299949E+03 E0= -.45299949E+03  d E =-.439964E-35
   1 F= -.45336351E+03 E0= -.45336351E+03  d E =-.453364E+03
   2 F= -.45347112E+03 E0= -.45347112E+03  d E =-.453471E+03
   3 F= -.45349911E+03 E0= -.45349911E+03  d E =-.453499E+03
   4 F= -.45351923E+03 E0= -.45351923E+03  d E =-.453519E+03
   5 F= -.45353575E+03 E0= -.45353575E+03  d E =-.453536E+03
   6 F= -.45354955E+03 E0= -.45354955E+03  d E =-.453550E+03
   7 F= -.45356153E+03 E0= -.45356153E+03  d E =-.453562E+03
   8 F= -.45357228E+03 E0= -.45357228E+03  d E =-.453572E+03
   9 F= -.45358966E+03 E0= -.45358966E+03  d E =-.453590E+03
  10 F= -.45360993E+03 E0= -.45360993E+03  d E =-.453610E+03
  11 F= -.45367101E+03 E0= -.45367101E+03  d E =-.453671E+03
  12 F= -.45369039E+03 E0= -.45369039E+03  d E =-.453690E+03
  13 F= -.45377086E+03 E0= -.45377086E+03  d E =-.453771E+03
  14 F= -.45386180E+03 E0= -.45386180E+03  d E =-.453862E+03
  15 F= -.45393766E+03 E0= -.45393766E+03  d E =-.453938E+03
  16 F= -.45396530E+03 E0= -.45396530E+03  d E =-.453965E+03
  17 F= -.45400523E+03 E0= -.45400523E+03  d E =-.454005E+03
  18 F= -.45402646E+03 E0= -.45402646E+03  d E =-.454026E+03
  19 F= -.45403889E+03 E0= -.45403889E+03  d E =-.454039E+03
  20 F= -.45405597E+03 E0= -.45405597E+03  d E =-.454056E+03
  21 F= -.45406722E+03 E0= -.45406722E+03  d E =-.454067E+03
  22 F= -.45407813E+03 E0= -.45407813E+03  d E =-.454078E+03
  23 F= -.45409401E+03 E0= -.45409401E+03  d E =-.454094E+03
  24 F= -.45410459E+03 E0= -.45410459E+03  d E =-.454105E+03
  25 F= -.45412466E+03 E0= -.45412466E+03  d E =-.454125E+03
  26 F= -.45414380E+03 E0= -.45414380E+03  d E =-.454144E+03
  27 F= -.45415159E+03 E0= -.45415159E+03  d E =-.454152E+03
  28 F= -.45416984E+03 E0= -.45416984E+03  d E =-.454170E+03
  29 F= -.45418804E+03 E0= -.45418804E+03  d E =-.454188E+03
  30 F= -.45420989E+03 E0= -.45420989E+03  d E =-.454210E+03
  31 F= -.45423016E+03 E0= -.45423016E+03  d E =-.454230E+03
  32 F= -.45424244E+03 E0= -.45424244E+03  d E =-.454242E+03
  33 F= -.45425420E+03 E0= -.45425420E+03  d E =-.454254E+03
  34 F= -.45423168E+03 E0= -.45423168E+03  d E =-.454232E+03
  35 F= -.45425976E+03 E0= -.45425976E+03  d E =-.454260E+03
  36 F= -.45426567E+03 E0= -.45426567E+03  d E =-.454266E+03
  37 F= -.45427005E+03 E0= -.45427005E+03  d E =-.454270E+03
  38 F= -.45427274E+03 E0= -.45427274E+03  d E =-.454273E+03
  39 F= -.45427411E+03 E0= -.45427411E+03  d E =-.454274E+03
   1 F= -.45427571E+03 E0= -.45427571E+03  d E =-.834871E-14

       N       E                     dE             d eps       ncg     rms          rms(c)
...
DAV:   3    -0.454275380505E+03    0.26724E-01   -0.17154E-01   560   0.259E+00    0.625E-01
DAV:   4    -0.454276255003E+03   -0.87450E-03   -0.60170E-02   592   0.206E+00    0.484E-01
DAV:   5    -0.454276250929E+03    0.40739E-05   -0.10623E-02   608   0.923E-01    0.305E-01
DAV:   6    -0.454275916345E+03    0.33458E-03   -0.15384E-03   392   0.161E-01    0.168E-01
DAV:   7    -0.454275716950E+03    0.19939E-03   -0.11040E-03   496   0.209E-01    0.558E-02
DAV:   8    -0.454275713501E+03    0.34497E-05   -0.24702E-04   264   0.904E-02
   1 F= -.45427571E+03 E0= -.45427571E+03  d E =-.834871E-14

  free  energy   TOTEN  =      -454.27571350 eV
  energy  without entropy=     -454.27571350  energy(sigma->0) =     -454.27571350
```

At this charge every ion could keep its nominal one. It started from the perfect crystal's positions, slightly shaken. In 41 steps F fell by 1.28 eV, E0 ended at −454.2757 eV, and the largest force ended at 0.055 eV/Å. Its electrons are even in number, and this run had no unpaired spins. The relaxation and the second sampling of k took 19 min of wall time on 16 CPU cores.

Its atoms are Li 1 to 19, Na 20 to 24, S 25, Cl 26 to 56, K 57 to 58, Cu 59 to 62 and Ag 63 to 64. These are the relaxed atoms nearest to the defect, and any others that moved far.

| Atom | From the defect (Å) | Offset x, y, z (Å) | Moved (Å) |
|---|---|---|---|
| S25 (the defect's) | 0.00 | 0.00 0.00 0.00 | 0.19 |
| Cu59 | 2.13 | −1.26 −0.37 −1.68 | 2.15 |
| Cu61 | 2.21 | −1.00 −1.95 0.24 | 0.92 |
| Li16 | 2.49 | 0.90 0.12 2.32 | 0.21 |
| Ag63 | 2.50 | 1.55 −0.01 −1.96 | 0.27 |
| Na21 | 2.87 | −2.44 0.98 1.14 | 0.09 |
| K57 | 3.05 | 0.51 2.98 −0.34 | 0.16 |
| Cl39 | 3.48 | 3.45 −0.01 0.45 | 0.14 |
| K58 | 3.56 | 2.21 −2.77 0.33 | 0.10 |
| Cl35 | 3.58 | 0.17 −2.59 2.47 | 0.10 |
| Cl26 | 3.80 | −1.06 0.60 3.60 | 0.03 |
| Cl45 | 3.81 | −3.17 −1.56 1.42 | 0.17 |
| Cl30 | 3.87 | 1.68 2.56 2.37 | 0.07 |
| Cl40 | 3.95 | 1.13 −2.93 −2.40 | 0.11 |
| Cl42 | 4.21 | −2.39 −1.63 −3.06 | 0.33 |
| Cl46 | 4.41 | 0.41 0.39 −4.38 | 0.36 |
| Li1 | 6.18 | 4.81 1.88 −3.39 | 0.33 |

These pairs are much closer than any of their kind in the perfect crystal: Cu–Cu at 2.50 Å and Cu–Ag at 2.85 Å.

VASP's levels round the last filled one were these, in eV.

```
 k-point     1 :       0.2300    0.2700   -0.3750
  band No.  band energies     occupation
    174       2.0583      2.00000
    175       2.2009      2.00000
    176       2.2654      2.00000
    177       2.4436      2.00000
    178       2.5125      2.00000
    179       2.6088      2.00000
    180       5.6537      0.00000
    181       6.0817      0.00000
    182       6.6178      0.00000
    183       6.7467      0.00000
    184       6.8768      0.00000
    185       7.0241      0.00000
```

The mean potential at the atoms differs from the perfect cell's so that +0.019 eV is added to each, and the perfect cell's highest filled level, 2.663 eV, is taken away. The shares are from VASP's projections on the atoms.

| Band | Level (eV) | Filling | Atoms spanned | Largest shares |
|---|---|---|---|---|
| 179 | −0.03 | 1.00 | 2.4 | Cu60 63%, Cu61 11%, Cu59 5% |
| 180 | 3.01 | 0.00 | 10.2 | Ag63 20%, Ag64 20%, Cu60 8% |

VASP's potentials at the atoms were these, in eV.

```
       1 -29.2753       2 -29.1851       3 -28.9715       4 -29.2572       5 -29.4231
       6 -29.2825       7 -29.2158       8 -29.2361       9 -29.2918      10 -29.2439
      11 -29.2893      12 -29.2953      13 -29.1001      14 -29.2879      15 -29.2153
      16 -29.3588      17 -29.4802      18 -29.4234      19 -29.2839      20 -51.1826
      21 -51.2065      22 -51.2703      23 -51.1283      24 -50.9649      25 -91.1487
      26 -96.3109      27 -96.2504      28 -96.3243      29 -96.1792      30 -96.3922
      31 -96.2318      32 -96.4737      33 -96.2220      34 -96.4705      35 -96.2437
      36 -96.6014      37 -96.2670      38 -96.3373      39 -96.3918      40 -96.2111
      41 -96.1615      42 -96.6166      43 -95.8102      44 -96.2576      45 -96.5700
      46 -96.0952      47 -95.7728      48 -95.9454      49 -96.1149      50 -96.2663
      51 -96.1946      52 -96.2470      53 -96.1721      54 -96.2239      55 -96.2803
      56 -95.9747      57 -13.8962      58 -14.0726      59 -72.7960      60 -72.0987
      61 -72.4707      62 -72.2353      63 -80.1407      64 -80.1428
```

The point-charge model gives +0.138 eV for the images. Beyond 4.89 Å the 38 far atoms' potentials differ from the model's by −0.040 V, with a scatter of 0.098 V. So E_corr = 0.138 − (−1)(−0.040) = +0.099 eV.

E_defect − E_perfect = −454.2757 − (−455.8332) = 1.558 eV.

With the second sampling of k the same atoms gave this.

```
   1 F= -.45426641E+03 E0= -.45426641E+03  d E =-.181251E-13
```

There the difference is −454.2664 − (−455.8319) = 1.565 eV. The error bar is √(0.008² + 0.098² + 0.001²), which is rounded to 0.10 eV.

Against the pure elements, with E_F = 0, E_f = 1.558 + (0.099) + (−5.949) − (−7.876) + (−1)(1.530) = 2.05 ± 0.10 eV. It becomes 2.05 + (−1.00) − (−0.69) = 1.74 eV when fixed by the rival phases.

##### Its transition levels

Its lowest states cross where E_F = (0.93 − (0.52))/1 = 0.41 eV, from +1 to 0 and E_F = (2.05 − (0.93))/1 = 1.12 eV, from 0 to −1.

#### The Sr-on-Ag substitute, on site Ag1

##### Charge +1

VASP printed this energy after each step of the relaxation, in eV, and then these last iterations.

```
   1 F= -.45673978E+03 E0= -.45673978E+03  d E =-.430341E-25
   1 F= -.45710228E+03 E0= -.45710228E+03  d E =-.457102E+03
   2 F= -.45716545E+03 E0= -.45716545E+03  d E =-.457165E+03
   3 F= -.45720848E+03 E0= -.45720848E+03  d E =-.457208E+03
   4 F= -.45721672E+03 E0= -.45721672E+03  d E =-.457217E+03
   5 F= -.45722320E+03 E0= -.45722320E+03  d E =-.457223E+03
   6 F= -.45722690E+03 E0= -.45722690E+03  d E =-.457227E+03
   7 F= -.45722873E+03 E0= -.45722873E+03  d E =-.457229E+03
   8 F= -.45723182E+03 E0= -.45723182E+03  d E =-.457232E+03
   9 F= -.45723426E+03 E0= -.45723426E+03  d E =-.457234E+03
  10 F= -.45723533E+03 E0= -.45723533E+03  d E =-.457235E+03
  11 F= -.45723650E+03 E0= -.45723650E+03  d E =-.457236E+03
   1 F= -.45723720E+03 E0= -.45723720E+03  d E =-.105813E-40

       N       E                     dE             d eps       ncg     rms          rms(c)
...
DAV:   3    -0.457236811309E+03    0.22120E-01   -0.75649E-02   520   0.107E+00    0.371E-01
DAV:   4    -0.457237405644E+03   -0.59434E-03   -0.30790E-02   528   0.801E-01    0.362E-01
DAV:   5    -0.457237533014E+03   -0.12737E-03   -0.37545E-03   528   0.454E-01    0.267E-01
DAV:   6    -0.457237343207E+03    0.18981E-03   -0.47453E-04   304   0.118E-01    0.130E-01
DAV:   7    -0.457237222967E+03    0.12024E-03   -0.13181E-03   456   0.139E-01    0.883E-02
DAV:   8    -0.457237198630E+03    0.24337E-04   -0.16701E-04   224   0.609E-02
   1 F= -.45723720E+03 E0= -.45723720E+03  d E =-.105813E-40

  free  energy   TOTEN  =      -457.23719863 eV
  energy  without entropy=     -457.23719863  energy(sigma->0) =     -457.23719863
```

At this charge every ion could keep its nominal one. It started from the perfect crystal's positions, slightly shaken. In 13 steps F fell by 0.50 eV, E0 ended at −457.2372 eV, and the largest force ended at 0.019 eV/Å. Its electrons are even in number, and this run had no unpaired spins. The relaxation and the second sampling of k took 13 min of wall time on 16 CPU cores.

Its atoms are Li 1 to 19, Na 20 to 24, Cl 25 to 56, K 57 to 58, Cu 59 to 62, Sr 63 and Ag 64. These are the relaxed atoms nearest to the defect, and any others that moved far.

| Atom | From the defect (Å) | Offset x, y, z (Å) | Moved (Å) |
|---|---|---|---|
| Sr63 (the defect's) | 0.00 | 0.00 0.00 0.00 | 0.09 |
| Cl45 | 2.80 | −1.59 0.46 −2.26 | 0.19 |
| Cl43 | 2.83 | 2.27 −0.58 −1.60 | 0.11 |
| Cl48 | 2.84 | −1.94 0.02 2.08 | 0.21 |
| Cl39 | 2.85 | −0.54 −2.78 −0.34 | 0.11 |
| Cl52 | 2.88 | 0.94 2.71 −0.24 | 0.07 |
| Cl38 | 2.89 | 1.63 −0.14 2.38 | 0.16 |
| K57 | 3.78 | −1.35 3.07 1.73 | 0.26 |
| Li7 | 3.85 | −2.08 −2.24 −2.35 | 0.12 |
| Li2 | 3.87 | −0.66 2.99 −2.37 | 0.14 |
| Cu59 | 3.88 | −3.49 1.26 −1.13 | 0.09 |
| Cu61 | 3.89 | −3.12 −1.82 1.43 | 0.14 |
| K58 | 3.91 | 0.51 −3.03 2.42 | 0.21 |
| Na20 | 3.92 | 3.70 −1.02 0.78 | 0.12 |

VASP's levels round the last filled one were these, in eV.

```
 k-point     1 :       0.2300    0.2700   -0.3750
  band No.  band energies     occupation
    173       2.1758      2.00000
    174       2.2245      2.00000
    175       2.3816      2.00000
    176       2.4016      2.00000
    177       2.5150      2.00000
    178       2.5796      2.00000
    179       5.7860      0.00000
    180       6.2934      0.00000
    181       6.5635      0.00000
    182       6.6499      0.00000
    183       6.7098      0.00000
    184       6.8688      0.00000
```

The mean potential at the atoms differs from the perfect cell's so that −0.039 eV is added to each, and the perfect cell's highest filled level, 2.663 eV, is taken away. The shares are from VASP's projections on the atoms.

| Band | Level (eV) | Filling | Atoms spanned | Largest shares |
|---|---|---|---|---|
| 178 | −0.12 | 1.00 | 1.5 | Cu59 80%, Cu62 4%, Cl42 3% |
| 179 | 3.08 | 0.00 | 8.3 | Ag64 31%, Cu60 8%, Cl31 5% |

VASP's potentials at the atoms were these, in eV.

```
       1 -29.2628       2 -29.1421       3 -28.9845       4 -29.0981       5 -29.2946
       6 -29.1998       7 -29.0985       8 -29.2313       9 -29.3371      10 -29.1742
      11 -29.0891      12 -29.1890      13 -29.0118      14 -29.0702      15 -28.9105
      16 -29.1955      17 -29.3888      18 -29.2275      19 -29.1006      20 -51.0487
      21 -51.1194      22 -51.1182      23 -51.0333      24 -50.7577      25 -96.1141
      26 -96.1352      27 -96.2705      28 -96.1791      29 -96.2463      30 -96.1240
      31 -96.2925      32 -96.1307      33 -96.2295      34 -95.8107      35 -96.6196
      36 -96.1554      37 -96.1819      38 -96.8646      39 -96.3468      40 -96.0371
      41 -96.2469      42 -96.1898      43 -96.4402      44 -96.4192      45 -96.7468
      46 -96.1690      47 -96.3261      48 -96.7004      49 -96.1243      50 -96.4651
      51 -96.0578      52 -96.4332      53 -96.0811      54 -96.1035      55 -96.1206
      56 -95.9502      57 -14.0771      58 -13.9795      59 -72.1032      60 -72.1942
      61 -72.1462      62 -72.2335      63 -42.9393      64 -79.9831
```

The point-charge model gives +0.138 eV for the images. Beyond 4.89 Å the 40 far atoms' potentials differ from the model's by −0.028 V, with a scatter of 0.071 V. So E_corr = 0.138 − (+1)(−0.028) = +0.166 eV.

E_defect − E_perfect = −457.2372 − (−455.8332) = −1.404 eV.

With the second sampling of k the same atoms gave this.

```
   1 F= -.45726131E+03 E0= -.45726131E+03  d E =-.102879E-30
```

There the difference is −457.2613 − (−455.8319) = −1.429 eV. The error bar is √(0.025² + 0.071² + 0.001²), which is rounded to 0.08 eV.

Against the pure elements, with E_F = 0, E_f = −1.404 + (0.166) + (−21.045) − (−14.832) + (+1)(1.530) = −5.92 ± 0.08 eV. It becomes −5.92 + (−0.02) − (−6.33) = 0.39 eV when fixed by the rival phases.

##### Charge 0

VASP printed this energy after each step of the relaxation, in eV, and then these last iterations.

```
   1 F= -.45123206E+03 E0= -.45123206E+03  d E =-.132449E-15  mag=     1.0000
   1 F= -.45151485E+03 E0= -.45151485E+03  d E =-.451515E+03  mag=     1.0000
   2 F= -.45163177E+03 E0= -.45163177E+03  d E =-.451632E+03  mag=     1.0000
   3 F= -.45171284E+03 E0= -.45171284E+03  d E =-.451713E+03  mag=     1.0000
   4 F= -.45176058E+03 E0= -.45176058E+03  d E =-.451761E+03  mag=     1.0000
   5 F= -.45186682E+03 E0= -.45186682E+03  d E =-.451867E+03  mag=     1.0000
   6 F= -.45193593E+03 E0= -.45193593E+03  d E =-.451936E+03  mag=     1.0000
   7 F= -.45200936E+03 E0= -.45200936E+03  d E =-.452009E+03  mag=     1.0000
   8 F= -.45202992E+03 E0= -.45202992E+03  d E =-.452030E+03  mag=     1.0000
   9 F= -.45205148E+03 E0= -.45205148E+03  d E =-.452051E+03  mag=     1.0000
  10 F= -.45206311E+03 E0= -.45206311E+03  d E =-.452063E+03  mag=     1.0000
  11 F= -.45207495E+03 E0= -.45207495E+03  d E =-.452075E+03  mag=     1.0000
  12 F= -.45208384E+03 E0= -.45208384E+03  d E =-.452084E+03  mag=     1.0000
  13 F= -.45208325E+03 E0= -.45208325E+03  d E =-.452083E+03  mag=     1.0000
  14 F= -.45210473E+03 E0= -.45210473E+03  d E =-.452105E+03  mag=     1.0000
  15 F= -.45210952E+03 E0= -.45210952E+03  d E =-.452110E+03  mag=     1.0000
  16 F= -.45212498E+03 E0= -.45212498E+03  d E =-.452125E+03  mag=     1.0000
  17 F= -.45206391E+03 E0= -.45206391E+03  d E =-.452064E+03  mag=     1.0000
  18 F= -.45214160E+03 E0= -.45214160E+03  d E =-.452142E+03  mag=     1.0000
  19 F= -.45215204E+03 E0= -.45215204E+03  d E =-.452152E+03  mag=     1.0000
  20 F= -.45212592E+03 E0= -.45212592E+03  d E =-.452126E+03  mag=     1.0000
  21 F= -.45217115E+03 E0= -.45217115E+03  d E =-.452171E+03  mag=     1.0000
  22 F= -.45218451E+03 E0= -.45218451E+03  d E =-.452185E+03  mag=     1.0000
  23 F= -.45218434E+03 E0= -.45218434E+03  d E =-.452184E+03  mag=     1.0000
  24 F= -.45221732E+03 E0= -.45221732E+03  d E =-.452217E+03  mag=     1.0000
  25 F= -.45226044E+03 E0= -.45226044E+03  d E =-.452260E+03  mag=     1.0000
  26 F= -.45228685E+03 E0= -.45228685E+03  d E =-.452287E+03  mag=     1.0000
  27 F= -.45231891E+03 E0= -.45231891E+03  d E =-.452319E+03  mag=     1.0000
  28 F= -.45233716E+03 E0= -.45233716E+03  d E =-.452337E+03  mag=     1.0000
  29 F= -.45234796E+03 E0= -.45234796E+03  d E =-.452348E+03  mag=     1.0000
  30 F= -.45235663E+03 E0= -.45235663E+03  d E =-.452357E+03  mag=     1.0000
  31 F= -.45236185E+03 E0= -.45236185E+03  d E =-.452362E+03  mag=     1.0000
  32 F= -.45236501E+03 E0= -.45236501E+03  d E =-.452365E+03  mag=     1.0000
  33 F= -.45236565E+03 E0= -.45236565E+03  d E =-.452366E+03  mag=     1.0000
   1 F= -.45236821E+03 E0= -.45236821E+03  d E =-.249059E-11  mag=     1.0000
   1 F= -.45236029E+03 E0= -.45236029E+03  d E =-.421293E-38  mag=     1.0000
   1 F= -.45236956E+03 E0= -.45236956E+03  d E =-.482612E-11  mag=     1.0000
   1 F= -.45235809E+03 E0= -.45235809E+03  d E =-.177855E-13  mag=     1.0000
   1 F= -.45236969E+03 E0= -.45236969E+03  d E =-.308132E-14  mag=     1.0000

       N       E                     dE             d eps       ncg     rms          rms(c)
...
DAV:   7    -0.452372425173E+03    0.46816E-02   -0.16083E-02  1072   0.849E-01    0.263E-01
DAV:   8    -0.452370449270E+03    0.19759E-02   -0.56716E-03  1056   0.417E-01    0.199E-01
DAV:   9    -0.452370223925E+03    0.22535E-03   -0.37977E-03  1032   0.251E-01    0.161E-01
DAV:  10    -0.452370026983E+03    0.19694E-03   -0.76784E-04   776   0.130E-01    0.825E-02
DAV:  11    -0.452369658265E+03    0.36872E-03   -0.11026E-03   808   0.167E-01    0.443E-02
DAV:  12    -0.452369689129E+03   -0.30864E-04   -0.78126E-04   728   0.858E-02
   1 F= -.45236969E+03 E0= -.45236969E+03  d E =-.308132E-14  mag=     1.0000

  free  energy   TOTEN  =      -452.36968913 eV
  energy  without entropy=     -452.36968913  energy(sigma->0) =     -452.36968913
```

It has 1 electron more than the nominal charges would give. It started from PET-MAD's structure, with the bonds round one or two ions bent to hold the extra charge, slightly shaken. In 39 steps F fell by 1.14 eV, E0 ended at −452.3697 eV, and the largest force ended at 0.024 eV/Å. The cell's moment is 1.00 μB. The relaxation and the second sampling of k took 37 min of wall time on 16 CPU cores.

Its atoms are Li 1 to 19, Na 20 to 24, Cl 25 to 56, K 57 to 58, Cu 59 to 62, Sr 63 and Ag 64. These are the relaxed atoms nearest to the defect, and any others that moved far or hold much spin, with the moments that VASP found in their spheres.

| Atom | From the defect (Å) | Offset x, y, z (Å) | Moved (Å) | Moment (μB) |
|---|---|---|---|---|
| Sr63 (the defect's) | 0.00 | 0.00 0.00 0.00 | 0.17 | 0.00 |
| Cl48 | 2.78 | −1.84 0.19 2.07 | 0.44 | 0.00 |
| Cl39 | 2.80 | −0.63 −2.68 −0.52 | 0.24 | 0.00 |
| Cl45 | 2.83 | −1.59 0.45 −2.30 | 0.21 | 0.00 |
| Cl52 | 2.84 | 0.94 2.66 −0.37 | 0.12 | 0.00 |
| Cl43 | 2.87 | 2.26 −0.49 −1.71 | 0.15 | 0.00 |
| Cl38 | 2.89 | 1.67 −0.19 2.35 | 0.17 | 0.00 |
| K57 | 3.82 | −1.31 3.17 1.66 | 0.42 | 0.02 |
| Cu59 | 3.83 | −3.46 1.14 −1.17 | 0.09 | 0.00 |
| Na20 | 3.89 | 3.68 −1.03 0.75 | 0.08 | 0.00 |
| K58 | 3.89 | 0.40 −3.11 2.31 | 0.23 | 0.00 |
| Li2 | 3.90 | −0.64 2.98 −2.43 | 0.16 | 0.00 |
| Li7 | 3.90 | −2.12 −2.24 −2.38 | 0.12 | 0.00 |
| Li1 | 3.94 | 2.89 1.98 −1.81 | 0.09 | 0.00 |
| Cl37 | 4.25 | 2.54 −3.40 0.25 | 0.55 | 0.05 |
| Cu61 | 5.17 | −4.00 −2.96 1.43 | 1.35 | 0.13 |
| Cl35 | 5.32 | −2.33 −4.41 1.85 | 0.85 | 0.05 |
| Cl33 | 5.57 | 3.04 3.89 2.57 | 0.48 | 0.00 |
| Cl31 | 6.11 | −3.51 3.43 3.65 | 0.34 | 0.03 |
| Li4 | 6.16 | 4.60 −4.00 −0.86 | 0.35 | 0.01 |
| Ag64 | 6.39 | 3.98 −4.19 2.73 | 0.42 | 0.20 |

These pairs are much closer than any of their kind in the perfect crystal: Cu–Ag at 2.53 Å and Li–Cu at 2.80 Å.

VASP's levels round the last filled one were these, in eV.

```
 spin component 1
 k-point     1 :       0.2300    0.2700   -0.3750
  band No.  band energies     occupation
    174       2.0938      1.00000
    175       2.1389      1.00000
    176       2.3285      1.00000
    177       2.3958      1.00000
    178       2.4853      1.00000
    179       3.8797      1.00000
    180       6.1051      0.00000
    181       6.3401      0.00000
    182       6.5628      0.00000
    183       6.6365      0.00000
    184       6.7801      0.00000
    185       6.9543      0.00000
 spin component 2
 k-point     1 :       0.2300    0.2700   -0.3750
  band No.  band energies     occupation
    173       2.0018      1.00000
    174       2.1265      1.00000
    175       2.1757      1.00000
    176       2.3348      1.00000
    177       2.3995      1.00000
    178       2.4999      1.00000
    179       4.6122      0.00000
    180       6.1606      0.00000
    181       6.4274      0.00000
    182       6.5945      0.00000
    183       6.6949      0.00000
    184       6.8054      0.00000
```

The mean potential at the atoms differs from the perfect cell's so that −0.025 eV is added to each, and the perfect cell's highest filled level, 2.663 eV, is taken away. The shares are from VASP's projections on the atoms.

| Spin | Band | Level (eV) | Filling | Atoms spanned | Largest shares |
|---|---|---|---|---|---|
| up | 179 | 1.19 | 1.00 | 5.1 | Ag64 32%, Cu61 27%, Cl44 8% |
| up | 180 | 3.42 | 0.00 | 16.3 | Cu59 15%, Ag64 10%, Cu60 10% |
| down | 178 | −0.19 | 1.00 | 2 | Cu60 69%, Cu61 15%, Cl35 4% |
| down | 179 | 1.92 | 0.00 | 5.1 | Ag64 36%, Cu61 22%, Cl44 8% |

E_defect − E_perfect = −452.3697 − (−455.8332) = 3.464 eV.

With the second sampling of k the same atoms gave this.

```
   1 F= -.45237560E+03 E0= -.45237560E+03  d E =-.160380E-25  mag=     1.0000
```

There the difference is −452.3756 − (−455.8319) = 3.456 eV. The error bar is √(0.007² + 0.001²), which is rounded to 0.01 eV.

Against the pure elements, with E_F = 0, E_f = 3.464 + (−21.045) − (−14.832) = −2.75 ± 0.01 eV. It becomes −2.75 + (−0.02) − (−6.33) = 3.56 eV when fixed by the rival phases.

##### Charge −1

VASP printed this energy after each step of the relaxation, in eV, and then these last iterations.

```
   1 F= -.44753735E+03 E0= -.44753735E+03  d E =-.245006E-16
   1 F= -.44803299E+03 E0= -.44803299E+03  d E =-.448033E+03
   2 F= -.44818356E+03 E0= -.44818356E+03  d E =-.448184E+03
   3 F= -.44822517E+03 E0= -.44822517E+03  d E =-.448225E+03
   4 F= -.44827866E+03 E0= -.44827866E+03  d E =-.448279E+03
   5 F= -.44831526E+03 E0= -.44831526E+03  d E =-.448315E+03
   6 F= -.44834563E+03 E0= -.44834563E+03  d E =-.448346E+03
   7 F= -.44837980E+03 E0= -.44837980E+03  d E =-.448380E+03
   8 F= -.44840462E+03 E0= -.44840462E+03  d E =-.448405E+03
   9 F= -.44841338E+03 E0= -.44841338E+03  d E =-.448413E+03
  10 F= -.44842413E+03 E0= -.44842413E+03  d E =-.448424E+03
  11 F= -.44843197E+03 E0= -.44843197E+03  d E =-.448432E+03
  12 F= -.44843734E+03 E0= -.44843734E+03  d E =-.448437E+03
  13 F= -.44844088E+03 E0= -.44844088E+03  d E =-.448441E+03
  14 F= -.44844856E+03 E0= -.44844856E+03  d E =-.448449E+03
  15 F= -.44845476E+03 E0= -.44845476E+03  d E =-.448455E+03
  16 F= -.44845884E+03 E0= -.44845884E+03  d E =-.448459E+03
  17 F= -.44846577E+03 E0= -.44846577E+03  d E =-.448466E+03
  18 F= -.44847468E+03 E0= -.44847468E+03  d E =-.448475E+03
  19 F= -.44848063E+03 E0= -.44848063E+03  d E =-.448481E+03
  20 F= -.44848599E+03 E0= -.44848599E+03  d E =-.448486E+03
  21 F= -.44848926E+03 E0= -.44848926E+03  d E =-.448489E+03
  22 F= -.44849262E+03 E0= -.44849262E+03  d E =-.448493E+03
   1 F= -.44849531E+03 E0= -.44849531E+03  d E =-.109711E-14

       N       E                     dE             d eps       ncg     rms          rms(c)
...
DAV:   3    -0.448495837712E+03    0.44524E-01   -0.16925E-01   568   0.140E+00    0.614E-01
DAV:   4    -0.448495912591E+03   -0.74879E-04   -0.71817E-02   552   0.103E+00    0.496E-01
DAV:   5    -0.448496215669E+03   -0.30308E-03   -0.11079E-02   528   0.645E-01    0.411E-01
DAV:   6    -0.448495752311E+03    0.46336E-03   -0.12257E-03   440   0.235E-01    0.218E-01
DAV:   7    -0.448495382554E+03    0.36976E-03   -0.21510E-03   520   0.223E-01    0.122E-01
DAV:   8    -0.448495311317E+03    0.71238E-04   -0.36200E-04   280   0.159E-01
   1 F= -.44849531E+03 E0= -.44849531E+03  d E =-.109711E-14

  free  energy   TOTEN  =      -448.49531132 eV
  energy  without entropy=     -448.49531132  energy(sigma->0) =     -448.49531132
```

It has 2 electrons more than the nominal charges would give. It started from the neutral state's atoms. In 24 steps F fell by 0.96 eV, E0 ended at −448.4953 eV, and the largest force ended at 0.066 eV/Å. Its electrons are even in number, and this run had no unpaired spins. The relaxation and the second sampling of k took 17 min of wall time on 16 CPU cores.

Its atoms are Li 1 to 19, Na 20 to 24, Cl 25 to 56, K 57 to 58, Cu 59 to 62, Sr 63 and Ag 64. These are the relaxed atoms nearest to the defect, and any others that moved far.

| Atom | From the defect (Å) | Offset x, y, z (Å) | Moved (Å) |
|---|---|---|---|
| Sr63 (the defect's) | 0.00 | 0.00 0.00 0.00 | 0.10 |
| Cl39 | 2.80 | −0.99 −2.57 −0.51 | 0.41 |
| Cl48 | 2.81 | −1.93 0.20 2.03 | 0.40 |
| Cl52 | 2.81 | 0.74 2.68 −0.40 | 0.20 |
| Cl43 | 2.82 | 2.11 −0.36 −1.85 | 0.31 |
| Cl38 | 2.87 | 1.64 −0.15 2.35 | 0.21 |
| Cl45 | 2.88 | −1.68 0.52 −2.29 | 0.19 |
| Cl37 | 3.83 | 2.20 −3.13 0.04 | 0.92 |
| Li1 | 3.84 | 2.74 2.02 −1.77 | 0.09 |
| K58 | 3.84 | 0.31 −3.07 2.29 | 0.20 |
| K57 | 3.87 | −1.51 3.18 1.61 | 0.40 |
| Li6 | 3.88 | 0.95 −3.29 −1.83 | 0.48 |
| Li2 | 3.92 | −0.83 3.01 −2.38 | 0.17 |
| Li7 | 3.97 | −2.30 −2.11 −2.46 | 0.23 |
| Cu59 | 3.99 | −3.74 0.74 −1.17 | 0.52 |
| Na20 | 4.21 | 3.89 −1.24 1.02 | 0.56 |
| Cl41 | 4.71 | −4.27 −1.65 −1.11 | 0.31 |
| Cu60 | 5.20 | −2.52 −4.54 −0.30 | 0.83 |
| Cl35 | 5.45 | −2.20 −4.60 1.92 | 1.15 |
| Cl33 | 5.61 | 3.15 3.88 2.55 | 0.72 |
| Cu61 | 5.73 | −4.17 −3.66 1.43 | 1.97 |
| Li4 | 5.87 | 4.33 −3.90 −0.78 | 0.52 |
| Ag64 | 6.08 | 3.61 −4.08 2.71 | 0.60 |
| Cl44 | 6.13 | −4.82 −1.44 3.49 | 0.40 |

These pairs are much closer than any of their kind in the perfect crystal: Cu–Ag at 2.40 Å, Cu–Cu at 2.54 Å and Li–Cu at 2.57 Å.

VASP's levels round the last filled one were these, in eV.

```
 k-point     1 :       0.2300    0.2700   -0.3750
  band No.  band energies     occupation
    174       2.1291      2.00000
    175       2.2008      2.00000
    176       2.2300      2.00000
    177       2.3157      2.00000
    178       2.5783      2.00000
    179       3.2680      2.00000
    180       5.1999      0.00000
    181       6.1989      0.00000
    182       6.4983      0.00000
    183       6.6665      0.00000
    184       6.7654      0.00000
    185       6.8720      0.00000
```

The mean potential at the atoms differs from the perfect cell's so that −0.027 eV is added to each, and the perfect cell's highest filled level, 2.663 eV, is taken away. The shares are from VASP's projections on the atoms.

| Band | Level (eV) | Filling | Atoms spanned | Largest shares |
|---|---|---|---|---|
| 179 | 0.58 | 1.00 | 5.4 | Cu61 31%, Ag64 26%, Cl35 8% |
| 180 | 2.51 | 0.00 | 7 | Cu60 23%, Ag64 20%, Cu61 19% |

VASP's potentials at the atoms were these, in eV.

```
       1 -29.3195       2 -29.2827       3 -29.0891       4 -28.6782       5 -29.4327
       6 -28.8790       7 -29.2020       8 -29.2278       9 -29.4380      10 -29.3271
      11 -28.9648      12 -29.2623      13 -29.2581      14 -29.2392      15 -29.1017
      16 -29.2573      17 -29.3837      18 -29.0695      19 -29.0517      20 -51.0561
      21 -50.9424      22 -51.1868      23 -51.0582      24 -50.9726      25 -96.1322
      26 -96.3140      27 -96.2923      28 -96.1627      29 -96.4153      30 -96.1149
      31 -95.8756      32 -96.3713      33 -96.0171      34 -95.9113      35 -96.6596
      36 -96.3683      37 -95.9316      38 -96.8772      39 -96.3496      40 -96.2850
      41 -96.2018      42 -96.1712      43 -96.2958      44 -95.5864      45 -96.8712
      46 -96.0262      47 -96.3861      48 -95.9200      49 -96.3395      50 -96.7586
      51 -96.2159      52 -96.2092      53 -96.2624      54 -96.4529      55 -96.3168
      56 -96.1641      57 -13.8075      58 -14.0858      59 -72.1135      60 -72.7395
      61 -72.1266      62 -72.2650      63 -42.8292      64 -79.7599
```

The point-charge model gives +0.138 eV for the images. Beyond 4.89 Å the 40 far atoms' potentials differ from the model's by −0.078 V, with a scatter of 0.257 V. So E_corr = 0.138 − (−1)(−0.078) = +0.060 eV.

E_defect − E_perfect = −448.4953 − (−455.8332) = 7.338 eV.

With the second sampling of k the same atoms gave this.

```
   1 F= -.44849670E+03 E0= -.44849670E+03  d E =-.477731E-32
```

There the difference is −448.4967 − (−455.8319) = 7.335 eV. The error bar is √(0.003² + 0.257² + 0.004²), which is rounded to 0.26 eV.

Against the pure elements, with E_F = 0, E_f = 7.338 + (0.060) + (−21.045) − (−14.832) + (−1)(1.530) = −0.35 ± 0.26 eV. It becomes −0.35 + (−0.02) − (−6.33) = 5.97 eV when fixed by the rival phases.

##### Charge −1, another start, with two parallel spins

VASP printed this energy after each step of the relaxation, in eV, and then these last iterations.

```
   1 F= -.44623875E+03 E0= -.44623875E+03  d E =-.122533E-12  mag=     2.0000
   1 F= -.44646553E+03 E0= -.44646553E+03  d E =-.446466E+03  mag=     2.0000
   2 F= -.44677171E+03 E0= -.44677171E+03  d E =-.446772E+03  mag=     2.0000
   3 F= -.44683494E+03 E0= -.44683494E+03  d E =-.446835E+03  mag=     2.0000
   4 F= -.44707831E+03 E0= -.44707831E+03  d E =-.447078E+03  mag=     2.0000
   5 F= -.44721242E+03 E0= -.44721242E+03  d E =-.447212E+03  mag=     2.0000
   6 F= -.44727171E+03 E0= -.44727171E+03  d E =-.447272E+03  mag=     2.0000
   7 F= -.44729875E+03 E0= -.44729875E+03  d E =-.447299E+03  mag=     2.0000
   8 F= -.44732389E+03 E0= -.44732389E+03  d E =-.447324E+03  mag=     2.0000
   9 F= -.44734471E+03 E0= -.44734471E+03  d E =-.447345E+03  mag=     2.0000
  10 F= -.44736041E+03 E0= -.44736041E+03  d E =-.447360E+03  mag=     2.0000
  11 F= -.44737267E+03 E0= -.44737267E+03  d E =-.447373E+03  mag=     2.0000
  12 F= -.44737950E+03 E0= -.44737950E+03  d E =-.447380E+03  mag=     2.0000
  13 F= -.44738595E+03 E0= -.44738595E+03  d E =-.447386E+03  mag=     2.0000
  14 F= -.44738875E+03 E0= -.44738875E+03  d E =-.447389E+03  mag=     2.0000
  15 F= -.44739433E+03 E0= -.44739433E+03  d E =-.447394E+03  mag=     2.0000
  16 F= -.44739731E+03 E0= -.44739731E+03  d E =-.447397E+03  mag=     2.0000
  17 F= -.44739912E+03 E0= -.44739912E+03  d E =-.447399E+03  mag=     2.0000
  18 F= -.44740000E+03 E0= -.44740000E+03  d E =-.447400E+03  mag=     2.0000
   1 F= -.44740179E+03 E0= -.44740179E+03  d E =-.644354E-14  mag=     2.0000

       N       E                     dE             d eps       ncg     rms          rms(c)
...
DAV:   3    -0.447401297106E+03    0.31185E-01   -0.16471E-01  1040   0.156E+00    0.545E-01
DAV:   4    -0.447402011528E+03   -0.71442E-03   -0.51956E-02  1064   0.103E+00    0.482E-01
DAV:   5    -0.447402262888E+03   -0.25136E-03   -0.69309E-03  1024   0.410E-01    0.340E-01
DAV:   6    -0.447401969237E+03    0.29365E-03   -0.60716E-04   568   0.151E-01    0.166E-01
DAV:   7    -0.447401789623E+03    0.17961E-03   -0.19935E-03   912   0.143E-01    0.840E-02
DAV:   8    -0.447401793844E+03   -0.42208E-05   -0.31946E-04   536   0.708E-02
   1 F= -.44740179E+03 E0= -.44740179E+03  d E =-.644354E-14  mag=     2.0000

  free  energy   TOTEN  =      -447.40179384 eV
  energy  without entropy=     -447.40179384  energy(sigma->0) =     -447.40179384
```

It has 2 electrons more than the nominal charges would give. It started from the neutral state's atoms. In 20 steps F fell by 1.16 eV, E0 ended at −447.4018 eV, and the largest force ended at 0.034 eV/Å. The cell's moment was held at 2.00 μB. The relaxation and the second sampling of k took 24 min of wall time on 16 CPU cores.

Its atoms are Li 1 to 19, Na 20 to 24, Cl 25 to 56, K 57 to 58, Cu 59 to 62, Sr 63 and Ag 64. These are the relaxed atoms nearest to the defect, and any others that moved far or hold much spin, with the moments that VASP found in their spheres.

| Atom | From the defect (Å) | Offset x, y, z (Å) | Moved (Å) | Moment (μB) |
|---|---|---|---|---|
| Sr63 (the defect's) | 0.00 | 0.00 0.00 0.00 | 0.42 | 0.06 |
| Cl48 | 2.80 | −1.51 −0.05 2.36 | 0.47 | 0.03 |
| Cl39 | 2.83 | −0.41 −2.75 −0.49 | 0.27 | 0.00 |
| Cl45 | 2.83 | −0.92 0.23 −2.66 | 0.63 | 0.03 |
| Cl52 | 2.88 | 1.18 2.60 −0.34 | 0.15 | 0.00 |
| Cl43 | 3.00 | 2.45 −0.57 −1.63 | 0.14 | 0.00 |
| Cl38 | 3.03 | 1.90 −0.20 2.35 | 0.07 | 0.00 |
| Cu59 | 3.16 | −2.88 1.26 −0.33 | 0.82 | 0.23 |
| K57 | 3.63 | −1.03 3.03 1.73 | 0.36 | 0.04 |
| Li2 | 3.69 | −0.40 2.81 −2.36 | 0.13 | 0.00 |
| Li7 | 3.74 | −1.79 −2.24 −2.40 | 0.16 | 0.00 |
| K58 | 3.92 | 0.60 −3.07 2.36 | 0.17 | 0.00 |
| Li9 | 4.00 | 1.15 −0.25 −3.83 | 0.14 | 0.00 |
| Li1 | 4.07 | 3.25 1.85 −1.61 | 0.11 | 0.00 |
| Cl37 | 4.42 | 2.75 −3.45 0.33 | 0.59 | 0.05 |
| Cl42 | 4.97 | 4.74 1.38 0.56 | 0.35 | 0.03 |
| Cu61 | 5.03 | −3.75 −3.01 1.47 | 1.34 | 0.13 |
| Cu60 | 5.21 | 0.96 5.11 −0.26 | 0.41 | 0.00 |
| Cl35 | 5.30 | −2.10 −4.48 1.90 | 0.81 | 0.05 |
| Cl33 | 5.75 | 3.28 3.90 2.66 | 0.42 | 0.00 |
| Cl31 | 5.93 | −3.24 3.31 3.70 | 0.34 | 0.03 |
| Li4 | 6.32 | 4.81 −4.02 −0.78 | 0.42 | 0.01 |
| Ag64 | 6.65 | 4.26 −4.31 2.75 | 0.46 | 0.20 |

These pairs are much closer than any of their kind in the perfect crystal: Cu–Ag at 2.53 Å and Li–Cu at 2.76 Å.

VASP's levels round the last filled one were these, in eV.

```
 spin component 1
 k-point     1 :       0.2300    0.2700   -0.3750
  band No.  band energies     occupation
    175       2.2895      1.00000
    176       2.3590      1.00000
    177       2.4073      1.00000
    178       2.5582      1.00000
    179       3.7503      1.00000
    180       3.9618      1.00000
    181       6.1875      0.00000
    182       6.4969      0.00000
    183       6.5979      0.00000
    184       6.7942      0.00000
    185       6.9641      0.00000
    186       7.1044      0.00000
 spin component 2
 k-point     1 :       0.2300    0.2700   -0.3750
  band No.  band energies     occupation
    173       2.2772      1.00000
    174       2.3317      1.00000
    175       2.3622      1.00000
    176       2.4062      1.00000
    177       2.4263      1.00000
    178       2.6846      1.00000
    179       4.5169      0.00000
    180       5.2903      0.00000
    181       6.3398      0.00000
    182       6.5804      0.00000
    183       6.7572      0.00000
    184       6.8888      0.00000
```

The mean potential at the atoms differs from the perfect cell's so that −0.018 eV is added to each, and the perfect cell's highest filled level, 2.663 eV, is taken away. The shares are from VASP's projections on the atoms.

| Spin | Band | Level (eV) | Filling | Atoms spanned | Largest shares |
|---|---|---|---|---|---|
| up | 179 | 1.07 | 1.00 | 6.7 | Ag64 27%, Cu61 23%, Cu59 8% |
| up | 180 | 1.28 | 1.00 | 4.7 | Cu59 43%, Sr63 8%, Ag64 7% |
| up | 181 | 3.51 | 0.00 | 11 | Ag64 18%, Cu60 16%, Cu61 13% |
| down | 178 | 0.00 | 1.00 | 1.2 | Cu59 90%, Cl42 3% |
| down | 179 | 1.84 | 0.00 | 5.1 | Ag64 36%, Cu61 22%, Cl44 7% |
| down | 180 | 2.61 | 0.00 | 3.8 | Cu59 48%, Sr63 12%, Cl46 7% |

VASP's potentials at the atoms were these, in eV.

```
       1 -29.3091       2 -29.3879       3 -29.1279       4 -28.8759       5 -29.3020
       6 -29.0583       7 -29.2951       8 -29.4348       9 -29.1845      10 -29.1698
      11 -29.1793      12 -29.3128      13 -29.1983      14 -29.2597      15 -29.0882
      16 -28.9505      17 -29.3502      18 -29.2267      19 -28.9984      20 -51.1723
      21 -51.0800      22 -51.2240      23 -51.1840      24 -50.9331      25 -96.1596
      26 -96.2533      27 -96.3061      28 -96.2639      29 -96.3828      30 -96.1243
      31 -96.1854      32 -96.3132      33 -96.1132      34 -95.8845      35 -96.7514
      36 -96.2098      37 -96.1829      38 -96.7402      39 -96.2924      40 -96.1164
      41 -96.3558      42 -96.2685      43 -96.3085      44 -96.2998      45 -96.2613
      46 -96.3460      47 -96.0866      48 -95.7513      49 -96.2338      50 -96.6054
      51 -96.1496      52 -96.3569      53 -96.2644      54 -96.2908      55 -96.3044
      56 -96.0653      57 -13.9622      58 -14.0584      59 -71.6803      60 -72.4481
      61 -72.5077      62 -72.2521      63 -42.4296      64 -79.9760
```

The point-charge model gives +0.138 eV for the images. Beyond 4.89 Å the 41 far atoms' potentials differ from the model's by −0.045 V, with a scatter of 0.164 V. So E_corr = 0.138 − (−1)(−0.045) = +0.094 eV.

E_defect − E_perfect = −447.4018 − (−455.8332) = 8.431 eV.

With the second sampling of k the same atoms gave this.

```
   1 F= -.44742107E+03 E0= -.44742107E+03  d E =-.141693E-14  mag=     2.0000
```

There the difference is −447.4211 − (−455.8319) = 8.411 eV. The error bar is √(0.021² + 0.164² + 0.001²), which is rounded to 0.17 eV.

Against the pure elements, with E_F = 0, E_f = 8.431 + (0.094) + (−21.045) − (−14.832) + (−1)(1.530) = 0.78 ± 0.17 eV. It becomes 0.78 + (−0.02) − (−6.33) = 7.09 eV when fixed by the rival phases. The first start shown for this charge has a formation energy lower by 1.127 eV, and that one counts.

##### Its transition levels

Its lowest states cross where E_F = (−0.35 − (−5.92))/2 = 2.79 eV, from +1 to −1.

#### The Zn-on-Cu substitute, on site Cu2

##### Charge +1

VASP printed this energy after each step of the relaxation, in eV, and then these last iterations.

```
   1 F= -.45727540E+03 E0= -.45727540E+03  d E =-.230006E-16
   1 F= -.45753779E+03 E0= -.45753779E+03  d E =-.457538E+03
   2 F= -.45762815E+03 E0= -.45762815E+03  d E =-.457628E+03
   3 F= -.45765042E+03 E0= -.45765042E+03  d E =-.457650E+03
   4 F= -.45766388E+03 E0= -.45766388E+03  d E =-.457664E+03
   5 F= -.45766703E+03 E0= -.45766703E+03  d E =-.457667E+03
   6 F= -.45767045E+03 E0= -.45767045E+03  d E =-.457670E+03
   7 F= -.45767327E+03 E0= -.45767327E+03  d E =-.457673E+03
   8 F= -.45767490E+03 E0= -.45767490E+03  d E =-.457675E+03
   9 F= -.45767595E+03 E0= -.45767595E+03  d E =-.457676E+03
   1 F= -.45767658E+03 E0= -.45767658E+03  d E =-.667846E-31
   1 F= -.45765256E+03 E0= -.45765256E+03  d E =-.985259E-26
   1 F= -.45767802E+03 E0= -.45767802E+03  d E =-.233008E-26

       N       E                     dE             d eps       ncg     rms          rms(c)
...
DAV:   5    -0.457724524423E+03   -0.29249E-01   -0.68472E-01   528   0.286E+00    0.248E+00
DAV:   6    -0.457708383560E+03    0.16141E-01   -0.41916E-02   544   0.819E-01    0.150E+00
DAV:   7    -0.457684205336E+03    0.24178E-01   -0.10402E-01   512   0.960E-01    0.720E-01
DAV:   8    -0.457679128691E+03    0.50766E-02   -0.17631E-02   528   0.831E-01    0.841E-01
DAV:   9    -0.457677941422E+03    0.11873E-02   -0.16499E-02   536   0.341E-01    0.494E-01
DAV:  10    -0.457678017395E+03   -0.75972E-04   -0.11070E-03   416   0.148E-01
   1 F= -.45767802E+03 E0= -.45767802E+03  d E =-.233008E-26

  free  energy   TOTEN  =      -457.67801739 eV
  energy  without entropy=     -457.67801739  energy(sigma->0) =     -457.67801739
```

At this charge every ion could keep its nominal one. It started from the perfect crystal's positions, slightly shaken. In 13 steps F fell by 0.40 eV, E0 ended at −457.6780 eV, and the largest force ended at 0.054 eV/Å. Its electrons are even in number, and this run had no unpaired spins. The relaxation and the second sampling of k took 12 min of wall time on 16 CPU cores.

Its atoms are Li 1 to 19, Na 20 to 24, Cl 25 to 56, K 57 to 58, Cu 59 to 61, Zn 62 and Ag 63 to 64. These are the relaxed atoms nearest to the defect, and any others that moved far.

| Atom | From the defect (Å) | Offset x, y, z (Å) | Moved (Å) |
|---|---|---|---|
| Zn62 (the defect's) | 0.00 | 0.00 0.00 0.00 | 0.15 |
| Cl52 | 2.31 | −0.11 −2.31 0.05 | 0.06 |
| Cl39 | 2.32 | 1.03 2.07 −0.07 | 0.05 |
| Cl50 | 2.35 | −1.08 0.27 −2.07 | 0.07 |
| Cl35 | 2.37 | −1.55 0.64 1.67 | 0.22 |
| Cl56 | 2.90 | 2.46 −0.70 −1.38 | 0.12 |
| Cl33 | 3.34 | 1.47 −0.79 2.89 | 0.12 |
| Li4 | 3.51 | −3.34 0.92 −0.57 | 0.09 |
| Li2 | 3.52 | −1.81 −2.20 −2.06 | 0.12 |
| Li7 | 3.54 | −0.45 2.86 −2.05 | 0.11 |
| Li5 | 3.66 | 1.05 −0.33 −3.49 | 0.11 |
| Cu60 | 3.79 | −1.61 3.02 1.63 | 0.14 |
| Li6 | 3.84 | 3.15 1.75 −1.34 | 0.07 |
| Li1 | 3.88 | 1.77 −3.14 −1.43 | 0.05 |

VASP's levels round the last filled one were these, in eV.

```
 k-point     1 :       0.2300    0.2700   -0.3750
  band No.  band energies     occupation
    174       2.1934      2.00000
    175       2.2551      2.00000
    176       2.3273      2.00000
    177       2.4729      2.00000
    178       2.5210      2.00000
    179       2.6867      2.00000
    180       5.0110      0.00000
    181       6.0024      0.00000
    182       6.0723      0.00000
    183       6.7147      0.00000
    184       6.9337      0.00000
    185       7.0927      0.00000
```

The mean potential at the atoms differs from the perfect cell's so that +0.022 eV is added to each, and the perfect cell's highest filled level, 2.663 eV, is taken away. The shares are from VASP's projections on the atoms.

| Band | Level (eV) | Filling | Atoms spanned | Largest shares |
|---|---|---|---|---|
| 179 | 0.05 | 1.00 | 1.4 | Cu59 84%, Cl46 3%, Cl42 3% |
| 180 | 2.37 | 0.00 | 5.8 | Zn62 35%, Ag63 19%, Cl52 5% |

VASP's potentials at the atoms were these, in eV.

```
       1 -29.3404       2 -29.2639       3 -29.1564       4 -29.0314       5 -29.4212
       6 -29.2933       7 -29.2086       8 -29.3095       9 -29.3517      10 -29.3397
      11 -29.1911      12 -29.4068      13 -29.1033      14 -29.1648      15 -29.0042
      16 -29.3793      17 -29.4084      18 -29.3041      19 -29.2519      20 -50.9389
      21 -51.2286      22 -51.1152      23 -51.2081      24 -50.8665      25 -96.2648
      26 -96.2141      27 -96.3360      28 -96.2508      29 -96.2486      30 -96.1968
      31 -96.3671      32 -96.2258      33 -96.3547      34 -95.8570      35 -96.7666
      36 -96.2384      37 -96.1525      38 -96.5328      39 -96.6925      40 -96.1480
      41 -96.2388      42 -96.1592      43 -96.3488      44 -96.5486      45 -96.6649
      46 -96.1177      47 -96.3802      48 -96.4234      49 -96.1935      50 -96.7177
      51 -96.1892      52 -96.6527      53 -96.2464      54 -96.1692      55 -96.2403
      56 -96.2129      57 -13.9889      58 -13.9334      59 -71.9638      60 -72.0556
      61 -72.1407      62 -42.5674      63 -80.2275      64 -80.0644
```

The point-charge model gives +0.138 eV for the images. Beyond 4.89 Å the 40 far atoms' potentials differ from the model's by +0.044 V, with a scatter of 0.065 V. So E_corr = 0.138 − (+1)(0.044) = +0.094 eV.

E_defect − E_perfect = −457.6780 − (−455.8332) = −1.845 eV.

With the second sampling of k the same atoms gave this.

```
   1 F= -.45766758E+03 E0= -.45766758E+03  d E =-.320308E-30
```

There the difference is −457.6676 − (−455.8319) = −1.836 eV. The error bar is √(0.009² + 0.065² + 0.001²), which is rounded to 0.07 eV.

Against the pure elements, with E_F = 0, E_f = −1.845 + (0.094) + (−10.538) − (−8.558) + (+1)(1.530) = −2.20 ± 0.07 eV. It becomes −2.20 + (0.04) − (−1.80) = −0.35 eV when fixed by the rival phases.

##### Charge 0

VASP printed this energy after each step of the relaxation, in eV, and then these last iterations.

```
   1 F= -.45292389E+03 E0= -.45292389E+03  d E =-.426901E-19  mag=     1.0000
   1 F= -.45317633E+03 E0= -.45317633E+03  d E =-.453176E+03  mag=     1.0000
   2 F= -.45333399E+03 E0= -.45333399E+03  d E =-.453334E+03  mag=     1.0000
   3 F= -.45335710E+03 E0= -.45335710E+03  d E =-.453357E+03  mag=     1.0000
   4 F= -.45337415E+03 E0= -.45337415E+03  d E =-.453374E+03  mag=     1.0000
   5 F= -.45338229E+03 E0= -.45338229E+03  d E =-.453382E+03  mag=     1.0000
   6 F= -.45338651E+03 E0= -.45338651E+03  d E =-.453387E+03  mag=     1.0000
   7 F= -.45338943E+03 E0= -.45338943E+03  d E =-.453389E+03  mag=     1.0000
   8 F= -.45339057E+03 E0= -.45339057E+03  d E =-.453391E+03  mag=     1.0000
   9 F= -.45339163E+03 E0= -.45339163E+03  d E =-.453392E+03  mag=     1.0000
   1 F= -.45339241E+03 E0= -.45339241E+03  d E =-.229953E-37  mag=     1.0000

       N       E                     dE             d eps       ncg     rms          rms(c)
DAV:   1    -0.453446222772E+03   -0.45345E+03   -0.26046E+00   832   0.367E+00    0.323E+00
DAV:   2    -0.453408403781E+03    0.37819E-01   -0.18608E-01  1024   0.167E+00    0.100E+00
DAV:   3    -0.453391633918E+03    0.16770E-01   -0.67494E-02  1064   0.828E-01    0.309E-01
DAV:   4    -0.453392444766E+03   -0.81085E-03   -0.23384E-02  1056   0.591E-01    0.329E-01
DAV:   5    -0.453392539495E+03   -0.94729E-04   -0.25627E-03  1016   0.332E-01    0.234E-01
DAV:   6    -0.453392414336E+03    0.12516E-03   -0.24276E-04   528   0.894E-02
   1 F= -.45339241E+03 E0= -.45339241E+03  d E =-.229953E-37  mag=     1.0000

  free  energy   TOTEN  =      -453.39241434 eV
  energy  without entropy=     -453.39241434  energy(sigma->0) =     -453.39241434
```

It has 1 electron more than the nominal charges would give. It started from PET-MAD's structure, with the bonds round one or two ions bent to hold the extra charge, slightly shaken. In 11 steps F fell by 0.47 eV, E0 ended at −453.3924 eV, and the largest force ended at 0.034 eV/Å. The cell's moment is 1.00 μB. The relaxation and the second sampling of k took 12 min of wall time on 16 CPU cores.

Its atoms are Li 1 to 19, Na 20 to 24, Cl 25 to 56, K 57 to 58, Cu 59 to 61, Zn 62 and Ag 63 to 64. These are the relaxed atoms nearest to the defect, and any others that moved far or hold much spin, with the moments that VASP found in their spheres.

| Atom | From the defect (Å) | Offset x, y, z (Å) | Moved (Å) | Moment (μB) |
|---|---|---|---|---|
| Zn62 (the defect's) | 0.00 | 0.00 0.00 0.00 | 0.38 | 0.36 |
| Cl50 | 2.54 | −1.30 0.30 −2.16 | 0.14 | 0.03 |
| Cl39 | 2.64 | 0.82 2.49 −0.33 | 0.39 | 0.04 |
| Cl52 | 2.64 | −0.45 −2.60 −0.21 | 0.29 | 0.04 |
| Cl35 | 2.65 | −1.87 0.74 1.72 | 0.08 | 0.04 |
| Cl56 | 2.86 | 2.25 −0.68 −1.62 | 0.04 | 0.03 |
| Cl33 | 3.28 | 1.22 −0.88 2.92 | 0.09 | 0.02 |
| Na22 | 3.57 | 3.27 −1.07 0.96 | 0.04 | 0.00 |
| K58 | 3.64 | 1.75 2.07 2.43 | 0.08 | 0.00 |
| Li2 | 3.67 | −2.02 −2.16 −2.17 | 0.06 | 0.00 |
| Li7 | 3.67 | −0.71 2.87 −2.18 | 0.10 | 0.00 |
| Li5 | 3.69 | 0.76 −0.28 −3.61 | 0.06 | 0.00 |
| Li6 | 3.72 | 2.87 1.83 −1.49 | 0.11 | 0.00 |
| Li4 | 3.72 | −3.53 0.93 −0.70 | 0.07 | 0.00 |

VASP's levels round the last filled one were these, in eV.

```
 spin component 1
 k-point     1 :       0.2300    0.2700   -0.3750
  band No.  band energies     occupation
    175       2.2210      1.00000
    176       2.2508      1.00000
    177       2.3569      1.00000
    178       2.5264      1.00000
    179       2.6426      1.00000
    180       3.4856      1.00000
    181       5.8696      0.00000
    182       6.0514      0.00000
    183       6.5792      0.00000
    184       6.8506      0.00000
    185       6.9941      0.00000
    186       7.1064      0.00000
 spin component 2
 k-point     1 :       0.2300    0.2700   -0.3750
  band No.  band energies     occupation
    174       2.1144      1.00000
    175       2.2234      1.00000
    176       2.2518      1.00000
    177       2.3649      1.00000
    178       2.5307      1.00000
    179       2.6438      1.00000
    180       4.4769      0.00000
    181       5.9890      0.00000
    182       6.1095      0.00000
    183       6.6323      0.00000
    184       6.9066      0.00000
    185       7.0429      0.00000
```

The mean potential at the atoms differs from the perfect cell's so that +0.022 eV is added to each, and the perfect cell's highest filled level, 2.663 eV, is taken away. The shares are from VASP's projections on the atoms.

| Spin | Band | Level (eV) | Filling | Atoms spanned | Largest shares |
|---|---|---|---|---|---|
| up | 180 | 0.85 | 1.00 | 3.7 | Zn62 50%, Cl39 8%, Cl35 7% |
| up | 181 | 3.23 | 0.00 | 11 | Ag63 23%, Ag64 15%, Zn62 5% |
| down | 179 | 0.00 | 1.00 | 1.4 | Cu59 84%, Cl46 3%, Cl42 3% |
| down | 180 | 1.84 | 0.00 | 3.5 | Zn62 51%, Ag63 8%, Cl39 6% |

E_defect − E_perfect = −453.3924 − (−455.8332) = 2.441 eV.

With the second sampling of k the same atoms gave this.

```
   1 F= -.45337032E+03 E0= -.45337032E+03  d E =-.297366E-27  mag=     1.0000
```

There the difference is −453.3703 − (−455.8319) = 2.462 eV. The error bar is √(0.021² + 0.001²), which is rounded to 0.02 eV.

Against the pure elements, with E_F = 0, E_f = 2.441 + (−10.538) − (−8.558) = 0.46 ± 0.02 eV. It becomes 0.46 + (0.04) − (−1.80) = 2.31 eV when fixed by the rival phases.

##### Charge −1

VASP printed this energy after each step of the relaxation, in eV, and then these last iterations.

```
   1 F= -.44875099E+03 E0= -.44875099E+03  d E =-.870368E-37
   1 F= -.44926599E+03 E0= -.44926599E+03  d E =-.449266E+03
   2 F= -.44947590E+03 E0= -.44947590E+03  d E =-.449476E+03
   3 F= -.44955278E+03 E0= -.44955278E+03  d E =-.449553E+03
   4 F= -.44957102E+03 E0= -.44957102E+03  d E =-.449571E+03
   5 F= -.44958720E+03 E0= -.44958720E+03  d E =-.449587E+03
   6 F= -.44959177E+03 E0= -.44959177E+03  d E =-.449592E+03
   7 F= -.44959547E+03 E0= -.44959547E+03  d E =-.449595E+03
   8 F= -.44959754E+03 E0= -.44959754E+03  d E =-.449598E+03
   9 F= -.44959893E+03 E0= -.44959893E+03  d E =-.449599E+03
   1 F= -.44959963E+03 E0= -.44959963E+03  d E =-.177667E-23

       N       E                     dE             d eps       ncg     rms          rms(c)
...
DAV:   3    -0.449598970892E+03    0.36424E-01   -0.16070E-01   536   0.170E+00    0.494E-01
DAV:   4    -0.449599657548E+03   -0.68666E-03   -0.53062E-02   600   0.150E+00    0.408E-01
DAV:   5    -0.449600402661E+03   -0.74511E-03   -0.13688E-02   568   0.504E-01    0.292E-01
DAV:   6    -0.449599989454E+03    0.41321E-03   -0.79911E-04   376   0.146E-01    0.182E-01
DAV:   7    -0.449599659896E+03    0.32956E-03   -0.20580E-03   528   0.199E-01    0.105E-01
DAV:   8    -0.449599630425E+03    0.29472E-04   -0.44036E-04   296   0.955E-02
   1 F= -.44959963E+03 E0= -.44959963E+03  d E =-.177667E-23

  free  energy   TOTEN  =      -449.59963042 eV
  energy  without entropy=     -449.59963042  energy(sigma->0) =     -449.59963042
```

It has 2 electrons more than the nominal charges would give. It started from the neutral state's atoms. In 11 steps F fell by 0.85 eV, E0 ended at −449.5996 eV, and the largest force ended at 0.030 eV/Å. Its electrons are even in number, and this run had no unpaired spins. The relaxation and the second sampling of k took 9 min of wall time on 16 CPU cores.

Its atoms are Li 1 to 19, Na 20 to 24, Cl 25 to 56, K 57 to 58, Cu 59 to 61, Zn 62 and Ag 63 to 64. These are the relaxed atoms nearest to the defect, and any others that moved far.

| Atom | From the defect (Å) | Offset x, y, z (Å) | Moved (Å) |
|---|---|---|---|
| Zn62 (the defect's) | 0.00 | 0.00 0.00 0.00 | 0.81 |
| Cl52 | 2.85 | −0.77 −2.66 −0.68 | 0.47 |
| Cl39 | 2.91 | 0.55 2.76 −0.74 | 0.58 |
| Cl35 | 2.97 | −2.32 0.91 1.62 | 0.34 |
| Cl56 | 3.03 | 2.05 −0.63 −2.14 | 0.18 |
| Na22 | 3.04 | 2.83 −0.97 0.55 | 0.14 |
| Cl33 | 3.10 | 0.99 −0.81 2.83 | 0.36 |
| Cl50 | 3.12 | −1.65 0.41 −2.62 | 0.05 |
| K58 | 3.26 | 1.41 2.14 2.01 | 0.14 |
| Li6 | 3.67 | 2.55 1.90 −1.83 | 0.08 |
| K57 | 3.80 | −2.88 −2.05 1.37 | 0.12 |
| Li1 | 3.87 | 1.20 −3.07 −2.03 | 0.13 |
| Li5 | 3.92 | 0.40 −0.17 −3.89 | 0.04 |
| Cu60 | 3.95 | −2.09 3.14 1.20 | 0.11 |

VASP's levels round the last filled one were these, in eV.

```
 k-point     1 :       0.2300    0.2700   -0.3750
  band No.  band energies     occupation
    175       2.1290      2.00000
    176       2.1491      2.00000
    177       2.2385      2.00000
    178       2.4699      2.00000
    179       2.5671      2.00000
    180       3.2410      2.00000
    181       5.9004      0.00000
    182       6.1610      0.00000
    183       6.4732      0.00000
    184       6.8008      0.00000
    185       6.9169      0.00000
    186       7.0088      0.00000
```

The mean potential at the atoms differs from the perfect cell's so that +0.033 eV is added to each, and the perfect cell's highest filled level, 2.663 eV, is taken away. The shares are from VASP's projections on the atoms.

| Band | Level (eV) | Filling | Atoms spanned | Largest shares |
|---|---|---|---|---|
| 180 | 0.61 | 1.00 | 3.1 | Zn62 55%, Cl39 6%, Cl52 6% |
| 181 | 3.27 | 0.00 | 14.7 | Ag64 19%, Ag63 11%, Cu59 5% |

VASP's potentials at the atoms were these, in eV.

```
       1 -29.3035       2 -29.2147       3 -29.0651       4 -29.3064       5 -29.3986
       6 -29.3382       7 -29.0774       8 -29.2513       9 -29.5645      10 -29.1778
      11 -29.3095      12 -29.2371      13 -29.2585      14 -29.3183      15 -29.1773
      16 -29.4846      17 -29.5255      18 -29.4219      19 -29.1134      20 -51.2615
      21 -51.2596      22 -51.3583      23 -51.1280      24 -51.0165      25 -96.3001
      26 -96.3441      27 -96.3579      28 -96.2618      29 -96.4297      30 -96.2822
      31 -96.3710      32 -96.2874      33 -96.4215      34 -96.0701      35 -96.3325
      36 -96.2751      37 -96.2664      38 -96.6913      39 -96.0146      40 -96.2786
      41 -96.3187      42 -96.3822      43 -96.0997      44 -96.3544      45 -96.4314
      46 -96.2387      47 -96.3717      48 -96.5216      49 -96.3068      50 -96.0529
      51 -96.2355      52 -96.1763      53 -96.1924      54 -96.2386      55 -96.3341
      56 -95.9943      57 -14.1531      58 -14.0568      59 -72.1376      60 -72.1319
      61 -72.4684      62 -40.0735      63 -80.0089      64 -79.9789
```

The point-charge model gives +0.138 eV for the images. Beyond 4.89 Å the 39 far atoms' potentials differ from the model's by −0.015 V, with a scatter of 0.095 V. So E_corr = 0.138 − (−1)(−0.015) = +0.124 eV.

E_defect − E_perfect = −449.5996 − (−455.8332) = 6.234 eV.

With the second sampling of k the same atoms gave this.

```
   1 F= -.44956140E+03 E0= -.44956140E+03  d E =-.387655E-13
```

There the difference is −449.5614 − (−455.8319) = 6.270 eV. The error bar is √(0.037² + 0.095² + 0.001²), which is rounded to 0.10 eV.

Against the pure elements, with E_F = 0, E_f = 6.234 + (0.124) + (−10.538) − (−8.558) + (−1)(1.530) = 2.85 ± 0.10 eV. It becomes 2.85 + (0.04) − (−1.80) = 4.69 eV when fixed by the rival phases.

##### Its transition levels

Its lowest states cross where E_F = (2.85 − (−2.20))/2 = 2.52 eV, from +1 to −1.

#### The H interstitial, from void 4

##### Charge +1

VASP printed this energy after each step of the relaxation, in eV, and then these last iterations.

```
   1 F= -.46030002E+03 E0= -.46029892E+03  d E =-.220462E-02
   1 F= -.46045061E+03 E0= -.46045027E+03  d E =-.460451E+03
   2 F= -.46054207E+03 E0= -.46054207E+03  d E =-.460542E+03
   3 F= -.46059211E+03 E0= -.46059211E+03  d E =-.460592E+03
   4 F= -.46064402E+03 E0= -.46064402E+03  d E =-.460644E+03
   5 F= -.46067876E+03 E0= -.46067876E+03  d E =-.460679E+03
   6 F= -.46071522E+03 E0= -.46071522E+03  d E =-.460715E+03
   7 F= -.46079378E+03 E0= -.46079378E+03  d E =-.460794E+03
   8 F= -.46066598E+03 E0= -.46066598E+03  d E =-.460666E+03
   9 F= -.46085840E+03 E0= -.46085840E+03  d E =-.460858E+03
  10 F= -.46089501E+03 E0= -.46089501E+03  d E =-.460895E+03
  11 F= -.46091806E+03 E0= -.46091806E+03  d E =-.460918E+03
  12 F= -.46093723E+03 E0= -.46093723E+03  d E =-.460937E+03
  13 F= -.46095302E+03 E0= -.46095302E+03  d E =-.460953E+03
  14 F= -.46095831E+03 E0= -.46095831E+03  d E =-.460958E+03
  15 F= -.46096523E+03 E0= -.46096523E+03  d E =-.460965E+03
  16 F= -.46096954E+03 E0= -.46096954E+03  d E =-.460970E+03
  17 F= -.46097233E+03 E0= -.46097233E+03  d E =-.460972E+03
  18 F= -.46097508E+03 E0= -.46097508E+03  d E =-.460975E+03
   1 F= -.46097711E+03 E0= -.46097711E+03  d E =-.120652E-16

       N       E                     dE             d eps       ncg     rms          rms(c)
...
DAV:   3    -0.460976643362E+03    0.37483E-01   -0.14078E-01   560   0.159E+00    0.534E-01
DAV:   4    -0.460977973058E+03   -0.13297E-02   -0.60991E-02   576   0.143E+00    0.518E-01
DAV:   5    -0.460977812776E+03    0.16028E-03   -0.10243E-02   536   0.891E-01    0.391E-01
DAV:   6    -0.460977474260E+03    0.33852E-03   -0.88617E-04   304   0.220E-01    0.223E-01
DAV:   7    -0.460977169264E+03    0.30500E-03   -0.25115E-03   520   0.268E-01    0.965E-02
DAV:   8    -0.460977109072E+03    0.60192E-04   -0.32654E-04   296   0.150E-01
   1 F= -.46097711E+03 E0= -.46097711E+03  d E =-.120652E-16

  free  energy   TOTEN  =      -460.97710907 eV
  energy  without entropy=     -460.97710907  energy(sigma->0) =     -460.97710907
```

At this charge every ion could keep its nominal one. It started from PET-MAD's structure, slightly shaken. In 20 steps F fell by 0.68 eV, E0 ended at −460.9771 eV, and the largest force ended at 0.047 eV/Å. Its electrons are even in number, and this run had no unpaired spins. The relaxation and the second sampling of k took 27 min of wall time on 16 CPU cores.

Its atoms are H 1, Li 2 to 20, Na 21 to 25, Cl 26 to 57, K 58 to 59, Cu 60 to 63 and Ag 64 to 65. These are the relaxed atoms nearest to the defect, and any others that moved far.

| Atom | From the defect (Å) | Offset x, y, z (Å) | Moved (Å) |
|---|---|---|---|
| H1 (the defect's) | 0.00 | 0.00 0.00 0.00 |  |
| Cl43 | 1.43 | 1.08 −0.30 −0.89 | 0.62 |
| Cu63 | 1.77 | −1.26 0.29 1.22 | 0.05 |
| Cl39 | 2.57 | −1.71 −1.81 0.62 | 0.15 |
| Cl34 | 2.64 | −0.68 2.40 0.86 | 0.14 |
| Na23 | 2.92 | 1.54 2.27 −1.00 | 0.09 |
| Na21 | 3.04 | 0.33 −2.83 −1.05 | 0.13 |
| Na22 | 3.07 | 2.50 −0.83 1.58 | 0.20 |
| Cl28 | 3.11 | 0.26 −0.13 3.09 | 0.03 |
| Cl53 | 3.18 | −2.23 0.91 −2.08 | 0.08 |
| Li2 | 3.62 | −0.43 0.20 −3.59 | 0.17 |
| Cl32 | 3.75 | 2.89 1.79 1.58 | 0.07 |
| Cl45 | 3.96 | 1.65 −3.31 1.40 | 0.08 |
| Li20 | 3.99 | 0.92 2.30 3.12 | 0.05 |
| Cu60 | 4.49 | 3.25 −0.85 −2.98 | 0.32 |
| Cl42 | 4.73 | 2.63 −3.02 −2.52 | 0.51 |
| Cl47 | 4.75 | 3.73 1.36 −2.61 | 0.49 |
| Cl46 | 6.25 | −4.45 −1.42 −4.16 | 0.36 |

VASP's levels round the last filled one were these, in eV.

```
 k-point     1 :       0.2300    0.2700   -0.3750
  band No.  band energies     occupation
    174       2.1960      2.00000
    175       2.2509      2.00000
    176       2.4109      2.00000
    177       2.4734      2.00000
    178       2.6203      2.00000
    179       2.7697      2.00000
    180       4.7428      0.00000
    181       5.5325      0.00000
    182       6.1120      0.00000
    183       6.6728      0.00000
    184       6.9118      0.00000
    185       7.0480      0.00000
```

The mean potential at the atoms differs from the perfect cell's so that −0.001 eV is added to each, and the perfect cell's highest filled level, 2.663 eV, is taken away. The shares are from VASP's projections on the atoms.

| Band | Level (eV) | Filling | Atoms spanned | Largest shares |
|---|---|---|---|---|
| 179 | 0.11 | 1.00 | 1.9 | Cu61 70%, Cu62 14%, Cl36 3% |
| 180 | 2.08 | 0.00 | 5.6 | Cu63 32%, Cl43 18%, H1 16% |

VASP's potentials at the atoms were these, in eV.

```
       1 -38.9847       2 -29.0869       3 -29.1710       4 -28.9929       5 -29.5361
       6 -29.2667       7 -29.0886       8 -29.0936       9 -29.1991      10 -29.1876
      11 -29.1923      12 -29.0987      13 -29.1035      14 -29.0264      15 -29.0839
      16 -28.9480      17 -29.3434      18 -29.3534      19 -29.3130      20 -29.1328
      21 -51.1854      22 -51.2041      23 -51.2976      24 -51.0143      25 -50.8060
      26 -96.2113      27 -96.1511      28 -96.2681      29 -96.0974      30 -96.3516
      31 -96.1843      32 -96.2670      33 -96.1013      34 -96.5806      35 -95.8962
      36 -96.5431      37 -96.1142      38 -96.1948      39 -96.8331      40 -96.1297
      41 -96.0173      42 -96.6055      43 -97.8608      44 -96.1657      45 -96.3738
      46 -96.4241      47 -96.3720      48 -96.2615      49 -96.5147      50 -96.1299
      51 -96.2979      52 -96.0463      53 -96.1992      54 -96.0577      55 -96.0696
      56 -96.0882      57 -95.9195      58 -13.9043      59 -13.9769      60 -72.3064
      61 -71.8944      62 -72.0191      63 -73.4981      64 -80.0389      65 -79.9081
```

The point-charge model gives +0.138 eV for the images. Beyond 4.89 Å the 41 far atoms' potentials differ from the model's by −0.028 V, with a scatter of 0.092 V. So E_corr = 0.138 − (+1)(−0.028) = +0.166 eV.

E_defect − E_perfect = −460.9771 − (−455.8332) = −5.144 eV.

With the second sampling of k the same atoms gave this.

```
   1 F= -.46097436E+03 E0= -.46097436E+03  d E =-.428455E-17
```

There the difference is −460.9744 − (−455.8319) = −5.142 eV. The error bar is √(0.001² + 0.092² + 0.002²), which is rounded to 0.09 eV.

Against the pure elements, with E_F = 0, E_f = −5.144 + (0.166) − (−3.397) + (+1)(1.530) = −0.05 ± 0.09 eV. It becomes −0.05 − (−0.06) = 0.01 eV when fixed by the rival phases.

##### Charge 0

VASP printed this energy after each step of the relaxation, in eV, and then these last iterations.

```
   1 F= -.45763140E+03 E0= -.45763140E+03  d E =-.155657E-14  mag=     1.0000
   1 F= -.45779240E+03 E0= -.45779240E+03  d E =-.457792E+03  mag=     1.0000
   2 F= -.45788932E+03 E0= -.45788932E+03  d E =-.457889E+03  mag=     1.0000
   3 F= -.45792024E+03 E0= -.45792024E+03  d E =-.457920E+03  mag=     1.0000
   4 F= -.45793649E+03 E0= -.45793649E+03  d E =-.457936E+03  mag=     1.0000
   5 F= -.45794376E+03 E0= -.45794376E+03  d E =-.457944E+03  mag=     1.0000
   6 F= -.45794906E+03 E0= -.45794906E+03  d E =-.457949E+03  mag=     1.0000
   7 F= -.45793496E+03 E0= -.45793496E+03  d E =-.457935E+03  mag=     1.0000
   8 F= -.45795517E+03 E0= -.45795517E+03  d E =-.457955E+03  mag=     1.0000
   9 F= -.45795692E+03 E0= -.45795692E+03  d E =-.457957E+03  mag=     1.0000
  10 F= -.45795844E+03 E0= -.45795844E+03  d E =-.457958E+03  mag=     1.0000
  11 F= -.45795944E+03 E0= -.45795944E+03  d E =-.457959E+03  mag=     1.0000
  12 F= -.45796024E+03 E0= -.45796024E+03  d E =-.457960E+03  mag=     1.0000
   1 F= -.45796099E+03 E0= -.45796099E+03  d E =-.889489E-25  mag=     1.0000

       N       E                     dE             d eps       ncg     rms          rms(c)
DAV:   1    -0.458004804886E+03   -0.45800E+03   -0.24912E+00   832   0.347E+00    0.303E+00
DAV:   2    -0.457975134181E+03    0.29671E-01   -0.15731E-01  1040   0.150E+00    0.974E-01
DAV:   3    -0.457960385343E+03    0.14749E-01   -0.55690E-02  1088   0.127E+00    0.306E-01
DAV:   4    -0.457961083579E+03   -0.69824E-03   -0.22376E-02  1208   0.108E+00    0.327E-01
DAV:   5    -0.457961060535E+03    0.23043E-04   -0.34296E-03  1088   0.618E-01    0.232E-01
DAV:   6    -0.457960992834E+03    0.67701E-04   -0.40270E-04   576   0.158E-01
   1 F= -.45796099E+03 E0= -.45796099E+03  d E =-.889489E-25  mag=     1.0000

  free  energy   TOTEN  =      -457.96099283 eV
  energy  without entropy=     -457.96099283  energy(sigma->0) =     -457.96099283
```

It has 1 electron more than the nominal charges would give. It started from PET-MAD's structure, with the bonds round one or two ions bent to hold the extra charge, slightly shaken. In 14 steps F fell by 0.33 eV, E0 ended at −457.9610 eV, and the largest force ended at 0.026 eV/Å. The cell's moment is 1.00 μB. The relaxation and the second sampling of k took 18 min of wall time on 16 CPU cores.

Its atoms are H 1, Li 2 to 20, Na 21 to 25, Cl 26 to 57, K 58 to 59, Cu 60 to 63 and Ag 64 to 65. These are the relaxed atoms nearest to the defect, and any others that moved far or hold much spin, with the moments that VASP found in their spheres.

| Atom | From the defect (Å) | Offset x, y, z (Å) | Moved (Å) | Moment (μB) |
|---|---|---|---|---|
| H1 (the defect's) | 0.00 | 0.00 0.00 0.00 |  | 0.12 |
| Cu63 | 1.52 | −1.21 0.20 0.90 | 0.16 | 0.43 |
| Cl43 | 2.43 | 1.74 −0.58 −1.59 | 0.29 | 0.03 |
| Na23 | 2.54 | 1.15 1.97 −1.12 | 0.27 | 0.00 |
| Na22 | 2.61 | 2.17 −0.89 1.14 | 0.11 | 0.00 |
| Cl34 | 2.74 | −0.77 2.48 0.90 | 0.28 | 0.07 |
| Cl39 | 2.75 | −1.81 −2.02 0.45 | 0.22 | 0.06 |
| Cl28 | 3.00 | 0.10 −0.24 2.99 | 0.12 | 0.01 |
| Na21 | 3.12 | 0.30 −2.85 −1.24 | 0.07 | 0.00 |
| Cl53 | 3.29 | −2.28 0.82 −2.22 | 0.08 | 0.00 |
| Cl32 | 3.54 | 2.78 1.66 1.43 | 0.08 | 0.00 |
| Li20 | 3.74 | 0.77 2.21 2.92 | 0.10 | 0.00 |
| Li2 | 3.76 | −0.43 0.05 −3.73 | 0.03 | 0.00 |
| Cl30 | 3.97 | −3.26 0.57 2.19 | 0.19 | 0.01 |

VASP's levels round the last filled one were these, in eV.

```
 spin component 1
 k-point     1 :       0.2300    0.2700   -0.3750
  band No.  band energies     occupation
    175       2.2216      1.00000
    176       2.2754      1.00000
    177       2.3048      1.00000
    178       2.5802      1.00000
    179       2.5996      1.00000
    180       2.6437      1.00000
    181       5.4915      0.00000
    182       6.0952      0.00000
    183       6.8439      0.00000
    184       6.8881      0.00000
    185       6.9946      0.00000
    186       7.2823      0.00000
 spin component 2
 k-point     1 :       0.2300    0.2700   -0.3750
  band No.  band energies     occupation
    174       2.2110      1.00000
    175       2.2700      1.00000
    176       2.3049      1.00000
    177       2.5287      1.00000
    178       2.5843      1.00000
    179       2.6449      1.00000
    180       3.5223      0.00000
    181       5.5028      0.00000
    182       6.0984      0.00000
    183       6.8560      0.00000
    184       6.9147      0.00000
    185       7.0179      0.00000
```

The mean potential at the atoms differs from the perfect cell's so that +0.011 eV is added to each, and the perfect cell's highest filled level, 2.663 eV, is taken away. The shares are from VASP's projections on the atoms.

| Spin | Band | Level (eV) | Filling | Atoms spanned | Largest shares |
|---|---|---|---|---|---|
| up | 180 | −0.01 | 1.00 | 2.1 | Cu61 65%, Cu62 20%, Cl36 4% |
| up | 181 | 2.84 | 0.00 | 5.3 | Ag64 41%, Cu61 8%, Ag65 7% |
| down | 179 | −0.01 | 1.00 | 2.2 | Cu61 65%, Cu62 20%, Cl36 4% |
| down | 180 | 0.87 | 0.00 | 2.8 | Cu63 58%, H1 12%, Cl34 8% |

But the nominal charges don't describe this state. The lowest empty orbital is led by Cu63, where an electron's potential energy has changed by −1.7 eV, so that ion has been oxidised.

E_defect − E_perfect = −457.9610 − (−455.8332) = −2.128 eV.

With the second sampling of k the same atoms gave this.

```
   1 F= -.45795362E+03 E0= -.45795362E+03  d E =-.662334E-15  mag=     1.0000
```

There the difference is −457.9536 − (−455.8319) = −2.122 eV. The error bar is √(0.006² + 0.001²), which is rounded to 0.01 eV.

Against the pure elements, with E_F = 0, E_f = −2.128 − (−3.397) = 1.27 ± 0.01 eV. It becomes 1.27 − (−0.06) = 1.33 eV when fixed by the rival phases.

##### Charge −1

VASP printed this energy after each step of the relaxation, in eV, and then these last iterations.

```
   1 F= -.45316739E+03 E0= -.45316739E+03  d E =-.102357E-20
   1 F= -.45396346E+03 E0= -.45396346E+03  d E =-.453963E+03
   2 F= -.45421579E+03 E0= -.45421579E+03  d E =-.454216E+03
   3 F= -.45431765E+03 E0= -.45431765E+03  d E =-.454318E+03
   4 F= -.45438638E+03 E0= -.45438638E+03  d E =-.454386E+03
   5 F= -.45443267E+03 E0= -.45443267E+03  d E =-.454433E+03
   6 F= -.45447602E+03 E0= -.45447602E+03  d E =-.454476E+03
   7 F= -.45451875E+03 E0= -.45451875E+03  d E =-.454519E+03
   8 F= -.45456063E+03 E0= -.45456063E+03  d E =-.454561E+03
   9 F= -.45458342E+03 E0= -.45458342E+03  d E =-.454583E+03
  10 F= -.45460640E+03 E0= -.45460640E+03  d E =-.454606E+03
  11 F= -.45462404E+03 E0= -.45462404E+03  d E =-.454624E+03
  12 F= -.45463228E+03 E0= -.45463228E+03  d E =-.454632E+03
  13 F= -.45463698E+03 E0= -.45463698E+03  d E =-.454637E+03
  14 F= -.45463892E+03 E0= -.45463892E+03  d E =-.454639E+03
  15 F= -.45464148E+03 E0= -.45464148E+03  d E =-.454641E+03
  16 F= -.45464410E+03 E0= -.45464410E+03  d E =-.454644E+03
  17 F= -.45464608E+03 E0= -.45464608E+03  d E =-.454646E+03
  18 F= -.45464727E+03 E0= -.45464727E+03  d E =-.454647E+03
   1 F= -.45464899E+03 E0= -.45464899E+03  d E =-.889316E-32
   1 F= -.45461325E+03 E0= -.45461325E+03  d E =-.385559E-18
   1 F= -.45465075E+03 E0= -.45465075E+03  d E =-.297481E-32

       N       E                     dE             d eps       ncg     rms          rms(c)
...
DAV:   7    -0.454651535995E+03    0.21200E-01   -0.15138E-01   536   0.158E+00    0.532E-01
DAV:   8    -0.454652134597E+03   -0.59860E-03   -0.22833E-02   536   0.797E-01    0.461E-01
DAV:   9    -0.454651291903E+03    0.84269E-03   -0.48972E-03   600   0.419E-01    0.270E-01
DAV:  10    -0.454650940335E+03    0.35157E-03   -0.24939E-03   536   0.395E-01    0.106E-01
DAV:  11    -0.454650742449E+03    0.19789E-03   -0.18172E-03   496   0.234E-01    0.940E-02
DAV:  12    -0.454650747834E+03   -0.53848E-05   -0.86876E-04   376   0.113E-01
   1 F= -.45465075E+03 E0= -.45465075E+03  d E =-.297481E-32

  free  energy   TOTEN  =      -454.65074783 eV
  energy  without entropy=     -454.65074783  energy(sigma->0) =     -454.65074783
```

It has 2 electrons more than the nominal charges would give. It started from PET-MAD's structure, slightly shaken. In 22 steps F fell by 1.48 eV, E0 ended at −454.6508 eV, and the largest force ended at 0.087 eV/Å. Its electrons are even in number, and this run had no unpaired spins. The relaxation and the second sampling of k took 18 min of wall time on 16 CPU cores.

Its atoms are H 1, Li 2 to 20, Na 21 to 25, Cl 26 to 57, K 58 to 59, Cu 60 to 63 and Ag 64 to 65. These are the relaxed atoms nearest to the defect, and any others that moved far.

| Atom | From the defect (Å) | Offset x, y, z (Å) | Moved (Å) |
|---|---|---|---|
| H1 (the defect's) | 0.00 | 0.00 0.00 0.00 |  |
| Cu63 | 1.49 | −0.64 0.32 1.31 | 0.84 |
| Na21 | 2.28 | 0.12 −2.19 −0.65 | 0.40 |
| Cl43 | 2.40 | 2.04 −0.20 −1.24 | 0.71 |
| Na23 | 2.41 | 0.93 2.15 −0.58 | 0.47 |
| Na22 | 2.65 | 2.09 −0.58 1.53 | 0.14 |
| Cl39 | 2.99 | −2.17 −1.75 1.07 | 0.52 |
| Cl34 | 3.19 | −1.00 2.71 1.36 | 0.30 |
| Cl53 | 3.26 | −2.41 1.17 −1.85 | 0.04 |
| Li2 | 3.37 | −0.53 0.41 −3.30 | 0.05 |
| Cl28 | 3.51 | −0.14 0.13 3.51 | 0.24 |
| Cl32 | 3.80 | 2.63 2.00 1.89 | 0.11 |
| Cl45 | 3.83 | 1.40 −3.13 1.70 | 0.09 |
| Cl44 | 3.88 | −1.19 −2.06 −3.07 | 0.12 |
| Cu60 | 4.51 | 3.57 −0.40 −2.72 | 0.61 |
| Cl46 | 6.14 | −4.59 −1.24 −3.88 | 0.38 |

VASP's levels round the last filled one were these, in eV.

```
 k-point     1 :       0.2300    0.2700   -0.3750
  band No.  band energies     occupation
    175       2.1926      2.00000
    176       2.2646      2.00000
    177       2.3533      2.00000
    178       2.4969      2.00000
    179       2.5645      2.00000
    180       3.0848      2.00000
    181       5.3247      0.00000
    182       5.9721      0.00000
    183       6.7129      0.00000
    184       6.8926      0.00000
    185       7.0088      0.00000
    186       7.2857      0.00000
```

The mean potential at the atoms differs from the perfect cell's so that +0.001 eV is added to each, and the perfect cell's highest filled level, 2.663 eV, is taken away. The shares are from VASP's projections on the atoms.

| Band | Level (eV) | Filling | Atoms spanned | Largest shares |
|---|---|---|---|---|
| 180 | 0.42 | 1.00 | 1.8 | Cu63 73%, Cl39 5%, H1 5% |
| 181 | 2.66 | 0.00 | 4.5 | Ag64 45%, Cu61 7%, Cl46 5% |

VASP's potentials at the atoms were these, in eV.

```
       1 -33.7086       2 -29.3937       3 -29.1763       4 -29.1463       5 -28.9613
       6 -29.4437       7 -29.3409       8 -29.1714       9 -29.3983      10 -29.4852
      11 -29.3814      12 -29.2553      13 -29.4068      14 -29.1874      15 -29.1788
      16 -29.1096      17 -29.2380      18 -29.1618      19 -29.2942      20 -29.2456
      21 -51.2306      22 -51.1852      23 -51.2803      24 -51.1355      25 -50.9973
      26 -96.2179      27 -96.2718      28 -96.5001      29 -96.2349      30 -95.8657
      31 -96.2838      32 -96.4229      33 -96.2580      34 -96.0000      35 -95.7982
      36 -96.6359      37 -96.2505      38 -96.1341      39 -96.1043      40 -96.2658
      41 -96.1391      42 -96.2541      43 -95.9669      44 -96.3649      45 -96.4701
      46 -97.0029      47 -96.0079      48 -96.1974      49 -96.4006      50 -96.3287
      51 -96.3598      52 -96.1990      53 -96.2643      54 -96.2863      55 -96.1780
      56 -96.2253      57 -96.0925      58 -14.0930      59 -13.7175      60 -72.5519
      61 -72.1473      62 -72.0948      63 -71.9728      64 -80.2762      65 -80.0705
```

The point-charge model gives +0.138 eV for the images. Beyond 4.89 Å the 41 far atoms' potentials differ from the model's by −0.032 V, with a scatter of 0.119 V. So E_corr = 0.138 − (−1)(−0.032) = +0.106 eV.

E_defect − E_perfect = −454.6508 − (−455.8332) = 1.182 eV.

With the second sampling of k the same atoms gave this.

```
   1 F= -.45464795E+03 E0= -.45464795E+03  d E =-.271619E-24
```

There the difference is −454.6479 − (−455.8319) = 1.184 eV. The error bar is √(0.001² + 0.119² + 0.003²), which is rounded to 0.12 eV.

Against the pure elements, with E_F = 0, E_f = 1.182 + (0.106) − (−3.397) + (−1)(1.530) = 3.16 ± 0.12 eV. It becomes 3.16 − (−0.06) = 3.22 eV when fixed by the rival phases.

##### Its transition levels

Its lowest states cross where E_F = (1.27 − (−0.05))/1 = 1.32 eV, from +1 to 0 and E_F = (3.16 − (1.27))/1 = 1.89 eV, from 0 to −1.

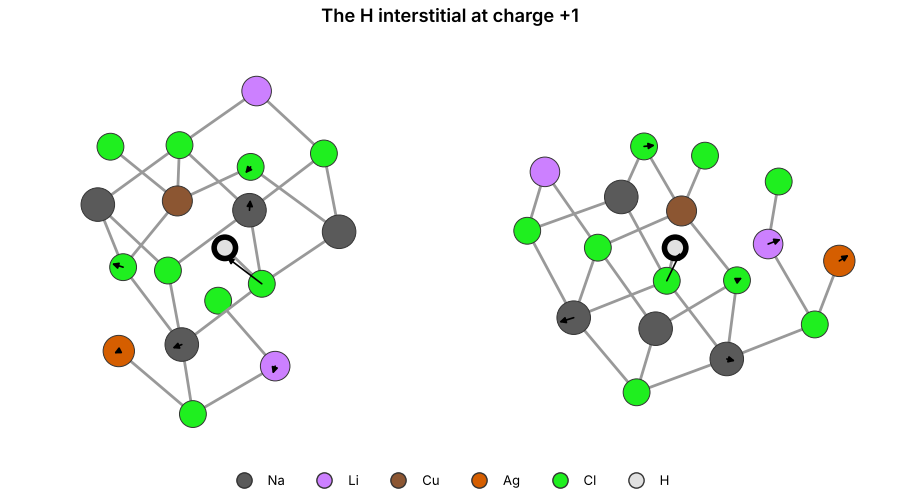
The relaxed atoms within 4.3 Å of the H interstitial at charge +1, in two views. The defect's own atom has a thick black ring. An arrow starts at an atom's new place and shows the move that brought it there, 2 times enlarged, where that is over 0.1 Å.

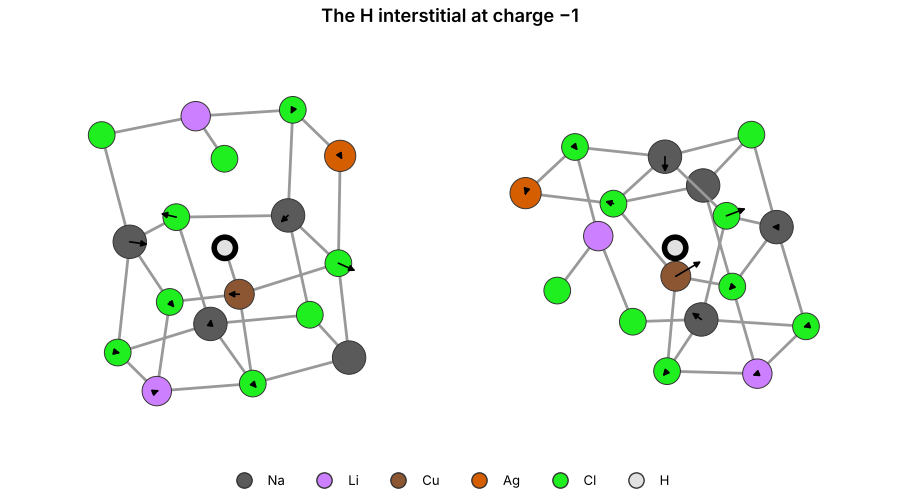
The relaxed atoms within 4.3 Å of the H interstitial at charge −1, in two views. The defect's own atom has a thick black ring. An arrow starts at an atom's new place and shows the move that brought it there, at true scale, where that is over 0.1 Å.

### All the dopants' energies

| Dopant | Charge | fixed by the rival phases (eV) | Error bar (eV) |
|---|---|---|---|
| Ca-on-Na substitute | +1 | −0.15 | 0.04 |
| Ca-on-Na substitute | 0 | 3.05 | 0.03 |
| Ca-on-Na substitute | −1 | 6.20 | 0.17 |
| Zn-on-Li substitute | +1 | −0.25 | 0.05 |
| Zn-on-Li substitute | 0 | 2.90 | 0.01 |
| Zn-on-Li substitute | −1 | 5.44 | 0.12 |
| Ba-on-K substitute | +1 | 0.18 | 0.05 |
| Ba-on-K substitute | 0 | 3.39 | 0.03 |
| Ba-on-K substitute | −1 | 6.50 | 0.20 |
| S-on-Cl substitute | +1 | 0.21 | 0.13 |
| S-on-Cl substitute | 0 | 0.62 | 0.02 |
| S-on-Cl substitute | −1 | 1.74 | 0.10 |
| Sr-on-Ag substitute | +1 | 0.39 | 0.08 |
| Sr-on-Ag substitute | 0 | 3.56 | 0.01 |
| Sr-on-Ag substitute | −1 | 5.97 | 0.26 |
| Zn-on-Cu substitute | +1 | −0.35 | 0.07 |
| Zn-on-Cu substitute | 0 | 2.31 | 0.02 |
| Zn-on-Cu substitute | −1 | 4.69 | 0.10 |
| H interstitial | +1 | 0.01 | 0.09 |
| H interstitial | 0 | 1.33 | 0.01 |
| H interstitial | −1 | 3.22 | 0.12 |

These are for a Fermi level at the valence band's top. A value that stays negative at the crystal's own Fermi level means that the dopant would alloy with it, or form a compound that wasn't counted.

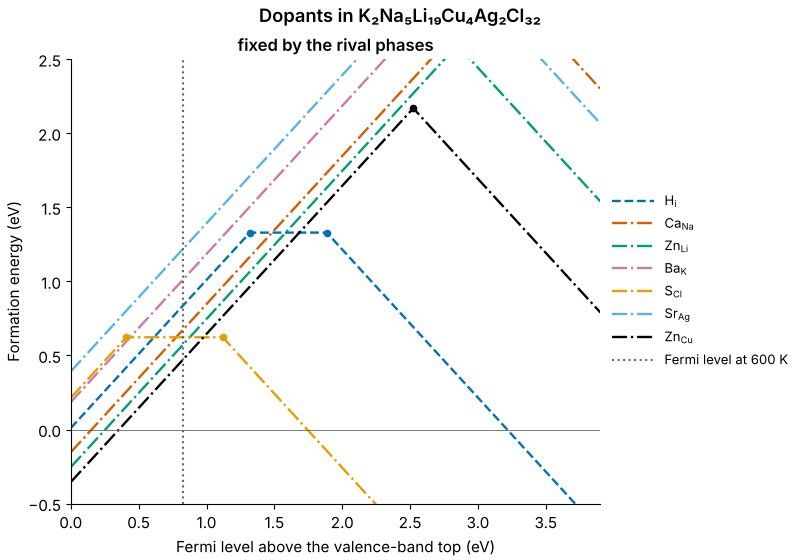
Each dopant's formation energy against the Fermi level, in the lowest of the charge states that gave an energy, at the chemical potentials that the neighbouring phases fix. A line's slope is the charge, and a dot is a transition level. Each dopant is as rich as its element and the binaries that were calculated allow, and its subscript is the site that it takes, or i between the sites. The dotted line is the Fermi level at which the undoped crystal is neutral at 600 K. Lines above 2.5 eV or below −0.5 eV are cut off.

| Dopant | Transition levels (eV above the valence band's top) |
|---|---|
| Ca-on-Na substitute | (+1/−1) at 3.18 ± 0.09; at −1 an electron is mainly on a host Ag |
| Zn-on-Li substitute | (+1/−1) at 2.85 ± 0.06 |
| Ba-on-K substitute | (+1/−1) at 3.16 ± 0.10; at −1 an electron is mainly on a host Ag |
| S-on-Cl substitute | (+1/0) at 0.41 ± 0.12; (0/−1) at 1.12 ± 0.10; at +1 a hole is mainly on a host Cu |
| Sr-on-Ag substitute | (+1/−1) at 2.79 ± 0.13 |
| Zn-on-Cu substitute | (+1/−1) at 2.52 ± 0.06 |
| H interstitial | (+1/0) at 1.32 ± 0.09; (0/−1) at 1.89 ± 0.12; at 0 a hole is mainly on a host Cu |

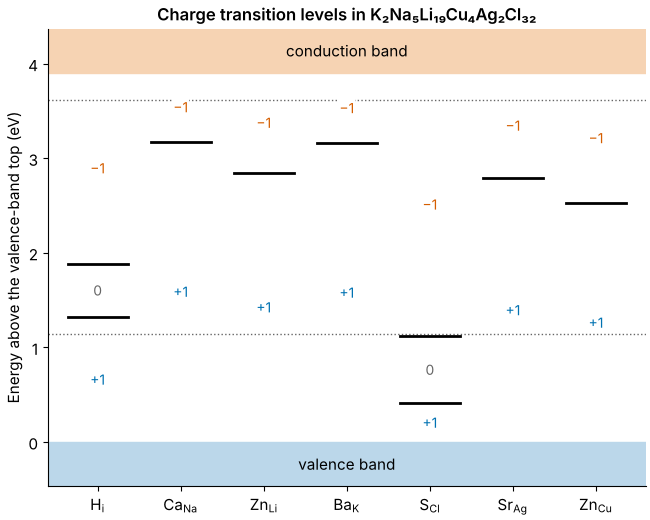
Each dopant's transition levels in the gap, as black bars, with the charge that it takes for a Fermi level between them. Only some charges were tried, so a level can be missing, most of all for a dear defect. One without a bar keeps one of those charges across the gap, and a range too narrow for a label has none. The band edges are HSE06's, and the dotted lines are those of r²SCAN+rVV10.

### What doping would give

For each dopant the neutrality of the crystal was solved again, with 1.0×10¹⁸ of its atoms per cm³ put in whether or not they would dissolve. The native defects reach equilibrium with them at 600 K, and all are then frozen and cooled to 300 K. Where native defects are cheap they take up a dopant's charge, and the carriers stay near the undoped crystal's, which has 8.0×10⁶ holes and under 1 electrons per cm³ when fixed by the rival phases. Holes are taken to trap themselves, by 0.78 ± 0.06 eV with HSE06's edge, though with the semilocal edge they wouldn't, and those that have aren't counted as free. Electrons are taken to trap themselves, by 1.06 ± 0.12 eV with HSE06's edge, and those that have aren't counted as free.

| Dopant | Condition | Fermi level at 600 K (eV) | Commonest native defect (cm⁻³) | Fermi level at 300 K (eV) | Free holes (cm⁻³) | Free electrons (cm⁻³) | Self-trapped carriers (cm⁻³) | The sought free carrier, middle 68% of 150 draws from the error bars |
|---|---|---|---|---|---|---|---|---|
| Ca-on-Na substitute | fixed by the rival phases | 0.83 | Ag vacancy, 8.4×10²⁰ | 0.83 | 8.0×10⁶ | under 1 | 9.0×10¹⁹ | electrons, under 1 |
| Zn-on-Li substitute | fixed by the rival phases | 0.83 | Ag vacancy, 8.4×10²⁰ | 0.83 | 8.0×10⁶ | under 1 | 9.0×10¹⁹ | electrons, under 1 |
| Ba-on-K substitute | fixed by the rival phases | 0.83 | Ag vacancy, 8.4×10²⁰ | 0.83 | 8.0×10⁶ | under 1 | 9.0×10¹⁹ | electrons, under 1 |
| S-on-Cl substitute | fixed by the rival phases | 0.83 | Ag vacancy, 8.4×10²⁰ | 0.83 | 8.0×10⁶ | under 1 | 9.0×10¹⁹ | holes, 6.9×10⁵ to 4.7×10⁷ |
| Sr-on-Ag substitute | fixed by the rival phases | 0.83 | Ag vacancy, 8.4×10²⁰ | 0.83 | 8.0×10⁶ | under 1 | 9.0×10¹⁹ | electrons, under 1 |
| Zn-on-Cu substitute | fixed by the rival phases | 0.83 | Ag vacancy, 8.4×10²⁰ | 0.83 | 8.0×10⁶ | under 1 | 9.0×10¹⁹ | electrons, under 1 |
| H interstitial | fixed by the rival phases | 0.83 | Ag vacancy, 8.4×10²⁰ | 0.83 | 8.0×10⁶ | under 1 | 9.0×10¹⁹ | electrons, under 1 |

### Limits

Each dopant was tried on one site, from one start for each charge, or from two spin states for a second carrier on an anion or in a d shell, and all of hydrogen's charges started from its neutral structure. One that would rather sit elsewhere, or pair with a native defect, could compensate itself, and that wasn't tested. The error bars leave out the cell's size and the functional.

For the Sr-on-Ag substitute at −1 the last electron's orbital lies largely on a host Cu and Ag, 5.7 and 6.1 Å away, so the host may be trapping it rather than the defect; a level that involves such a charge is doubtful, as the charge correction puts the carrier at the defect.
